# Simulated properties of Th4Sc2Pd2O13, polymorph F3 (part 1 of 2)

The nominal charges in Th4Sc2Pd2O13 are Th +4, Sc +3, Pd +2 and O -2. A structure search gave the polymorphs and their orderings their names. “The learned potential” is the interatomic potential of that search. PET-MAD and PET-OMat are open learned potentials, and are named wherever they're used. Our DFT code, like VASP, is a plane-wave DFT code. These logs supplement a report on the compound, whose other calculations supply the inputs that aren't derived here.

F3-1, one ordering of polymorph F3, as relaxed in r²SCAN+rVV10 with no U, in fractional coordinates:
C2; a 16.773, b 3.899, c 8.660, α 90.0, β 98.8, γ 90.0
Th 4c 0.953 0.479 0.762
Th 4c 0.848 0.985 0.068
Sc 4c 0.757 0.953 0.661
Pd 4c 0.598 0.276 0.583
O 4c 0.671 0.049 0.448
O 2b 0.000 0.506 0.500
O 4c 0.925 0.483 0.027
O 4c 0.797 0.981 0.316
O 4c 0.627 0.492 0.205
O 4c 0.968 0.983 0.260
O 4c 0.728 0.977 0.889
Th has 8 O at 2.34–2.55 Å; Sc has 6 O at 2.07–2.28 Å; Pd has 4 O at 2.00–2.05 Å.
By those neighbours, the Th polyhedra share corners and edges with one another and form a three-dimensional network; the Sc polyhedra share corners with one another and form chains; the Pd polyhedra share corners with one another and form isolated groups. All the bonds between cations and anions together form a three-dimensional network.

A calculation below may use another cell or other axes, or relax the structure again.

## Magnetism of Th4Sc2Pd2O13, polymorph F3

The report has this polymorph's magnetic study, which fixed its Hubbard U as follows.

Our DFT code, linear response in r²SCAN+U, polymorph F3, in a first state, with U in = Pd 4.0 eV, cell repeated 2×1×1
Crystal: 42 atoms, lattice volume = 559.684 Å³
Pd (atom 15 and its equivalents): n₀ = 8.7878, χ₀ = -0.1586 eV⁻¹, χ = -0.0921 eV⁻¹, U = 4.552 eV
Pd (atom 16 and its equivalents): n₀ = 8.7878, χ₀ = -0.1586 eV⁻¹, χ = -0.0921 eV⁻¹, U = 4.549 eV

U by element, polymorph F3. The U used comes from the state before the last search, as the mean over that element's sites, and the last column is how far it moves when recalculated in that search's lowest state
element  U used (eV)  from             change (eV)
Pd       4.55         linear response  no usable value

## Elastic constants of Th4Sc2Pd2O13, polymorph F3

The elastic tensor says how hard the crystal is to deform in each way, and so whether it is mechanically stable, how stiff a polycrystal or a film of it would be, and how fast sound travels in it. It is found here by straining the cell a little, relaxing the atoms and reading the stress.

The values are for this polymorph's structure F3-1.

### The set-up

The calculations are in VASP, with the projector augmented-wave method, plane waves up to 600 eV and r²SCAN+rVV10. The cell has 21 atoms, and its k-mesh is 5×2×2, centred on Γ. There is no spin polarisation or spin–orbit coupling. Every distorted cell keeps that mesh and the same Fourier grids, of which the finer is 60×128×128, so that the errors of the grids cancel between cells. VASP calculates one fixed geometry at a time, which is called a point, and a quasi-Newton optimiser outside it moves the atoms between points, with a first guess at the curvatures that it corrects as it goes. The first point of a run starts from rough orbitals in PBE.

These settings move the minimum a little, so the cell was relaxed again, from where an earlier relaxation had ended, and then the atoms alone. The points' volumes were 279.84, 279.84, 279.84 and 279.84 Å³. A soft crystal's stress depends strongly on where its atoms sit, so the limit on forces is 3 meV/Å, or 6 after eight points. VASP's input for the last of these points was:

```
ENCUT = 600
PREC = Normal
LASPH = True
GGA_COMPAT = False
LMAXMIX = 6
LREAL = False
ISIF = 2
ALGO = Normal
EDIFF = 1.05e-06
NELM = 100
NELMIN = 5
NBANDS = 111
ISMEAR = 0
SIGMA = 0.03
NGXF = 60
NGYF = 128
NGZF = 128
NGX = 30
NGY = 54
NGZ = 54
AMIX = 0.4
AMIX_MAG = 0.6
BMIX_MAG = 0.3
AMIN = 0.1
METAGGA = R2SCAN
LUSE_VDW = True
IVDW_NL = 2
BPARAM = 11.95
CPARAM = 0.0093
```

At the first point the electrons settled in these cycles, whose columns are the step, the energy in eV, its change, the change of the band energy, the number of evaluations, and the residuals of the orbitals and of the density:

```
DAV:   1    -0.508782038858E+03   -0.50878E+03   -0.10138E+01  4584   0.254E+01    0.699E+00
DAV:   2    -0.508333757694E+03    0.44828E+00   -0.22832E+00  3808   0.214E+01    0.357E+00
DAV:   3    -0.508376430672E+03   -0.42673E-01   -0.11927E+00  4976   0.701E+00    0.198E+00
DAV:   4    -0.508362774772E+03    0.13656E-01   -0.15713E-01  4688   0.355E+00    0.911E-01
DAV:   5    -0.508363551901E+03   -0.77713E-03   -0.43939E-02  4912   0.120E+00    0.425E-01
DAV:   6    -0.508363003116E+03    0.54879E-03   -0.86035E-03  5176   0.692E-01    0.263E-01
DAV:   7    -0.508363217031E+03   -0.21391E-03   -0.26743E-03  4800   0.375E-01    0.180E-01
DAV:   8    -0.508363127198E+03    0.89833E-04   -0.76863E-04  5184   0.272E-01    0.661E-02
DAV:   9    -0.508363138904E+03   -0.11706E-04   -0.29752E-04  4744   0.104E-01    0.306E-02
DAV:  10    -0.508363142206E+03   -0.33022E-05   -0.45315E-05  5048   0.496E-02    0.194E-02
DAV:  11    -0.508363143728E+03   -0.15221E-05   -0.19877E-05  4808   0.288E-02    0.146E-02
DAV:  12    -0.508363142974E+03    0.75458E-06   -0.22694E-06  2304   0.176E-02
```

For each point the next listing has VASP's last cycle, its energy in eV and its stress, and then the largest force. The stress is in kbar, in the order xx, yy, zz, xy, yz, zx, and is positive in compression. Below, stresses are multiplied by −0.1, to be in GPa and positive in tension, and are put in the order xx, yy, zz, yz, xz, xy.

```
point 1
DAV:  12    -0.508363142974E+03    0.75458E-06   -0.22694E-06  2304   0.176E-02
   1 F= -.50836314E+03 E0= -.50836314E+03  d E =-.204962E-45
  in kB      -4.56022    -4.64115    -4.53404     0.00000     0.00000    -0.05326
  largest force 3.8 meV/Å
point 2
DAV:   5    -0.508363143250E+03    0.10239E-06   -0.23977E-07  2160   0.670E-03
   1 F= -.50836314E+03 E0= -.50836314E+03  d E =-.402475E-37
  in kB      -4.52704    -4.62482    -4.49541    -0.00000    -0.00000    -0.04921
  largest force 4.3 meV/Å
point 3
DAV:   5    -0.508363147740E+03    0.23205E-06   -0.94043E-06  3563   0.199E-02
   1 F= -.50836315E+03 E0= -.50836315E+03  d E =-.655726E-35
  in kB      -4.51491    -4.58364    -4.49739    -0.00000    -0.00000    -0.09677
  largest force 3.0 meV/Å
point 4
DAV:   5    -0.508363147697E+03   -0.30079E-07   -0.27119E-07  1928   0.794E-03
   1 F= -.50836315E+03 E0= -.50836315E+03  d E =-.132630E-33
  in kB      -4.51294    -4.57647    -4.48494    -0.00000    -0.00000    -0.10159
  largest force 4.6 meV/Å
```

The last point's cell, and its atoms' positions in Å and forces in eV/Å, follow. The atoms are in the order 13 O, 2 Sc, 2 Pd and 4 Th.

```
  volume of cell :      279.84
      direct lattice vectors                 reciprocal lattice vectors
     0.000000000 -3.899325000 -0.000000000    -0.059619817 -0.256454643 -0.009261051
    -8.386473300  1.949662500  0.000000000    -0.119239633  0.000000000 -0.018522102
     1.329269700 -0.000000000 -8.557432300    -0.000000000  0.000000000 -0.116857483

 POSITION                                       TOTAL-FORCE (eV/Angst)
 -----------------------------------------------------------------------------------
     -4.78515      0.19013     -4.72777         0.000935     -0.000194     -0.000626
     -2.27206     -1.75953     -3.82966        -0.000935     -0.000194      0.000626
      0.66463     -1.92652     -4.27872         0.000000      0.000305      0.000000
      0.03312     -2.01418     -8.32621         0.000134      0.000120     -0.000362
     -7.09032     -0.06452     -0.23123        -0.000134      0.000120      0.000362
     -2.49710     -0.07530     -5.85045        -0.000468     -0.000273     -0.000139
     -5.20550     -1.98124     -6.80705         0.000601     -0.000288     -0.000638
      0.44917     -0.06442     -6.33011         0.000241     -0.000264      0.000300
     -4.56010     -2.02496     -2.70698         0.000468     -0.000273      0.000139
     -4.42223     -0.08993     -0.94655         0.000463      0.000231      0.000017
     -7.50637     -2.01408     -2.22732        -0.000241     -0.000264     -0.000300
     -2.63497     -2.03959     -7.61088        -0.000463      0.000231     -0.000017
     -1.85171     -0.03158     -1.75038        -0.000601     -0.000288      0.000638
     -3.63168     -0.18242     -2.89747         0.000427      0.000571     -0.000013
     -3.42552     -2.13209     -5.65996        -0.000427      0.000571      0.000013
     -6.18060      1.07476     -3.56566        -0.004044      0.000644     -0.002197
     -0.87661     -0.87490     -4.99177         0.004044      0.000644      0.002197
     -0.47485     -2.03032     -2.03611        -0.000418     -0.000228     -0.000871
     -1.31392     -0.05937     -7.97961        -0.000321     -0.000472     -0.001313
     -5.74328     -2.00903     -0.57783         0.000321     -0.000472      0.001313
     -6.58235     -0.08066     -6.52132         0.000418     -0.000228      0.000871
 -----------------------------------------------------------------------------------
    total drift:                                0.000103      0.001789     -0.000013
```

This is the unstrained structure of polymorph F3. Reduced by its symmetry, with the conventional cell in Å and degrees and one atom of each site, it is:

```
C2; a 16.773, b 3.899, c 8.660, α 90.0, β 98.8, γ 90.0
Th 4c 0.953 0.479 0.762
Th 4c 0.848 0.985 0.068
Sc 4c 0.757 0.953 0.661
Pd 4c 0.598 0.276 0.583
O 4c 0.671 0.049 0.448
O 2b 0.000 0.506 0.500
O 4c 0.925 0.483 0.027
O 4c 0.797 0.981 0.316
O 4c 0.627 0.492 0.205
O 4c 0.968 0.983 0.260
O 4c 0.728 0.977 0.889
Th has 8 O at 2.34–2.55 Å; Sc has 6 O at 2.07–2.28 Å; Pd has 4 O at 2.00–2.05 Å.
```

Tensors and directions refer to the frame that has x along a and y along b. In it the conventional cell's vectors, in Å, are:

```
a = 16.7729 0.0000 0.0000
b = 0.0000 3.8993 0.0000
c = -1.3293 0.0000 8.5574
```

### The strained cells

Hooke's law in Voigt's notation is σ = C ε, where the indices 1 to 6 stand for xx, yy, zz, yz, xz and xy, and a shear is the engineering strain, twice the tensor's entry. The symmetry of this cell leaves 13 independent constants. Each strain gives six stresses, and 4 strains fix them all. Each is taken with both signs, and half the difference of the two stresses is used, which cancels the stress at rest and the term of second order. In each run the first point has the atoms carried along by the strain, and the later ones relax them at a fixed cell. The last geometry is calculated again, from its own orbitals, since the stress settles later than the energy. The forces' change between such repeats is their noise, and can take them a little over the limit.

Strain 1 is ε₁ = 1%.

```
point 1
DAV:  12    -0.508329670139E+03    0.37235E-07   -0.18841E-06  2296   0.158E-02
   1 F= -.50832967E+03 E0= -.50832967E+03  d E =-.120418E-50
  in kB     -42.54764   -17.02356   -17.44303     0.00000    -0.00000     0.69257
  largest force 137.1 meV/Å
point 2
DAV:  10    -0.508332250722E+03    0.45273E-06   -0.94201E-06  3832   0.211E-02
   1 F= -.50833225E+03 E0= -.50833225E+03  d E =-.110472E-28
  in kB     -39.38669   -15.20949   -15.77756     0.00000    -0.00000     1.93803
  largest force 11.2 meV/Å
point 3
DAV:   6    -0.508332260528E+03    0.55174E-07   -0.26209E-06  2472   0.186E-02
   1 F= -.50833226E+03 E0= -.50833226E+03  d E =-.357266E-26
  in kB     -39.58180   -15.34481   -15.85814     0.00000    -0.00000     1.85728
  largest force 3.3 meV/Å
point 4
DAV:   5    -0.508332259947E+03    0.47580E-06   -0.22397E-06  2281   0.219E-02
   1 F= -.50833226E+03 E0= -.50833226E+03  d E =-.588971E-25
  in kB     -39.63508   -15.40908   -15.89867     0.00000    -0.00000     1.87235
  largest force 10.1 meV/Å
point 5
DAV:  14    -0.508305077204E+03   -0.74688E-07   -0.59335E-07  2121   0.109E-02
   1 F= -.50830508E+03 E0= -.50830508E+03  d E =-.780950E-25
  in kB     -42.96578   -20.42598   -19.33046     0.00000    -0.00000     3.09962
  largest force 305.0 meV/Å
point 6
DAV:  14    -0.508332251059E+03   -0.80083E-07   -0.58143E-07  2160   0.824E-03
   1 F= -.50833225E+03 E0= -.50833225E+03  d E =-.137624E-22
  in kB     -39.63970   -15.44908   -15.93789     0.00000    -0.00000     1.90950
  largest force 10.0 meV/Å
point 7
DAV:  14    -0.508332259278E+03   -0.57480E-08   -0.65155E-08  1848   0.318E-03
   1 F= -.50833226E+03 E0= -.50833226E+03  d E =-.364781E-22
  in kB     -39.60453   -15.38072   -15.88326     0.00000    -0.00000     1.88744
  largest force 2.6 meV/Å
point 8
DAV:  14    -0.508332259317E+03   -0.13315E-08   -0.11266E-08  1608   0.107E-03
   1 F= -.50833226E+03 E0= -.50833226E+03  d E =-.779530E-22
  in kB     -39.60587   -15.38081   -15.88410     0.00000    -0.00000     1.88769
  largest force 2.9 meV/Å
```

The last point's cell, positions and forces are:

```
  volume of cell :      282.64
      direct lattice vectors                 reciprocal lattice vectors
    -0.000000000 -3.899325000 -0.000000000    -0.059029522 -0.256454643 -0.009261051
    -8.470338000  1.949662500  0.000000000    -0.118059043  0.000000000 -0.018522102
     1.342562400 -0.000000000 -8.557432300    -0.000000000  0.000000000 -0.116857483

 POSITION                                       TOTAL-FORCE (eV/Angst)
 -----------------------------------------------------------------------------------
     -4.83478      0.19421     -4.72476        -0.000247      0.000105      0.000363
     -2.29299     -1.75545     -3.83267         0.000247      0.000105     -0.000363
      0.67128     -1.91279     -4.27872         0.000000      0.001588      0.000000
      0.03257     -2.01505     -8.32924         0.000085      0.000516      0.000604
     -7.16034     -0.06539     -0.22819        -0.000085      0.000516     -0.000604
     -2.51677     -0.07823     -5.84846         0.000678     -0.000157      0.000245
     -5.25487     -1.98047     -6.80661        -0.000382      0.000158      0.000003
      0.45360     -0.06692     -6.33468        -0.000107      0.000233     -0.000034
     -4.61100     -2.02790     -2.70897        -0.000678     -0.000157     -0.000245
     -4.46603     -0.09248     -0.94363        -0.000035      0.000983      0.000089
     -7.58137     -2.01659     -2.22276         0.000107      0.000233      0.000034
     -2.66174     -2.04214     -7.61380         0.000035      0.000983     -0.000089
     -1.87291     -0.03081     -1.75082         0.000382      0.000158     -0.000003
     -3.67068     -0.18625     -2.89529        -0.001895     -0.001697      0.001469
     -3.45710     -2.13592     -5.66214         0.001895     -0.001697     -0.001469
     -6.24265      1.07760     -3.56432         0.000806     -0.002379      0.000203
     -0.88513     -0.87207     -4.99311        -0.000806     -0.002379     -0.000203
     -0.47856     -2.03174     -2.03517        -0.000196      0.000909      0.000956
     -1.32796     -0.05981     -7.98141        -0.000145      0.000535     -0.000474
     -5.79981     -2.00947     -0.57602         0.000145      0.000535      0.000474
     -6.64922     -0.08207     -6.52226         0.000196      0.000909     -0.000956
 -----------------------------------------------------------------------------------
    total drift:                                0.000052     -0.000847     -0.000024
```

Strain 1 reversed is ε₁ = −1%.

```
point 1
DAV:  12    -0.508328492963E+03    0.57526E-06   -0.19988E-06  2273   0.179E-02
   1 F= -.50832849E+03 E0= -.50832849E+03  d E =-.203282E-57
  in kB      35.12276     8.70919     9.34261    -0.00000     0.00000    -0.56833
  largest force 149.7 meV/Å
point 2
DAV:  10    -0.508331300332E+03    0.28140E-06   -0.91417E-06  3840   0.201E-02
   1 F= -.50833130E+03 E0= -.50833130E+03  d E =-.156764E-51
  in kB      31.71983     6.92296     7.78047    -0.00000     0.00000    -2.06794
  largest force 9.4 meV/Å
point 3
DAV:   6    -0.508331309231E+03   -0.49063E-06   -0.41756E-06  2744   0.158E-02
   1 F= -.50833131E+03 E0= -.50833131E+03  d E =-.992537E-49
  in kB      31.87516     7.10811     7.90063    -0.00000     0.00000    -2.03167
  largest force 3.7 meV/Å
point 4
DAV:   5    -0.508331306502E+03    0.63600E-06   -0.24420E-06  2256   0.248E-02
   1 F= -.50833131E+03 E0= -.50833131E+03  d E =-.321855E-47
  in kB      31.95655     7.22434     8.00576    -0.00000     0.00000    -2.05768
  largest force 8.5 meV/Å
point 5
DAV:  14    -0.508302255706E+03   -0.11718E-07   -0.68599E-07  2160   0.110E-02
   1 F= -.50830226E+03 E0= -.50830226E+03  d E =-.396281E-49
  in kB      35.26268    14.18868    14.04656    -0.00000     0.00000    -4.15455
  largest force 356.1 meV/Å
point 6
DAV:  14    -0.508331299803E+03   -0.18177E-06   -0.99248E-07  2160   0.146E-02
   1 F= -.50833130E+03 E0= -.50833130E+03  d E =-.111305E-42
  in kB      31.94413     7.24453     8.03778    -0.00000     0.00000    -2.07841
  largest force 8.6 meV/Å
point 7
DAV:  14    -0.508331305221E+03   -0.55334E-08   -0.47990E-08  1824   0.286E-03
   1 F= -.50833131E+03 E0= -.50833131E+03  d E =-.890454E-41
  in kB      31.91706     7.20430     7.99612    -0.00000     0.00000    -2.06683
  largest force 4.5 meV/Å
point 8
DAV:  14    -0.508331305019E+03   -0.61664E-08   -0.57191E-08  1784   0.296E-03
   1 F= -.50833131E+03 E0= -.50833131E+03  d E =-.230734E-38
  in kB      31.83510     6.98939     7.78714    -0.00000     0.00000    -2.00646
  largest force 5.1 meV/Å
point 9
DAV:  14    -0.508331310348E+03   -0.11951E-07   -0.62172E-08  1584   0.378E-03
   1 F= -.50833131E+03 E0= -.50833131E+03  d E =-.277460E-36
  in kB      31.88809     7.11881     7.91095    -0.00000     0.00000    -2.03861
  largest force 3.2 meV/Å
point 10
DAV:  14    -0.508331310354E+03   -0.70213E-09   -0.73049E-09  1584   0.111E-03
   1 F= -.50833131E+03 E0= -.50833131E+03  d E =-.705158E-34
  in kB      31.88521     7.11584     7.90829    -0.00000     0.00000    -2.03842
  largest force 1.0 meV/Å
```

The last point's cell, positions and forces are:

```
  volume of cell :      277.04
      direct lattice vectors                 reciprocal lattice vectors
    -0.000000000 -3.899325000 -0.000000000    -0.060222037 -0.256454643 -0.009261051
    -8.302608600  1.949662500  0.000000000    -0.120444073  0.000000000 -0.018522102
     1.315977000 -0.000000000 -8.557432300     0.000000000  0.000000000 -0.116857483

 POSITION                                       TOTAL-FORCE (eV/Angst)
 -----------------------------------------------------------------------------------
     -4.73523      0.18614     -4.73046        -0.000034     -0.000074     -0.000118
     -2.25140     -1.76352     -3.82697         0.000034     -0.000074      0.000118
      0.65799     -1.94099     -4.27872         0.000000      0.000142      0.000000
      0.03350     -2.01343     -8.32406         0.000013     -0.000152      0.000241
     -7.02013     -0.06376     -0.23337        -0.000013     -0.000152     -0.000241
     -2.47670     -0.07195     -5.85311         0.000054     -0.000081      0.000079
     -5.15584     -1.98205     -6.80749        -0.000202     -0.000071     -0.000043
      0.44500     -0.06204     -6.32574        -0.000024     -0.000175     -0.000055
     -4.50993     -2.02162     -2.70432        -0.000054     -0.000081     -0.000079
     -4.37871     -0.08742     -0.94964         0.000164      0.000043     -0.000044
     -7.43164     -2.01170     -2.23169         0.000024     -0.000175      0.000055
     -2.60793     -2.03708     -7.60779        -0.000164      0.000043      0.000044
     -1.83079     -0.03239     -1.74995         0.000202     -0.000071      0.000043
     -3.59354     -0.17837     -2.89964         0.000320      0.000403     -0.000013
     -3.39309     -2.12804     -5.65779        -0.000320      0.000403      0.000013
     -6.11881      1.07212     -3.56706        -0.000159      0.000315     -0.000906
     -0.86782     -0.87755     -4.99038         0.000159      0.000315      0.000906
     -0.47148     -2.02911     -2.03721         0.000424     -0.000161      0.000246
     -1.29969     -0.05894     -7.97834        -0.000107     -0.000117      0.000468
     -5.68695     -2.00860     -0.57910         0.000107     -0.000117     -0.000468
     -6.51515     -0.07945     -6.52022        -0.000424     -0.000161     -0.000246
 -----------------------------------------------------------------------------------
    total drift:                               -0.000022      0.000322      0.000023
```

Strain 2 is ε₂ = 1%.

```
point 1
DAV:  14    -0.508337206003E+03   -0.56338E-07   -0.11577E-06  2149   0.119E-02
   1 F= -.50833721E+03 E0= -.50833721E+03  d E =-.569606E-33
  in kB     -16.82045   -33.70458   -19.14004    -0.00000     0.00000    -1.00210
  largest force 101.8 meV/Å
point 2
DAV:  10    -0.508341479437E+03   -0.31122E-06   -0.41441E-06  2680   0.171E-02
   1 F= -.50834148E+03 E0= -.50834148E+03  d E =-.275515E-25
  in kB     -15.26320   -28.67166   -16.02353    -0.00000     0.00000    -1.98421
  largest force 9.4 meV/Å
point 3
DAV:   7    -0.508341504358E+03    0.34376E-06   -0.89615E-07  2136   0.151E-02
   1 F= -.50834150E+03 E0= -.50834150E+03  d E =-.207261E-23
  in kB     -15.34414   -28.95838   -16.17630    -0.00000     0.00000    -1.91897
  largest force 5.2 meV/Å
point 4
DAV:   5    -0.508341504429E+03    0.15858E-06   -0.20063E-06  2088   0.224E-02
   1 F= -.50834150E+03 E0= -.50834150E+03  d E =-.531402E-23
  in kB     -15.32921   -28.88039   -16.13005    -0.00000     0.00000    -1.93557
  largest force 11.0 meV/Å
point 5
DAV:  14    -0.508338841907E+03   -0.27681E-07   -0.26534E-07  2098   0.731E-03
   1 F= -.50833884E+03 E0= -.50833884E+03  d E =-.791667E-24
  in kB     -14.89795   -26.94023   -14.57954    -0.00000     0.00000    -2.17024
  largest force 121.2 meV/Å
point 6
DAV:  14    -0.508341478990E+03   -0.23214E-07   -0.24410E-07  2120   0.686E-03
   1 F= -.50834148E+03 E0= -.50834148E+03  d E =-.215059E-21
  in kB     -15.27944   -28.70257   -15.98301    -0.00000     0.00000    -1.94782
  largest force 13.6 meV/Å
point 7
DAV:  14    -0.508341497302E+03   -0.95097E-08   -0.88039E-08  1824   0.370E-03
   1 F= -.50834150E+03 E0= -.50834150E+03  d E =-.194581E-20
  in kB     -15.30971   -28.81750   -16.07537    -0.00000     0.00000    -1.92680
  largest force 2.9 meV/Å
point 8
DAV:  14    -0.508341497353E+03   -0.13024E-08   -0.14629E-08  1570   0.138E-03
   1 F= -.50834150E+03 E0= -.50834150E+03  d E =-.124886E-19
  in kB     -15.30938   -28.81832   -16.07549    -0.00000     0.00000    -1.92676
  largest force 4.9 meV/Å
```

The last point's cell, positions and forces are:

```
  volume of cell :      282.64
      direct lattice vectors                 reciprocal lattice vectors
    -0.000000000 -3.938318200  0.000000000    -0.059619817 -0.253915491 -0.009261051
    -8.386473300  1.969159100 -0.000000000    -0.119239633 -0.000000000 -0.018522102
     1.329269700 -0.000000000 -8.557432300    -0.000000000 -0.000000000 -0.116857483

 POSITION                                       TOTAL-FORCE (eV/Angst)
 -----------------------------------------------------------------------------------
     -4.78791      0.20401     -4.72027         0.000383      0.000343     -0.000254
     -2.26929     -1.76515     -3.83716        -0.000383      0.000343      0.000254
      0.66463     -1.92981     -4.27872         0.000000     -0.000103      0.000000
      0.02962     -2.03546     -8.33313         0.000096     -0.000060      0.000963
     -7.08682     -0.06630     -0.22430        -0.000096     -0.000060     -0.000963
     -2.49914     -0.07975     -5.86112         0.000227      0.000209     -0.000252
     -5.20393     -1.99926     -6.80224        -0.000516      0.000322     -0.000389
      0.45495     -0.06613     -6.33950        -0.000349     -0.000047     -0.000138
     -4.55806     -2.04891     -2.69631        -0.000227      0.000209      0.000252
     -4.42944     -0.09691     -0.94273        -0.000002      0.000558     -0.000186
     -7.51215     -2.03529     -2.21793         0.000349     -0.000047      0.000138
     -2.62777     -2.06607     -7.61470         0.000002      0.000558      0.000186
     -1.85328     -0.03010     -1.75519         0.000516      0.000322      0.000389
     -3.64099     -0.19907     -2.89303         0.001275      0.001773      0.000965
     -3.41621     -2.16823     -5.66440        -0.001275      0.001773     -0.000965
     -6.18139      1.09291     -3.55874         0.000735     -0.003442     -0.003403
     -0.87581     -0.87625     -4.99869        -0.000735     -0.003442      0.003403
     -0.47516     -2.05097     -2.03468         0.000259     -0.000010      0.000335
     -1.31313     -0.06198     -7.98628        -0.000163      0.000405      0.000606
     -5.74407     -2.03114     -0.57115         0.000163      0.000405     -0.000606
     -6.58204     -0.08181     -6.52275        -0.000259     -0.000010     -0.000335
 -----------------------------------------------------------------------------------
    total drift:                                0.000102     -0.000521     -0.000051
```

Strain 2 reversed is ε₂ = −1%.

```
point 1
DAV:  12    -0.508336069099E+03    0.31287E-07   -0.22907E-06  2409   0.133E-02
   1 F= -.50833607E+03 E0= -.50833607E+03  d E =-.179814E-54
  in kB       8.79837    26.91427    10.62783    -0.00000    -0.00000     0.67805
  largest force 109.7 meV/Å
point 2
DAV:  10    -0.508340722695E+03    0.88494E-06   -0.64412E-06  3096   0.325E-02
   1 F= -.50834072E+03 E0= -.50834072E+03  d E =-.215757E-44
  in kB       6.99140    21.34046     7.51104    -0.00000    -0.00000     1.82446
  largest force 12.1 meV/Å
point 3
DAV:   7    -0.508340735621E+03    0.52085E-06   -0.13088E-06  2200   0.171E-02
   1 F= -.50834074E+03 E0= -.50834074E+03  d E =-.610443E-42
  in kB       7.16649    21.66078     7.77401    -0.00000    -0.00000     1.85106
  largest force 6.0 meV/Å
point 4
DAV:   5    -0.508340742202E+03    0.57331E-06   -0.60140E-06  2864   0.288E-02
   1 F= -.50834074E+03 E0= -.50834074E+03  d E =-.100908E-40
  in kB       7.11383    21.49804     7.65525    -0.00000    -0.00000     1.87352
  largest force 9.3 meV/Å
point 5
DAV:  14    -0.508340118650E+03   -0.21777E-07   -0.12205E-07  1961   0.464E-03
   1 F= -.50834012E+03 E0= -.50834012E+03  d E =-.853214E-37
  in kB       6.72386    20.23893     6.56423    -0.00000    -0.00000     2.12234
  largest force 54.8 meV/Å
point 6
DAV:  14    -0.508340737882E+03   -0.44201E-08   -0.14926E-07  1928   0.534E-03
   1 F= -.50834074E+03 E0= -.50834074E+03  d E =-.969753E-36
  in kB       7.06498    21.35289     7.52416    -0.00000    -0.00000     1.90162
  largest force 6.7 meV/Å
point 7
DAV:  14    -0.508340743557E+03   -0.59081E-08   -0.76126E-08  1664   0.359E-03
   1 F= -.50834074E+03 E0= -.50834074E+03  d E =-.225124E-35
  in kB       7.09027    21.43362     7.58873    -0.00000    -0.00000     1.88475
  largest force 0.8 meV/Å
point 8
DAV:  14    -0.508340743585E+03   -0.12005E-08   -0.12589E-08  1584   0.128E-03
   1 F= -.50834074E+03 E0= -.50834074E+03  d E =-.294070E-35
  in kB       7.08976    21.43352     7.58822    -0.00000    -0.00000     1.88480
  largest force 1.4 meV/Å
```

The last point's cell, positions and forces are:

```
  volume of cell :      277.04
      direct lattice vectors                 reciprocal lattice vectors
     0.000000000 -3.860331800  0.000000000    -0.059619817 -0.259045090 -0.009261051
    -8.386473300  1.930165900 -0.000000000    -0.119239633 -0.000000000 -0.018522102
     1.329269700  0.000000000 -8.557432300     0.000000000 -0.000000000 -0.116857483

 POSITION                                       TOTAL-FORCE (eV/Angst)
 -----------------------------------------------------------------------------------
     -4.78207      0.17600     -4.73535        -0.000278      0.000125      0.000110
     -2.27514     -1.75416     -3.82208         0.000278      0.000125     -0.000110
      0.66463     -1.92323     -4.27872        -0.000000      0.000335     -0.000000
      0.03704     -1.99281     -8.31997        -0.000210     -0.000047     -0.000118
     -7.09424     -0.06265     -0.23747         0.000210     -0.000047      0.000118
     -2.49415     -0.06992     -5.83987        -0.000108     -0.000271     -0.000146
     -5.20664     -1.96336     -6.81198         0.000218     -0.000162     -0.000002
      0.44278     -0.06284     -6.32101         0.000192     -0.000054     -0.000326
     -4.56305     -2.00008     -2.71756         0.000108     -0.000271      0.000146
     -4.41436     -0.08303     -0.95061        -0.000047     -0.000081      0.000219
     -7.49998     -1.99301     -2.23642        -0.000192     -0.000054      0.000326
     -2.64285     -2.01320     -7.60682         0.000047     -0.000081     -0.000219
     -1.85057     -0.03320     -1.74546        -0.000218     -0.000162      0.000002
     -3.62194     -0.16619     -2.90223        -0.000286     -0.000608      0.000228
     -3.43526     -2.09636     -5.65520         0.000286     -0.000608     -0.000228
     -6.17975      1.05657     -3.57256        -0.000299      0.001017      0.000981
     -0.87745     -0.87360     -4.98487         0.000299      0.001017     -0.000981
     -0.47436     -2.00987     -2.03744        -0.000477      0.000088     -0.000521
     -1.31489     -0.05652     -7.97313        -0.000090     -0.000176     -0.000492
     -5.74232     -1.98669     -0.58431         0.000090     -0.000176      0.000492
     -6.58284     -0.07970     -6.52000         0.000477      0.000088      0.000521
 -----------------------------------------------------------------------------------
    total drift:                                0.000020      0.001072      0.000055
```

Strain 3 is ε₃ = 1%, ε₄ = 1.5%.

```
point 1
DAV:  12    -0.508315672859E+03   -0.30231E-06   -0.28072E-06  2611   0.139E-02
   1 F= -.50831567E+03 E0= -.50831567E+03  d E =-.206491E-31
  in kB     -17.37810   -19.21914   -32.12080    -1.69393   -17.56439     0.01710
  largest force 202.7 meV/Å
point 2
DAV:  12    -0.508326022778E+03   -0.33744E-06   -0.25925E-06  2400   0.170E-02
   1 F= -.50832602E+03 E0= -.50832602E+03  d E =-.246255E-25
  in kB     -15.84400   -15.75108   -26.31069    -2.44958   -13.05739    -0.54808
  largest force 17.2 meV/Å
point 3
DAV:   7    -0.508326069882E+03    0.21397E-06   -0.19744E-06  2192   0.166E-02
   1 F= -.50832607E+03 E0= -.50832607E+03  d E =-.403404E-22
  in kB     -15.95916   -16.10587   -26.79832    -2.43339   -13.27411    -0.49665
  largest force 3.3 meV/Å
point 4
DAV:   6    -0.508326075623E+03   -0.42447E-06   -0.39293E-06  2720   0.158E-02
   1 F= -.50832608E+03 E0= -.50832608E+03  d E =-.488896E-20
  in kB     -15.95120   -16.03231   -26.72139    -2.46492   -13.19768    -0.48780
  largest force 7.2 meV/Å
point 5
DAV:  14    -0.508319696421E+03   -0.80530E-07   -0.43322E-07  2160   0.951E-03
   1 F= -.50831970E+03 E0= -.50831970E+03  d E =-.290653E-19
  in kB     -15.68525   -14.06338   -24.04483    -3.29421   -10.56196    -0.12352
  largest force 92.9 meV/Å
point 6
DAV:  14    -0.508326068505E+03   -0.51423E-07   -0.32814E-07  2160   0.746E-03
   1 F= -.50832607E+03 E0= -.50832607E+03  d E =-.507119E-16
  in kB     -15.92514   -15.95188   -26.60619    -2.48966   -13.09716    -0.47716
  largest force 7.3 meV/Å
point 7
DAV:  14    -0.508326074078E+03   -0.89349E-08   -0.81466E-08  1856   0.347E-03
   1 F= -.50832607E+03 E0= -.50832607E+03  d E =-.253071E-15
  in kB     -15.92243   -15.97026   -26.63621    -2.47687   -13.13779    -0.48058
  largest force 5.8 meV/Å
point 8
DAV:  14    -0.508326075070E+03   -0.88803E-08   -0.76260E-08  1632   0.383E-03
   1 F= -.50832608E+03 E0= -.50832608E+03  d E =-.722419E-15
  in kB     -15.93399   -16.00769   -26.68207    -2.46478   -13.16133    -0.47612
  largest force 2.8 meV/Å
point 9
DAV:  14    -0.508326075115E+03   -0.12988E-08   -0.12546E-08  1584   0.125E-03
   1 F= -.50832608E+03 E0= -.50832608E+03  d E =-.136870E-14
  in kB     -15.93322   -16.00685   -26.68163    -2.46483   -13.16119    -0.47655
  largest force 2.7 meV/Å
```

The last point's cell, positions and forces are:

```
  volume of cell :      282.62
      direct lattice vectors                 reciprocal lattice vectors
     0.000000000 -3.899325000 -0.029244900    -0.059619817 -0.256400152 -0.007265397
    -8.386473300  1.949662500  0.014622500    -0.119239633  0.000137548 -0.018339736
     1.329269700 -0.064180700 -8.643006600    -0.000000001  0.000867801 -0.115706923

 POSITION                                       TOTAL-FORCE (eV/Angst)
 -----------------------------------------------------------------------------------
     -4.78407      0.18687     -4.75279        -0.000349      0.000044     -0.000242
     -2.27403     -1.79501     -3.88025         0.000124      0.000138      0.000027
     -7.71236      0.00237     -4.31461         0.000040      0.000203     -0.000106
      0.03354     -2.08137     -8.43395         0.000040      0.000236     -0.000084
     -7.08825     -0.06515     -0.22012         0.000057     -0.000136     -0.000369
     -2.50419     -0.14650     -5.93333         0.000014      0.000129     -0.000008
     -5.20197     -2.03430     -6.88445         0.000117      0.000077     -0.000300
      0.44828     -0.12437     -6.40565         0.000202      0.000111     -0.000147
     -4.57396     -2.02814     -2.73162        -0.000022      0.000012     -0.000335
     -4.41987     -0.09469     -0.95643         0.000078     -0.000054     -0.000010
     -7.50443     -2.02251     -2.25916         0.000112     -0.000328     -0.000171
     -2.63422     -2.10927     -7.71192        -0.000038      0.000338     -0.000080
     -1.85196     -0.04418     -1.77379         0.000087     -0.000070     -0.000085
     -3.63868     -0.19530     -2.92226        -0.000708      0.000907      0.000342
     -3.41322     -2.19543     -5.74393         0.000077     -0.001287      0.000033
     -6.18242      1.06959     -3.58687         0.000225     -0.001765      0.002011
     -0.87872     -0.92380     -5.05742         0.000183      0.001345      0.000670
     -0.47621     -2.03507     -2.07170        -0.000183     -0.000464     -0.000119
     -1.31301     -0.13007     -8.07207        -0.000340      0.000524      0.000475
     -5.74552     -2.01125     -0.59493         0.000316     -0.000313     -0.000806
     -6.57861     -0.13641     -6.58110        -0.000030      0.000352     -0.000695
 -----------------------------------------------------------------------------------
    total drift:                                0.001162     -0.000067      0.000354
```

Strain 3 reversed is ε₃ = −1%, ε₄ = −1.5%.

```
point 1
DAV:  12    -0.508313043525E+03    0.48260E-06   -0.19874E-06  2336   0.171E-02
   1 F= -.50831304E+03 E0= -.50831304E+03  d E =-.982034E-11
  in kB       9.43519    10.73105    25.71553     1.47317    18.35750    -0.50047
  largest force 217.0 meV/Å
point 2
DAV:  11    -0.508323503262E+03   -0.23543E-06   -0.38048E-06  2632   0.185E-02
   1 F= -.50832350E+03 E0= -.50832350E+03  d E =-.414443E-53
  in kB       7.72059     7.73283    19.60790     2.54320    14.38902     0.61023
  largest force 14.1 meV/Å
point 3
DAV:   8    -0.508323541053E+03    0.13231E-06   -0.36952E-06  2600   0.170E-02
   1 F= -.50832354E+03 E0= -.50832354E+03  d E =-.160629E-51
  in kB       7.79253     7.87464    19.75194     2.61897    14.33923     0.62102
  largest force 12.8 meV/Å
point 4
DAV:   8    -0.508323536890E+03    0.14286E-06   -0.23753E-06  2216   0.131E-02
   1 F= -.50832354E+03 E0= -.50832354E+03  d E =-.140862E-49
  in kB       7.79584     7.83190    19.71789     2.59483    14.40717     0.64643
  largest force 17.0 meV/Å
point 5
DAV:  14    -0.508323541926E+03   -0.96588E-08   -0.87906E-08  1840   0.376E-03
   1 F= -.50832354E+03 E0= -.50832354E+03  d E =-.821492E-47
  in kB       7.77609     7.80896    19.69784     2.62376    14.34821     0.64062
  largest force 5.2 meV/Å
point 6
DAV:  14    -0.508323542836E+03   -0.97898E-08   -0.90959E-08  1672   0.419E-03
   1 F= -.50832354E+03 E0= -.50832354E+03  d E =-.707312E-45
  in kB       7.78802     7.85211    19.73678     2.61177    14.37215     0.62353
  largest force 2.3 meV/Å
point 7
DAV:  14    -0.508323542885E+03   -0.19209E-08   -0.16058E-08  1608   0.145E-03
   1 F= -.50832354E+03 E0= -.50832354E+03  d E =-.259318E-43
  in kB       7.78775     7.85189    19.73683     2.61212    14.37192     0.62474
  largest force 1.9 meV/Å
```

The last point's cell, positions and forces are:

```
  volume of cell :      277.03
      direct lattice vectors                 reciprocal lattice vectors
    -0.000000000 -3.899325000  0.029244900    -0.059619817 -0.256539378 -0.011298076
    -8.386473300  1.949662500 -0.014622500    -0.119239633 -0.000140327 -0.018710257
     1.329269700  0.064180700 -8.471858000     0.000000001 -0.000885333 -0.118044568

 POSITION                                       TOTAL-FORCE (eV/Angst)
 -----------------------------------------------------------------------------------
     -4.78511      0.19398     -4.70081         0.000104     -0.000152      0.000001
     -2.26765     -1.72480     -3.77826        -0.000043      0.000179      0.000028
      0.65648     -1.90434     -4.22791         0.000017      0.000099     -0.000108
      0.03145     -1.94772     -8.21955         0.000134      0.000084      0.000266
     -7.09178     -0.06337     -0.24157        -0.000051     -0.000158     -0.000302
     -2.49042     -0.00646     -5.76688         0.000066      0.000194     -0.000043
     -5.20992     -1.93034     -6.72938        -0.000270      0.000040     -0.000308
      0.45027     -0.00602     -6.25606        -0.000192      0.000203     -0.000094
     -4.54554     -2.01910     -2.68281         0.000177     -0.000027     -0.000102
     -4.42511     -0.08398     -0.93658         0.000212     -0.000129     -0.000074
     -7.50898     -2.00530     -2.19523         0.000091     -0.000244     -0.000152
     -2.63646     -1.97079     -7.50990         0.000011      0.000167     -0.000022
     -1.85170     -0.01871     -1.72662         0.000105     -0.000099      0.000018
     -3.62436     -0.16596     -2.87190         0.000451     -0.000675     -0.000073
     -3.43893     -2.07101     -5.57617        -0.000286      0.000833     -0.000026
     -6.17815      1.08192     -3.54404         0.000136     -0.001741      0.000629
     -0.87380     -0.82712     -4.92664        -0.000380      0.001376      0.000478
     -0.47459     -2.02529     -2.00187         0.000199     -0.000198      0.000103
     -1.31537      0.01063     -7.88735        -0.000076      0.000087      0.000327
     -5.74122     -2.00612     -0.56081        -0.000142     -0.000074     -0.000270
     -6.58651     -0.02595     -6.46275        -0.000265      0.000233     -0.000276
 -----------------------------------------------------------------------------------
    total drift:                               -0.000307      0.000509      0.000904
```

Strain 4 is ε₅ = 1.5%, ε₆ = 1.5%.

```
point 1
DAV:  12    -0.508322479336E+03    0.90059E-06   -0.21729E-06  2256   0.177E-02
   1 F= -.50832248E+03 E0= -.50832248E+03  d E =-.215156E-58
  in kB      -2.32852    -5.05528    -3.26676   -14.66904    -1.31307   -15.99491
  largest force 272.3 meV/Å
point 2
DAV:  10    -0.508337506145E+03    0.11489E-06   -0.66523E-06  3024   0.238E-02
   1 F= -.50833751E+03 E0= -.50833751E+03  d E =-.669597E-39
  in kB      -0.67473    -7.00386    -4.81074    -9.12360    -2.43389    -9.66833
  largest force 25.1 meV/Å
point 3
DAV:   6    -0.508337569678E+03   -0.36922E-06   -0.98178E-06  3680   0.244E-02
   1 F= -.50833757E+03 E0= -.50833757E+03  d E =-.241480E-35
  in kB      -0.94526    -7.16833    -4.93427    -9.24089    -2.54442    -9.85773
  largest force 5.6 meV/Å
point 4
DAV:   6    -0.508337573905E+03   -0.96604E-06   -0.74113E-06  3480   0.173E-02
   1 F= -.50833757E+03 E0= -.50833757E+03  d E =-.202545E-34
  in kB      -0.93804    -7.16136    -4.88923    -9.22633    -2.57659    -9.84883
  largest force 12.5 meV/Å
point 5
DAV:  14    -0.508328767994E+03   -0.12689E-06   -0.15182E-06  2384   0.126E-02
   1 F= -.50832877E+03 E0= -.50832877E+03  d E =-.872226E-36
  in kB      -1.17843    -7.23705    -3.66261    -8.58847    -4.34544    -9.69137
  largest force 260.1 meV/Å
point 6
DAV:  14    -0.508337559625E+03   -0.14516E-08   -0.41198E-07  2040   0.895E-03
   1 F= -.50833756E+03 E0= -.50833756E+03  d E =-.314133E-30
  in kB      -0.93618    -7.16561    -4.85432    -9.18431    -2.63628    -9.82750
  largest force 18.4 meV/Å
point 7
DAV:  14    -0.508337571677E+03   -0.62500E-08   -0.63070E-08  1776   0.301E-03
   1 F= -.50833757E+03 E0= -.50833757E+03  d E =-.181903E-28
  in kB      -0.92705    -7.15567    -4.87157    -9.19975    -2.60470    -9.83251
  largest force 3.7 meV/Å
point 8
DAV:  14    -0.508337573871E+03   -0.18554E-08   -0.36750E-08  1584   0.254E-03
   1 F= -.50833757E+03 E0= -.50833757E+03  d E =-.459981E-27
  in kB      -0.92792    -7.16344    -4.88241    -9.19630    -2.60064    -9.83538
  largest force 2.3 meV/Å
point 9
DAV:  14    -0.508337573893E+03   -0.57844E-09   -0.51535E-09  1584   0.725E-04
   1 F= -.50833757E+03 E0= -.50833757E+03  d E =-.232122E-26
  in kB      -0.92807    -7.16338    -4.88278    -9.19577    -2.60090    -9.83542
  largest force 2.6 meV/Å
```

The last point's cell, positions and forces are:

```
  volume of cell :      279.81
      direct lattice vectors                 reciprocal lattice vectors
    -0.029244900 -3.899325000  0.000000000    -0.057633435 -0.256022393 -0.008828800
    -8.371850800  1.886764000 -0.062898500    -0.119114119  0.000893355 -0.017628746
     1.265089000  0.009969500 -8.547462800     0.000876529 -0.000006574 -0.116864057

 POSITION                                       TOTAL-FORCE (eV/Angst)
 -----------------------------------------------------------------------------------
     -4.80631      0.13245     -4.77244         0.000108     -0.000019      0.000192
     -2.31180     -1.77206     -3.84725        -0.000131     -0.000073      0.000071
     -7.74174     -0.02701     -4.33014        -0.000023      0.000480      0.000101
     -0.05005     -2.01912     -8.33320         0.000058     -0.000310      0.000204
     -7.08885     -0.11095     -0.27581        -0.000189     -0.000013     -0.000259
     -2.53280     -0.08556     -5.86589        -0.000304      0.000239      0.000368
     -5.27860     -2.02823     -6.83731         0.000256     -0.000331      0.000122
      0.39055     -0.05066     -6.33723         0.000433     -0.000031      0.000021
     -4.60193     -2.07034     -2.75668        -0.000112     -0.000064     -0.000539
     -4.42428     -0.13500     -0.97965         0.000062      0.000041     -0.000289
     -7.53433     -2.07073     -2.26688        -0.000403     -0.000448     -0.000117
     -2.71939     -2.05140     -7.62709        -0.000288     -0.000076     -0.000006
     -1.86399     -0.03641     -1.77430        -0.000152     -0.000262     -0.000119
     -3.64646     -0.21948     -2.92862        -0.000023      0.001094     -0.001125
     -3.50080     -2.14322     -5.67747        -0.000203     -0.001945     -0.000033
     -6.19344      1.01956     -3.61100         0.000218      0.002500     -0.000648
     -0.92058     -0.87581     -4.99733         0.000794     -0.000024      0.001582
     -0.50114     -2.03047     -2.04141        -0.000482     -0.000370      0.000491
     -1.37772     -0.06883     -7.99226         0.000410     -0.000020      0.000461
     -5.76081     -2.05400     -0.61924        -0.000740     -0.000019     -0.000242
     -6.64011     -0.13001     -6.56905         0.000710     -0.000351     -0.000237
 -----------------------------------------------------------------------------------
    total drift:                               -0.001297      0.000467     -0.001176
```

Strain 4 reversed is ε₅ = −1.5%, ε₆ = −1.5%.

```
point 1
DAV:  12    -0.508323466583E+03   -0.44274E-07   -0.23471E-06  2529   0.140E-02
   1 F= -.50832347E+03 E0= -.50832347E+03  d E =-.836963E-33
  in kB      -4.17694    -2.53528    -4.07075    14.72486     1.83393    15.82283
  largest force 303.0 meV/Å
point 2
DAV:  10    -0.508338277612E+03   -0.50193E-07   -0.76458E-06  3344   0.256E-02
   1 F= -.50833828E+03 E0= -.50833828E+03  d E =-.660307E-34
  in kB      -6.62430    -1.36398    -3.07244     9.30934     2.57789     9.71803
  largest force 15.7 meV/Å
point 3
DAV:   6    -0.508338309072E+03   -0.14734E-08   -0.78363E-06  3560   0.231E-02
   1 F= -.50833831E+03 E0= -.50833831E+03  d E =-.971195E-34
  in kB      -6.69603    -1.47053    -3.22603     9.45354     2.46514     9.90567
  largest force 2.2 meV/Å
point 4
DAV:   5    -0.508338308815E+03   -0.36220E-07   -0.29381E-07  1856   0.740E-03
   1 F= -.50833831E+03 E0= -.50833831E+03  d E =-.140801E-33
  in kB      -6.68823    -1.45983    -3.21361     9.45152     2.46806     9.90512
  largest force 10.2 meV/Å
```

The last point's cell, positions and forces are:

```
  volume of cell :      279.81
      direct lattice vectors                 reciprocal lattice vectors
     0.029244900 -3.899325000 -0.000000000    -0.061619615 -0.256916789 -0.009723198
    -8.401095800  2.012561000  0.062898500    -0.119391980 -0.000895439 -0.019417541
     1.393450400 -0.009969500 -8.567401800    -0.000876529 -0.000006574 -0.116864057

 POSITION                                       TOTAL-FORCE (eV/Angst)
 -----------------------------------------------------------------------------------
     -4.76394      0.24490     -4.68374        -0.001930      0.001890      0.001665
     -2.22963     -1.74833     -3.81231         0.000104      0.000481     -0.000853
      0.69917     -1.93991     -4.29057         0.000499     -0.000708      0.000259
      0.11551     -2.00843     -8.32037        -0.000003     -0.000113      0.000450
     -7.09175     -0.01867     -0.18605         0.001016     -0.000351     -0.000625
     -2.45963     -0.06275     -5.83387        -0.000481     -0.000451      0.000956
     -5.13290     -1.93534     -6.77664         0.000276      0.000541      0.000120
      0.50750     -0.07682     -6.32378         0.000487     -0.000539      0.000112
     -4.51711     -1.98135     -2.65803        -0.000351      0.000658      0.000162
     -4.42101     -0.04543     -0.91358         0.000122      0.000427     -0.000678
     -7.47756     -1.95869     -2.18742         0.000118     -0.000405     -0.001439
     -2.55150     -2.02613     -7.59341         0.001221     -0.000649     -0.000639
     -1.84020     -0.02621     -1.72671        -0.000176     -0.000037      0.000814
     -3.61766     -0.14402     -2.86543        -0.003059      0.001962      0.000451
     -3.35150     -2.11879     -5.64170         0.003327     -0.005245     -0.000631
     -6.16731      1.12736     -3.51994        -0.004602      0.008783      0.002364
     -0.83135     -0.87251     -4.98581        -0.001470     -0.004944     -0.003583
     -0.44938     -2.03076     -2.03215         0.000317     -0.002011      0.000926
     -1.25064     -0.04844     -7.96661         0.001093     -0.000810      0.001686
     -5.72618     -1.96459     -0.53622         0.000478      0.001107     -0.002252
     -6.52502     -0.03053     -6.47438         0.003016      0.000415      0.000737
 -----------------------------------------------------------------------------------
    total drift:                               -0.003143      0.000147      0.000213
```

### From the stresses to their changes

With a finite basis, VASP's normal stresses carry an offset, which its energies don't, and which falls as one over the volume. It can be read from any strain that changes the volume, provided that both its cells settled and stayed in the same state. Between the two signs, Simpson's rule gives the work per volume as (σ₊ + 4σ₀ + σ₋)·ε/3, and the excess of that over the rise in energy per volume, divided by the change in relative volume, is the offset.

| strain | work (MPa) | rise in energy (MPa) | change in relative volume | offset (GPa) |
| --- | --- | --- | --- | --- |
| 1 | 8.59 | -0.54 | 0.020 | 0.457 |
| 2 | 8.56 | -0.43 | 0.020 | 0.450 |
| 3 | 7.69 | -1.45 | 0.020 | 0.457 |

Their median, 0.457 GPa, times the unstrained volume over the cell's own, is taken off every normal stress from here on. The values span 0.007 GPa. That leaves the unstrained cell with a stress of -0.005 0.001 -0.008 0.000 0.010 0.000 GPa.

Strain 1. Less the offset, the relaxed stress is 3.508 1.086 1.136 0.000 -0.189 0.000 GPa, and the opposite strain's -3.650 -1.173 -1.252 0.000 0.204 0.000. Half their difference is 3.579 1.129 1.194 0.000 -0.196 0.000 GPa. From the first points, with the atoms clamped, it is 3.888 1.291 1.344 0.000 -0.063 0.000 GPa. The atoms relaxed away from where the strain put them. Taking half the difference between the two signs, the root mean square and the largest shift of each element are, in mÅ: O 5.9 and 14.1; Sc 5.0 and 5.0; Pd 3.1 and 3.1; Th 2.0 and 2.1.

Strain 2. Less the offset, the relaxed stress is 1.079 2.430 1.155 0.000 0.193 0.000 GPa, and the opposite strain's -1.170 -2.605 -1.220 0.000 -0.188 0.000. Half their difference is 1.125 2.517 1.188 0.000 0.191 0.000 GPa. From the first points, with the atoms clamped, it is 1.286 3.036 1.493 0.000 0.084 0.000 GPa. The atoms relaxed away from where the strain put them. Taking half the difference between the two signs, the root mean square and the largest shift of each element are, in mÅ: O 11.1 and 16.0; Sc 18.0 and 18.0; Pd 10.2 and 10.2; Th 5.0 and 7.0.

Strain 3. Less the offset, the relaxed stress is 1.141 1.148 2.216 1.316 0.048 0.246 GPa, and the opposite strain's -1.240 -1.247 -2.435 -1.437 -0.062 -0.261. Half their difference is 1.191 1.198 2.325 1.377 0.055 0.254 GPa. From the first points, with the atoms clamped, it is 1.345 1.502 2.896 1.796 -0.026 0.158 GPa. The atoms relaxed away from where the strain put them. Taking half the difference between the two signs, the root mean square and the largest shift of each element are, in mÅ: O 19.1 and 37.6; Sc 20.1 and 26.1; Pd 18.3 and 21.6; Th 11.1 and 16.1.

Strain 4. Less the offset, the relaxed stress is -0.364 0.260 0.032 0.260 0.984 0.920 GPa, and the opposite strain's 0.212 -0.311 -0.135 -0.247 -0.991 -0.945. Half their difference is -0.288 0.285 0.083 0.253 0.987 0.932 GPa. From the first points, with the atoms clamped, it is -0.092 0.126 -0.040 0.157 1.591 1.470 GPa. The atoms relaxed away from where the strain put them. Taking half the difference between the two signs, the root mean square and the largest shift of each element are, in mÅ: O 15.2 and 25.5; Sc 18.8 and 22.5; Pd 7.6 and 9.4; Th 5.8 and 8.3.

### Checks

The energies give a second estimate of each strain's stiffness, ε·Cε/|ε|², which owes nothing to the stresses. It can be much noisier, since the number of plane waves changes in steps with the cell, and so is only a check against gross errors. The sag is the work done on a cell, by the trapezoid rule, less its rise in energy, as a mean over the two signs. It is near zero if the response is linear, and large if the atoms or electrons fell into another state.

| strain | stiffness from the stresses (GPa) | from the energies (GPa) | mean sag (meV/atom) | largest shift of an atom (mÅ) | largest stress that the fit misses (GPa) |
| --- | --- | --- | --- | --- | --- |
| 1 | 357.9 | 359.1 | -0.005 | 14.5 | 0.003 |
| 2 | 251.7 | 252.2 | -0.002 | 18.1 | 0.005 |
| 3 | 135.1 | 135.1 | 0.000 | 38.4 | 0.005 |
| 4 | 64.0 | 64.1 | -0.003 | 26.8 | 0.002 |

To test the k-mesh, strain 1's relaxed cells were calculated again on a 6×3×3 mesh, without relaxing further. Less the offset, the stress came out, in GPa, as:

```
strain 1          3.5102 1.0849 1.1410 0.0000 -0.1885 0.0000
strain 1 reversed -3.6483 -1.1728 -1.2471 0.0000 0.2042 0.0000
```

Divided by the strain's smallest component, 1%, the change in half their difference moves a constant by at most 0.06 GPa.

To test the strain's size, strain 4 was repeated at half of it.

For ε₅ = 0.75%, ε₆ = 0.75%, the points were:

```
point 1
DAV:  12    -0.508352724530E+03    0.83670E-07   -0.16157E-06  2224   0.152E-02
   1 F= -.50835272E+03 E0= -.50835272E+03  d E =-.516894E-59
  in kB      -3.76977    -5.05229    -4.13315    -7.33545    -0.71736    -8.04986
  largest force 140.0 meV/Å
point 2
DAV:  10    -0.508356469070E+03    0.10053E-06   -0.11471E-06  2200   0.136E-02
   1 F= -.50835647E+03 E0= -.50835647E+03  d E =-.521826E-48
  in kB      -2.80516    -5.89623    -4.79629    -4.60322    -1.21757    -4.91800
  largest force 9.7 meV/Å
point 3
DAV:   5    -0.508356478881E+03    0.63320E-06   -0.84344E-06  3336   0.222E-02
   1 F= -.50835648E+03 E0= -.50835648E+03  d E =-.167693E-45
  in kB      -2.88297    -5.93934    -4.81384    -4.64905    -1.25672    -4.99451
  largest force 7.3 meV/Å
point 4
DAV:   8    -0.508356449795E+03    0.22257E-06   -0.23833E-06  2432   0.133E-02
   1 F= -.50835645E+03 E0= -.50835645E+03  d E =-.917381E-43
  in kB      -2.99393    -6.01017    -4.79810    -4.66933    -1.35678    -5.06982
  largest force 23.9 meV/Å
point 5
DAV:  14    -0.508356478172E+03   -0.50641E-08   -0.56153E-08  1872   0.282E-03
   1 F= -.50835648E+03 E0= -.50835648E+03  d E =-.124441E-38
  in kB      -2.90062    -5.95656    -4.80201    -4.64214    -1.27264    -4.99490
  largest force 3.0 meV/Å
point 6
DAV:  14    -0.508356478191E+03   -0.66575E-09   -0.61558E-09  1704   0.910E-04
   1 F= -.50835648E+03 E0= -.50835648E+03  d E =-.150987E-35
  in kB      -2.90074    -5.95638    -4.80234    -4.64235    -1.27248    -4.99503
  largest force 3.6 meV/Å
```

For ε₅ = −0.75%, ε₆ = −0.75%, the points were:

```
point 1
DAV:  12    -0.508353280468E+03   -0.57642E-06   -0.24786E-06  2485   0.129E-02
   1 F= -.50835328E+03 E0= -.50835328E+03  d E =-.194436E-54
  in kB      -4.70044    -3.77180    -4.51414     7.34577     0.86371     7.85044
  largest force 147.6 meV/Å
point 2
DAV:  10    -0.508356994279E+03    0.11895E-06   -0.13361E-06  2208   0.145E-02
   1 F= -.50835699E+03 E0= -.50835699E+03  d E =-.388913E-41
  in kB      -5.77199    -3.04371    -3.89519     4.62238     1.28003     4.78152
  largest force 5.9 meV/Å
point 3
DAV:   6    -0.508357001084E+03    0.16890E-06   -0.16809E-06  2088   0.189E-02
   1 F= -.50835700E+03 E0= -.50835700E+03  d E =-.148796E-35
  in kB      -5.77593    -3.06882    -3.94294     4.68702     1.26709     4.86450
  largest force 4.7 meV/Å
point 4
DAV:   5    -0.508356998439E+03    0.40725E-06   -0.21822E-06  2216   0.205E-02
   1 F= -.50835700E+03 E0= -.50835700E+03  d E =-.230103E-32
  in kB      -5.80206    -3.13420    -4.00975     4.67111     1.28365     4.88611
  largest force 7.8 meV/Å
point 5
DAV:  14    -0.508356716013E+03   -0.12758E-07   -0.13205E-07  1880   0.492E-03
   1 F= -.50835672E+03 E0= -.50835672E+03  d E =-.138374E-27
  in kB      -5.95804    -3.67043    -4.60643     4.62543     1.45654     5.07601
  largest force 44.4 meV/Å
point 6
DAV:  14    -0.508356994933E+03   -0.16345E-07   -0.16017E-07  1872   0.522E-03
   1 F= -.50835699E+03 E0= -.50835699E+03  d E =-.380007E-27
  in kB      -5.80792    -3.16109    -4.04659     4.65559     1.30636     4.87713
  largest force 5.5 meV/Å
point 7
DAV:  14    -0.508356996074E+03   -0.20664E-08   -0.32916E-08  1680   0.252E-03
   1 F= -.50835700E+03 E0= -.50835700E+03  d E =-.101275E-26
  in kB      -5.80677    -3.16207    -4.04781     4.65206     1.31692     4.86755
  largest force 4.2 meV/Å
point 8
DAV:  14    -0.508356995147E+03   -0.59626E-08   -0.70884E-08  1584   0.349E-03
   1 F= -.50835700E+03 E0= -.50835700E+03  d E =-.113493E-26
  in kB      -5.78234    -3.09151    -3.97308     4.66035     1.31652     4.82588
  largest force 11.6 meV/Å
point 9
DAV:  14    -0.508356999513E+03   -0.46311E-08   -0.48868E-08  1584   0.266E-03
   1 F= -.50835700E+03 E0= -.50835700E+03  d E =-.210037E-26
  in kB      -5.79541    -3.12526    -4.01158     4.66288     1.30565     4.86016
  largest force 3.2 meV/Å
point 10
DAV:  14    -0.508356999537E+03   -0.98589E-09   -0.59081E-09  1584   0.906E-04
   1 F= -.50835700E+03 E0= -.50835700E+03  d E =-.274860E-26
  in kB      -5.79537    -3.12495    -4.01147     4.66294     1.30559     4.85992
  largest force 1.4 meV/Å
```

Less the offset, the relaxed stress is -0.167 0.139 0.024 0.127 0.500 0.464 GPa, and the opposite strain's 0.123 -0.144 -0.056 -0.131 -0.486 -0.466. Half their difference is -0.145 0.142 0.040 0.129 0.493 0.465 GPa. Doubled, that is -0.289 0.283 0.079 0.258 0.985 0.931 GPa, against the whole strain's -0.288 0.285 0.083 0.253 0.987 0.932. The difference has a part of 0.0026 GPa that is common to the three normal stresses, and at most 0.0044 GPa besides. The first is read as noise in the pressure, which any strain would have, and over a normal strain of 1% it is 0.26 GPa in a constant. The second holds noise as well as any curvature, and over the whole strain's smallest component, 1.5%, it is 0.29 GPa.

### The tensor

A least-squares fit of a tensor with the crystal's symmetry to all these stresses has 7 to spare. It leaves at most 0.49 GPa unexplained in a constant, and a standard deviation of 0.33 GPa. With the atoms relaxed it is, in GPa:

```
   357.9    112.7    119.2      0.0    -19.3      0.0
   112.7    251.7    119.3      0.0     19.0      0.0
   119.2    119.3    232.5      0.0      5.5      0.0
     0.0      0.0      0.0     91.8      0.0     16.9
   -19.3     19.0      5.5      0.0     65.8      0.0
     0.0      0.0      0.0     16.9      0.0     62.2
```

With the atoms clamped it is:

```
   388.8    128.8    134.5      0.0     -6.2      0.0
   128.8    303.6    149.8      0.0      8.4      0.0
   134.5    149.8    289.6      0.0     -2.7      0.0
     0.0      0.0      0.0    119.7      0.0     10.5
    -6.2      8.4     -2.7      0.0    106.1      0.0
     0.0      0.0      0.0     10.5      0.0     98.0
```

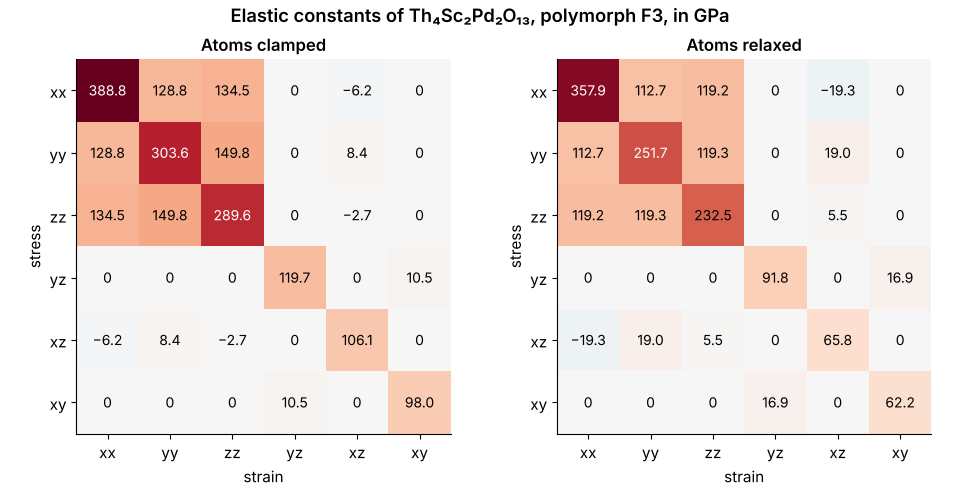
The elastic constants of polymorph F3 in GPa, with the atoms carried along by the strain (left) and after they relax (right). The atoms' own relaxation lowers the six diagonal constants by 8 to 38%.

The error bar of a constant is taken as the root of the summed squares of the fit's scatter, the change with the mesh and the change with the size of the strain, which is √(0.33² + 0.06² + 0.29²) = 0.44 GPa. A constant with an index of 1, 2 or 3 also has the noise in the pressure, which makes √(0.44² + 0.26²) = 0.52 GPa. It covers those alone, as far as the runs here test them. It leaves out the cutoff, the Fourier grids, the limit on forces, the stress left in the unstrained cell, the functional's error and the effect of temperature.

A crystal is mechanically stable if every strain costs energy, which needs all six eigenvalues to be positive in Kelvin's form, where each shear's row and column is multiplied by √2. They are 109.0, 109.2, 126.2, 198.9, 214.7 and 523.7 GPa. It is mechanically stable, since the tensor's least eigenvalue is 109.0 GPa, for a strain in the proportions ε₄ = −0.45, ε₆ = 1. This tests uniform strains only. The atoms relax within each strained cell's own size and symmetry, so an unstable vibration need not show.

### A polycrystal's moduli

The compliance is the tensor's inverse. In 1/TPa it is:

```
    3.68    -1.12    -1.35     0.00     1.52     0.00
   -1.12     5.70    -2.31     0.00    -1.78     0.00
   -1.35    -2.31     6.18     0.00    -0.25     0.00
    0.00     0.00     0.00    11.47     0.00    -3.12
    1.52    -1.78    -0.25     0.00    16.18     0.00
    0.00     0.00     0.00    -3.12     0.00    16.94
```

Voigt's bound gives every grain the same strain. With A = C₁₁ + C₂₂ + C₃₃ = 842.2, B = C₁₂ + C₁₃ + C₂₃ = 351.2 and D = C₄₄ + C₅₅ + C₆₆ = 219.7 GPa, the bulk modulus is (A + 2B)/9 = 171.6 GPa and the shear modulus (A − B + 3D)/15 = 76.7 GPa. Reuss's bound gives every grain the same stress. The same sums of the compliance are A′ = 15.56, B′ = -4.78 and D′ = 44.59 per TPa, so the bulk modulus is 1/(A′ + 2B′) = 166.4 GPa and the shear modulus 15/(4A′ − 4B′ + 3D′) = 69.7 GPa.

Hill's means of the two bounds are K = 169.0 GPa and G = 73.2 GPa. Young's modulus is then 9KG/(3K + G) = 191.9 GPa, and Poisson's ratio (3K − 2G)/(6K + 2G) = 0.311. The universal index of anisotropy comes from the ratios of the bounds, as 5 × 76.679/69.731 + 171.620/166.424 − 6 = 0.53, where an isotropic solid has 0.

Pugh's ratio K/G is 2.31. The larger it is, the more easily the crystal shears for its resistance to compression.

### How it depends on direction

Written with four indices, C_ijkl is the entry of Voigt's matrix, and S_ijkl is that of the compliance above, halved for each of its two pairs of indices that is a shear. Along a unit vector n, Young's modulus is 1/(S_ijkl n_i n_j n_k n_l), and the linear compressibility, by which a pressure shortens that direction, is S_ijkk n_i n_j. The shear modulus and Poisson's ratio also depend on a second direction at right angles, so the table has their ranges. The squares of the three sound speeds are the eigenvalues of C_ijkl n_j n_l over the density. The directions are those of the conventional cell.

| direction | Young's modulus (GPa) | linear compressibility (1/TPa) | shear modulus (GPa) | Poisson's ratio | sound speeds (km/s) |
| --- | --- | --- | --- | --- | --- |
| [1 0 0] | 271.9 | 1.21 | 59.0 to 61.8 | 0.31 to 0.37 | 2.70, 2.75, 6.49 |
| [0 1 0] | 175.3 | 2.27 | 54.5 to 99.4 | 0.11 to 0.49 | 2.53, 3.41, 5.43 |
| [0 0 1] | 159.6 | 2.57 | 67.5 to 79.7 | 0.27 to 0.32 | 2.96, 3.17, 5.20 |
| [1 1 0] | 247.5 | 1.26 | 55.6 to 72.1 | 0.22 to 0.46 | 2.56, 3.00, 6.39 |
| [1 0 1] | 170.8 | 1.30 | 76.9 to 83.5 | 0.37 to 0.41 | 3.13, 3.19, 5.88 |
| [1 0 −1] | 266.5 | 1.65 | 54.5 to 63.5 | 0.17 to 0.39 | 2.53, 2.72, 6.39 |
| [0 1 1] | 175.8 | 2.52 | 58.8 to 80.3 | 0.18 to 0.37 | 2.69, 3.13, 5.39 |
| [1 1 1] | 174.8 | 1.35 | 65.5 to 96.2 | 0.28 to 0.49 | 2.86, 3.40, 5.87 |
| [1 1 −1] | 244.4 | 1.67 | 57.4 to 65.0 | 0.21 to 0.38 | 2.61, 2.75, 6.32 |

Over all directions, given as Cartesian unit vectors, Young's modulus runs from 147.5 GPa along (-0.53, 0.78, 0.33) to 298.5 GPa along (0.98, 0.00, -0.21), and the linear compressibility runs from 1.16 per TPa along (0.98, 0.00, 0.19) to 2.58 per TPa along (-0.19, 0.00, 0.98). The shear modulus runs from 54.5 to 106.3 GPa, and Poisson's ratio from 0.11 to 0.57.

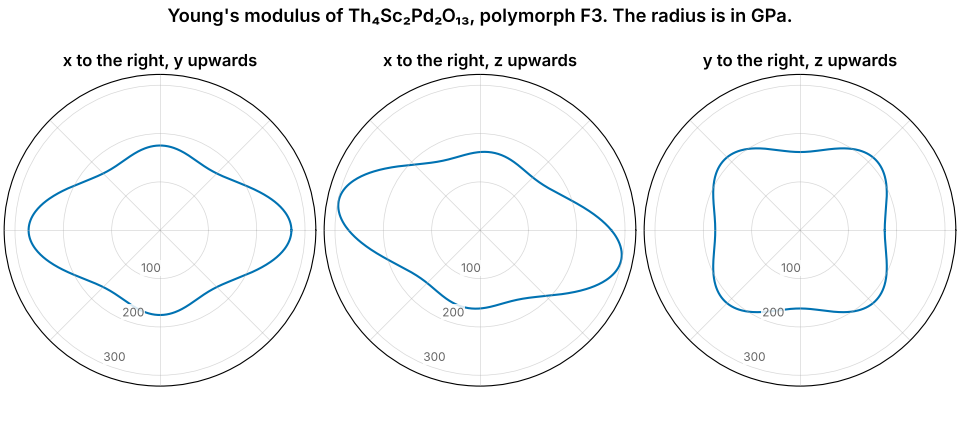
Young's modulus of polymorph F3 along each direction in the three Cartesian planes. An isotropic solid would give three equal circles. Over all directions, in these planes or not, it runs from 147.5 to 298.5 GPa.

### Sound and the Debye temperature

With the standard atomic masses, the cell's 1438.89 u in 279.84 Å³ make a density ρ of 8.538 g/cm³. In a polycrystal the longitudinal speed is √((K + 4G/3)/ρ) = 5.588 km/s and the transverse √(G/ρ) = 2.928 km/s. With these as v_l and v_t, Debye's mean speed is v = [(2/v_t³ + 1/v_l³)/3]^(−1/3) = 3.275 km/s. Averaging the single crystal's own 1/v³ over directions gives 3.245 km/s instead. With 21 atoms in the cell, Debye's wave number is k_D = (6π² N/V)^(1/3) = 1.6441 per Å, and the Debye temperature is ħ k_D v/k_B = 411 K. It governs the lattice's heat capacity at low temperatures, and ignores the optical branches.

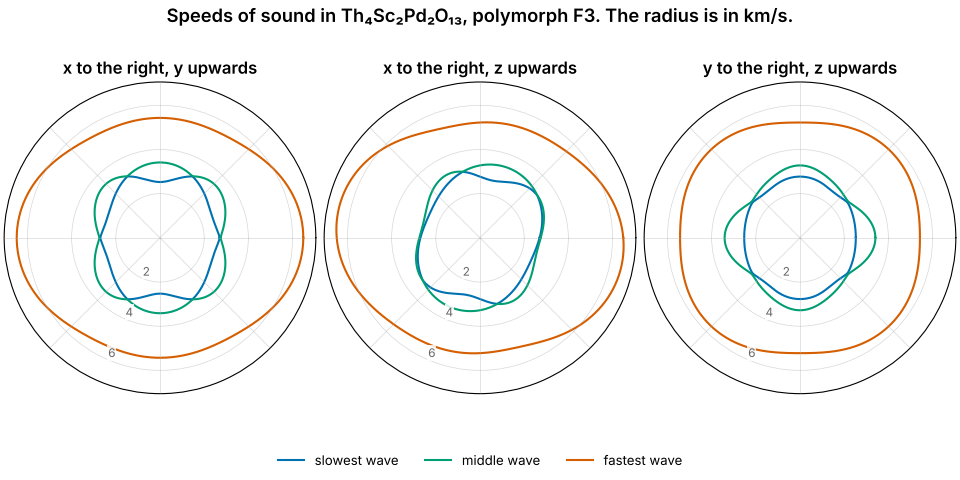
The phase speeds of the three sound waves of polymorph F3 along each direction in the three Cartesian planes. In these planes the slowest falls to 2.53 km/s, and the fastest reaches 6.53 km/s.

For error bars, the working above was repeated on 1,000 tensors. In each, every independent constant was shifted by a Gaussian draw with a standard deviation of 0.44 GPa. The noise in the pressure, 0.26 GPa, was drawn once for all the constants whose indices are both at most 3, and separately for each that has one such index. Half the range that holds the middle 68% of the results gives K = 169.0 ± 0.3 GPa, G = 73.2 ± 0.2 GPa, a Young's modulus of 191.9 ± 0.4 GPa, a Poisson's ratio of 0.311 ± 0.001, a longitudinal speed of 5.588 ± 0.004 km/s, a transverse speed of 2.928 ± 0.004 km/s and a Debye temperature of 411 ± 1 K. These leave out the uncertainty of Hill's mean itself, which the bounds put within ±2.6 GPa for K and ±3.5 GPa for G.

### Films

A film that is held to a substrate has an equal strain e in its plane and no stress on its faces. Its energy per volume is M e², where M is the plane's biaxial modulus, and its strain along the normal is proportional to e. The tensor gives these for the low-index planes:

| plane | biaxial modulus (GPa) | normal strain over e | energy at a misfit of 2% (meV/atom) |
| --- | --- | --- | --- |
| (1 0 0) | 252.0 | -0.78 | 8.4 |
| (0 1 0) | 307.6 | -0.92 | 10.2 |
| (0 0 1) | 294.9 | -1.03 | 9.8 |
| (1 1 0) | 288.9 | -0.96 | 9.6 |
| (1 0 1) | 256.3 | -1.02 | 8.5 |
| (1 0 −1) | 276.3 | -1.01 | 9.2 |
| (0 1 1) | 324.7 | -0.86 | 10.8 |
| (1 1 1) | 341.6 | -0.76 | 11.4 |
| (1 1 −1) | 279.0 | -1.00 | 9.3 |

### How far to trust it

These are the constants of a perfect crystal at 0 K without vibrations. Warming usually softens a crystal, and pores soften a polycrystal much more. No error bar here covers the functional's own error. The cell has no centre of inversion, so a strain may polarise it. These constants are at zero electric field, and the sound speeds leave out the stiffening that such a polarisation would bring.

## Ideal strength of Th4Sc2Pd2O13, polymorph F3

The ideal strength is the highest stress that a perfect crystal bears before it gives way. A real one fails at its flaws far sooner, but the ideal strength sets the limit, and shows which bonds go first and whether shear or tension is the easier way to fail.

The values are for this polymorph's structure F3-1.

The settings and the unstrained structure are those of the elastic constants: VASP with plane waves up to 600 eV and r²SCAN+rVV10, in a cell of 21 atoms with a 5×2×2 k-mesh. There is no spin polarisation or spin–orbit coupling. A load is applied in steps, each to the last one's relaxed cell. One strain is imposed, and the other five and the atoms relax until those stresses match the unstrained cell's, to forces under 10 meV/Å, or 20 after eight points. A relaxation starts from a guess in the open learned potential PET-OMat, where that stays near the start. That guess could break a bond too soon, so where the stress falls by over 3% straight after its highest, the step is done again without it. A load ends once its stress has fallen by about 2% from its highest, or after twelve steps, or at a step that doesn't settle. So only the first peak is found, which may be a slip or a change of structure rather than a fracture. The first pull is across the most widely spaced planes. The shear slides the most widely spaced planes along their shortest repeat, in one sense only. The cell keeps whatever symmetry the load leaves it, so a weaker way of failing that breaks that symmetry, or needs a larger cell, would be missed. The numbers of k-points and of points in the Fourier grids stay as they were, so along a stretch the k-mesh gets finer and the grids coarser.

For each point the listings have VASP's last cycle, its energy in eV and its stress, and then the largest force. The stress is in kbar, in the order xx, yy, zz, xy, yz, zx, and is positive in compression. In the tables it is multiplied by −0.1 and resolved on the load. It is the true stress, and the strain is the engineering one. Normal stresses first have the finite basis's offset taken off, which is 0.457 GPa, with tension positive, times the unstrained volume over the cell's own. The unstrained cell keeps a stress of -0.005 0.001 -0.008 0.000 0.010 0.000 GPa, with tension positive and in the order xx, yy, zz, yz, xz, xy. Indices are the conventional cell's, and Cartesian directions refer to the frame that has x along a and y along b. The unstrained cell's last point was:

```
DAV:   5    -0.508363147697E+03   -0.30079E-07   -0.27119E-07  1928   0.794E-03
   1 F= -.50836315E+03 E0= -.50836315E+03  d E =-.132630E-33
  in kB      -4.51294    -4.57647    -4.48494    -0.00000    -0.00000    -0.10159
```

Gaps are followed on the k-mesh alone, whose points are in the calculated cell's reciprocal vectors, so the true one may be smaller.

The levels, in eV, are:

```
on the mesh  k = 0.4000 0.0000 0.0000  highest filled 5.8335  lowest empty 8.3887
on the mesh  k = 0.0000 0.5000 0.0000  highest filled 5.7907  lowest empty 8.1813
```

The gap is 8.1813 − 5.8335 = 2.3478 eV.

### The pull across (0 0 1)

In Cartesian axes the pull is along (0.00, 0.00, 1.00). Each step adds a strain of 3% to the last cell. At step 3 the stress fell when the relaxation started from the guess, so that run is set aside, and from that step on the listings are of runs without one.

Step 1:

```
point 1
DAV:  12    -0.508241336139E+03   -0.48192E-06   -0.21599E-06  2435   0.123E-02
   1 F= -.50824134E+03 E0= -.50824134E+03  d E =-.214420E-11
  in kB      -3.48527    -4.39143   -50.65375    -0.00000     0.00000     0.09712
  largest force 29.7 meV/Å
point 2
DAV:   9    -0.508241586602E+03    0.17853E-06   -0.36228E-06  2712   0.154E-02
   1 F= -.50824159E+03 E0= -.50824159E+03  d E =-.320234E-19
  in kB      -4.45865    -4.46029   -50.67044     0.00000     0.00000    -0.10235
  largest force 8.7 meV/Å
```

The last point's cell, positions and forces are:

```
  volume of cell :      283.41
      direct lattice vectors                 reciprocal lattice vectors
    -0.000000012 -3.857831912 -0.000000002    -0.059987776 -0.259212952 -0.008973519
    -8.334661202  1.928915981 -0.002475653    -0.119975551  0.000000000 -0.017947038
     1.318443134  0.000000000 -8.813763006     0.000033699  0.000000000 -0.113453875

 POSITION                                       TOTAL-FORCE (eV/Angst)
 -----------------------------------------------------------------------------------
     -4.74995      0.21043     -4.85363         0.000736      0.000194     -0.000323
     -2.26627     -1.71849     -3.96261        -0.000736      0.000194      0.000323
      0.65922     -1.89841     -4.40688         0.000000      0.000091      0.000000
      0.03001     -1.99648     -8.60382        -0.000472      0.000204     -0.000161
     -7.04623     -0.06756     -0.21242         0.000472      0.000204      0.000161
     -2.47474     -0.08374     -6.07276        -0.000241     -0.000045     -0.001562
     -5.17259     -1.96324     -6.99716         0.000476     -0.000197     -0.000703
      0.43249     -0.06649     -6.53290         0.000471      0.000885     -0.001487
     -4.54148     -2.01266     -2.74348         0.000241     -0.000045      0.001562
     -4.38341     -0.09629     -0.96918         0.000034      0.000264     -0.000170
     -7.44871     -1.99540     -2.28334        -0.000471      0.000885      0.001487
     -2.63281     -2.02521     -7.84705        -0.000034      0.000264      0.000170
     -1.84362     -0.03432     -1.81908        -0.000476     -0.000197      0.000703
     -3.62536     -0.18273     -2.97191         0.001217      0.004175     -0.003242
     -3.39086     -2.11165     -5.84433        -0.001217      0.004175      0.003242
     -6.14240      1.06924     -3.66076        -0.003429     -0.006643     -0.004488
     -0.87382     -0.85968     -5.15548         0.003429     -0.006643      0.004488
     -0.48106     -2.00281     -2.11050         0.000462      0.000442      0.002585
     -1.30504     -0.06832     -8.23414         0.001740      0.000675      0.000778
     -5.71118     -1.99723     -0.58210        -0.001740      0.000675     -0.000778
     -6.53516     -0.07389     -6.70574        -0.000462      0.000442     -0.002585
 -----------------------------------------------------------------------------------
    total drift:                                0.000024     -0.004681     -0.000083
```

The levels, in eV, are:

```
on the mesh  k = 0.4000 0.0000 0.0000  highest filled 5.7910  lowest empty 8.2628
on the mesh  k = 0.0000 0.5000 0.0000  highest filled 5.7398  lowest empty 8.1177
```

The gap is 8.1177 − 5.7910 = 2.3267 eV.

Step 2:

```
point 1
DAV:  12    -0.507885486701E+03   -0.17216E-06   -0.24376E-06  2544   0.160E-02
   1 F= -.50788549E+03 E0= -.50788549E+03  d E =-.736148E-47
  in kB      -4.42340    -2.52479   -67.40553     0.00000     0.00000    -0.70053
  largest force 83.3 meV/Å
point 2
DAV:  12    -0.507890851435E+03   -0.16232E-06   -0.54515E-06  3104   0.174E-02
   1 F= -.50789085E+03 E0= -.50789085E+03  d E =-.145416E-23
  in kB      -3.89527    -4.61219   -77.57305    -0.00000     0.00000    -0.28093
  largest force 24.0 meV/Å
point 3
DAV:  11    -0.507891862720E+03    0.38313E-06   -0.10205E-06  2176   0.132E-02
   1 F= -.50789186E+03 E0= -.50789186E+03  d E =-.931013E-15
  in kB      -4.32557    -4.46073   -80.65944    -0.00000     0.00000    -0.01673
  largest force 13.4 meV/Å
point 4
DAV:  11    -0.507892576277E+03    0.88039E-06   -0.92059E-06  3584   0.274E-02
   1 F= -.50789258E+03 E0= -.50789258E+03  d E =-.178136E-17
  in kB      -4.39072    -4.08586   -85.93605     0.00000     0.00000     0.23179
  largest force 25.8 meV/Å
point 5
DAV:   7    -0.507892680503E+03    0.56280E-08   -0.21382E-06  2432   0.157E-02
   1 F= -.50789268E+03 E0= -.50789268E+03  d E =-.481973E-16
  in kB      -4.49327    -4.41336   -86.17117     0.00000     0.00000     0.21020
  largest force 5.4 meV/Å
```

The last point's cell, positions and forces are:

```
  volume of cell :      287.67
      direct lattice vectors                 reciprocal lattice vectors
    -0.000000011 -3.821683819 -0.000000001    -0.060238107 -0.261664765 -0.008333161
    -8.292704824  1.910841934 -0.055580883    -0.120476213  0.000000000 -0.016666321
     1.254516368 -0.000000000 -9.068550783     0.000738395  0.000000000 -0.110169055

 POSITION                                       TOTAL-FORCE (eV/Angst)
 -----------------------------------------------------------------------------------
     -4.75116      0.22909     -5.00202         0.000718     -0.000464      0.000778
     -2.28703     -1.68176     -4.12211        -0.000718     -0.000464     -0.000778
      0.62726     -1.85443     -4.53428        -0.000000     -0.001706     -0.000000
     -0.05511     -1.98157     -8.98334        -0.001890     -0.000271      0.004851
     -6.98308     -0.07073     -0.14079         0.001890     -0.000271     -0.004851
     -2.48270     -0.09772     -6.31202         0.000602     -0.000431      0.000872
     -5.17218     -1.94594     -7.17142         0.000228     -0.000238      0.000902
      0.37890     -0.06880     -6.77181        -0.001189      0.000226     -0.000030
     -4.55548     -2.00856     -2.81211        -0.000602     -0.000431     -0.000872
     -4.35892     -0.10628     -1.01790        -0.000539     -0.000212     -0.000117
     -7.41709     -1.97964     -2.35233         0.001189      0.000226      0.000030
     -2.67927     -2.01713     -8.10623         0.000539     -0.000212      0.000117
     -1.86601     -0.03510     -1.95271        -0.000228     -0.000238     -0.000902
     -3.65094     -0.18881     -3.07830        -0.001188     -0.000058     -0.001129
     -3.38725     -2.09966     -6.04583         0.001188     -0.000058      0.001129
     -6.13776      1.07196     -3.78341         0.001585      0.001721      0.004853
     -0.90043     -0.83888     -5.34072        -0.001585      0.001721     -0.004853
     -0.52711     -1.97967     -2.22838         0.002121      0.000784     -0.002479
     -1.34480     -0.07723     -8.52766         0.000340     -0.000205     -0.000770
     -5.69339     -1.98807     -0.59647        -0.000340     -0.000205      0.000770
     -6.51107     -0.06882     -6.89576        -0.002121      0.000784      0.002479
 -----------------------------------------------------------------------------------
    total drift:                               -0.000045      0.000875     -0.000050
```

The levels, in eV, are:

```
on the mesh  k = 0.4000 0.0000 0.0000  highest filled 5.6544  lowest empty 8.0554
on the mesh  k = 0.0000 0.5000 0.0000  highest filled 5.5953  lowest empty 7.9624
```

The gap is 7.9624 − 5.6544 = 2.3080 eV.

Step 3:

```
point 1
DAV:  12    -0.507282231156E+03    0.92008E-07   -0.14696E-06  2344   0.128E-02
   1 F= -.50728223E+03 E0= -.50728223E+03  d E =-.102657E-40
  in kB     -36.30321   -43.03569  -146.39932     0.00000     0.00000     1.84337
  largest force 254.3 meV/Å
point 2
DAV:  14    -0.507419101684E+03   -0.82032E-06   -0.25885E-06  2496   0.141E-02
   1 F= -.50741910E+03 E0= -.50741910E+03  d E =-.482369E-18
  in kB      -2.68884    -0.27811  -108.94437    -0.00000     0.00000     2.75757
  largest force 130.5 meV/Å
point 3
DAV:  14    -0.507474534369E+03   -0.18949E-06   -0.30532E-06  2552   0.152E-02
   1 F= -.50747453E+03 E0= -.50747453E+03  d E =-.816262E-20
  in kB       5.09885    11.36198   -83.28550    -0.00000     0.00000     0.67615
  largest force 272.9 meV/Å
point 4
DAV:  13    -0.507480006531E+03   -0.35114E-06   -0.45510E-06  2808   0.164E-02
   1 F= -.50748001E+03 E0= -.50748001E+03  d E =-.111679E-55
  in kB       5.70269     7.49496   -61.17650     0.00000     0.00000    -3.64327
  largest force 226.8 meV/Å
point 5
DAV:  13    -0.507498800673E+03   -0.40805E-06   -0.85279E-06  3632   0.234E-02
   1 F= -.50749880E+03 E0= -.50749880E+03  d E =-.248013E-22
  in kB      -1.78640    -0.57485   -87.50868    -0.00000     0.00000     1.10501
  largest force 96.7 meV/Å
point 6
DAV:  12    -0.507508985260E+03    0.48705E-07   -0.11983E-06  2280   0.141E-02
   1 F= -.50750899E+03 E0= -.50750899E+03  d E =-.331681E-24
  in kB      -6.30075    -5.47746   -83.02033     0.00000     0.00000    -0.32685
  largest force 74.2 meV/Å
point 7
DAV:  11    -0.507510004279E+03   -0.35187E-07   -0.97712E-07  2208   0.126E-02
   1 F= -.50751000E+03 E0= -.50751000E+03  d E =-.146475E-27
  in kB      -4.90667    -5.38565   -79.84114     0.00000     0.00000    -1.26650
  largest force 51.0 meV/Å
point 8
DAV:   8    -0.507510390926E+03   -0.67720E-06   -0.71334E-06  3248   0.250E-02
   1 F= -.50751039E+03 E0= -.50751039E+03  d E =-.124958E-26
  in kB      -4.09868    -4.22810   -79.52877     0.00000     0.00000    -0.97578
  largest force 15.3 meV/Å
point 9
DAV:   7    -0.507510486627E+03    0.91709E-06   -0.42082E-06  2712   0.215E-02
   1 F= -.50751049E+03 E0= -.50751049E+03  d E =-.406958E-26
  in kB      -4.51880    -4.53156   -80.03731     0.00000     0.00000    -0.87870
  largest force 7.0 meV/Å
```

The last point's cell, positions and forces are:

```
  volume of cell :      293.16
      direct lattice vectors                 reciprocal lattice vectors
     0.000000000 -3.803777970  0.000000000    -0.060425187 -0.262896522 -0.006805875
    -8.248390583  1.901888985 -0.233541986    -0.120850374 -0.000000000 -0.013611750
     1.049057525  0.000000000 -9.313937676     0.003030258 -0.000000000 -0.107024668

 POSITION                                       TOTAL-FORCE (eV/Angst)
 -----------------------------------------------------------------------------------
     -4.79646      0.25473     -5.16050        -0.000698     -0.000777      0.000080
     -2.40287     -1.64716     -4.38698         0.000698     -0.000777     -0.000080
      0.52453     -1.73969     -4.65697         0.000000     -0.000385      0.000000
     -1.37082     -1.98191     -0.28152        -0.000616      0.000475      0.001945
     -5.82851     -0.08002     -9.26596         0.000616      0.000475     -0.001945
     -2.55663     -0.12910     -6.63771        -0.000432     -0.000357     -0.000939
     -5.22451     -1.94285     -7.30674        -0.000169     -0.000115      0.000016
      0.24897     -0.07440     -7.07998        -0.001184     -0.000322      0.000814
     -4.64271     -2.03099     -2.90977         0.000432     -0.000357      0.000939
     -4.38288     -0.12960     -1.10683        -0.000356      0.000055     -0.000712
     -7.44830     -1.97629     -2.46750         0.001184     -0.000322     -0.000814
     -2.81646     -2.03149     -8.44065         0.000356      0.000055      0.000712
     -1.97482     -0.04097     -2.24074         0.000169     -0.000115     -0.000016
     -3.76914     -0.21503     -3.24704         0.001326      0.001632      0.006706
     -3.43019     -2.11692     -6.30044        -0.001326      0.001632     -0.006706
     -6.19353      1.11158     -3.95091        -0.002299     -0.000341     -0.003085
     -1.00580     -0.79031     -5.59657         0.002299     -0.000341      0.003085
     -0.67331     -1.97315     -2.50384        -0.001060      0.000248     -0.006437
     -1.49266     -0.09415     -8.92731         0.002351     -0.000306     -0.003778
     -5.70667     -1.99604     -0.62017        -0.002351     -0.000306      0.003778
     -6.52602     -0.07126     -7.04364         0.001060      0.000248      0.006437
 -----------------------------------------------------------------------------------
    total drift:                               -0.000040     -0.001882      0.000024
```

The levels, in eV, are:

```
on the mesh  k = 0.4000 0.0000 0.0000  highest filled 5.2834  lowest empty 7.6948
on the mesh  k = 0.0000 0.5000 0.5000  highest filled 5.1758  lowest empty 7.6202
```

The gap is 7.6202 − 5.2834 = 2.3368 eV.

The table follows the longest of each kind of bond that the unstrained crystal has, which are the contacts within 1.2 times an atom's nearest distance and under 1 Å longer than the sum of the covalent radii, or else under 1.1 times that sum, counting only a cation's distances to anions. Together, the steps are:

| strain (%) | stress (GPa) | energy (meV/atom) | volume (Å³/atom) | space group | gap on the mesh (eV) | longest Pd–O (Å) | longest Sc–O (Å) | longest Th–O (Å) |
| --- | --- | --- | --- | --- | --- | --- | --- | --- |
| 0.00 | -0.008 | 0.00 | 13.326 | C2 | 2.348 | 2.051 | 2.281 | 2.553 |
| 3.00 | 4.616 | 5.79 | 13.496 | C2 | 2.327 | 2.057 | 2.278 | 2.597 |
| 6.08 | 8.173 | 22.40 | 13.698 | C2 | 2.308 | 2.068 | 2.276 | 2.823 |
| 9.27 | 7.568 | 40.60 | 13.960 | C2 | 2.337 | 2.071 | 2.284 | 3.455 |

In the relaxed steps the other five stresses stay within 0.078 GPa of the unstrained cell's. The first step's rise in stress over its strain is 154.1 GPa, where the elastic tensor, calculated separately, gives 161.8 for a very small one. The work of a step is the mean of stress times volume at its two ends, times its logarithmic strain, summed over the components. Up to step 2 that comes to 21.7 meV per atom, against a rise in energy of 22.4.

The highest stress is 8.17 GPa, at step 2, so the peak lies at a strain between 3.0 and 9.3%. If the curve bends downwards, no step rises by more than the one before it, so the peak is at most 2 × 8.173 − 4.616 = 11.73 GPa. The strength is then 8.17 to 11.73 GPa. At step 3 the bond that has stretched most in proportion, which need not be the longest, is Th–O, from 2.53 Å at rest to 3.45.

### The pull along [0 1 0]

In Cartesian axes the pull is along (0.00, 1.00, 0.00). Each step adds a strain of 3% to the last cell. At step 5 the stress fell when the relaxation started from the guess, so that run is set aside, and from that step on the listings are of runs without one.

Step 1:

```
point 1
DAV:  12    -0.508234048044E+03    0.22363E-06   -0.26036E-06  2489   0.133E-02
   1 F= -.50823405E+03 E0= -.50823405E+03  d E =-.198232E-55
  in kB      -3.91534   -52.42750    -4.24100    -0.00000    -0.00000    -0.07132
  largest force 26.1 meV/Å
point 2
DAV:   8    -0.508234150509E+03    0.73530E-06   -0.15872E-06  2176   0.156E-02
   1 F= -.50823415E+03 E0= -.50823415E+03  d E =-.305111E-44
  in kB      -4.43410   -52.61394    -4.40001    -0.00000    -0.00000    -0.11824
  largest force 2.9 meV/Å
```

The last point's cell, positions and forces are:

```
  volume of cell :      283.22
      direct lattice vectors                 reciprocal lattice vectors
    -0.000000000 -4.016304800 -0.000000000    -0.059984961 -0.248985087 -0.009632799
    -8.341164667  2.008152400  0.035757029    -0.119969923  0.000000000 -0.019265598
     1.358577744 -0.000000000 -8.460078268    -0.000507060  0.000000000 -0.118283643

 POSITION                                       TOTAL-FORCE (eV/Angst)
 -----------------------------------------------------------------------------------
     -4.75008      0.21778     -4.64148         0.000280     -0.000014     -0.001000
     -2.23250     -1.79038     -3.78284        -0.000280     -0.000014      0.001000
      0.67929     -1.96535     -4.23004         0.000000     -0.002243     -0.000000
      0.06216     -2.07645     -8.22494        -0.000037      0.000164     -0.000892
     -7.04475     -0.06830     -0.19938         0.000037      0.000164      0.000892
     -2.47235     -0.07532     -5.77953        -0.000322      0.000386      0.000101
     -5.14628     -2.03545     -6.70202        -0.000269      0.000421     -0.000090
      0.49487     -0.07028     -6.26162         0.001472      0.000529     -0.000240
     -4.51023     -2.08347     -2.64479         0.000322      0.000386     -0.000101
     -4.41955     -0.10012     -0.91319         0.000048      0.000033     -0.000119
     -7.47746     -2.07844     -2.16270        -0.001472      0.000529      0.000240
     -2.56304     -2.10827     -7.51114        -0.000048      0.000033      0.000119
     -1.83631     -0.02730     -1.72231         0.000269      0.000421      0.000090
     -3.61817     -0.22324     -2.84295        -0.001568     -0.002068      0.000248
     -3.36442     -2.23139     -5.58137         0.001568     -0.002068     -0.000248
     -6.13601      1.12046     -3.48853         0.001148      0.001501      0.002206
     -0.84658     -0.88770     -4.93579        -0.001148      0.001501     -0.002206
     -0.46438     -2.09670     -2.00132         0.000723      0.000423      0.001807
     -1.27121     -0.05941     -7.88426        -0.001201     -0.000254      0.001875
     -5.71138     -2.06756     -0.54006         0.001201     -0.000254     -0.001875
     -6.51821     -0.08855     -6.42300        -0.000723      0.000423     -0.001807
 -----------------------------------------------------------------------------------
    total drift:                                0.000118     -0.001349     -0.000045
```

The levels, in eV, are:

```
on the mesh  k = 0.0000 0.0000 0.5000  highest filled 5.6739  lowest empty 8.4083
on the mesh  k = 0.0000 0.5000 0.0000  highest filled 5.6275  lowest empty 8.0585
```

The gap is 8.0585 − 5.6739 = 2.3846 eV.

Step 2:

```
point 1
DAV:  12    -0.507873839565E+03    0.45557E-06   -0.27256E-06  2409   0.176E-02
   1 F= -.50787384E+03 E0= -.50787384E+03  d E =-.285241E-26
  in kB      -3.39271   -91.23939    -3.99714    -0.00000    -0.00000     0.05243
  largest force 29.7 meV/Å
point 2
DAV:   9    -0.507873993154E+03    0.55697E-06   -0.14986E-06  2200   0.134E-02
   1 F= -.50787399E+03 E0= -.50787399E+03  d E =-.105793E-21
  in kB      -4.42316   -91.36515    -4.39190    -0.00000    -0.00000    -0.11442
  largest force 7.7 meV/Å
```

The last point's cell, positions and forces are:

```
  volume of cell :      286.83
      direct lattice vectors                 reciprocal lattice vectors
    -0.000000012 -4.136793900 -0.000000002    -0.060294126 -0.241733097 -0.009978638
    -8.303631582  2.068396975  0.066161261    -0.120588250  0.000000000 -0.019957275
     1.383740894  0.000000000 -8.361005853    -0.000954224  0.000000000 -0.119760758

 POSITION                                       TOTAL-FORCE (eV/Angst)
 -----------------------------------------------------------------------------------
     -4.71817      0.24464     -4.56115         0.000363     -0.001153     -0.001535
     -2.20172     -1.82376     -3.73370        -0.000363     -0.001153      0.001535
      0.69187     -2.01069     -4.18050        -0.000000     -0.001911     -0.000000
      0.08776     -2.14263     -8.12239         0.000840      0.000279     -0.000606
     -7.00765     -0.07423     -0.17245        -0.000840      0.000279      0.000606
     -2.43970     -0.06160     -5.70247        -0.001674     -0.001204      0.000405
     -5.09583     -2.08986     -6.59919        -0.000578      0.000402      0.000084
      0.53276     -0.07879     -6.19104         0.001783      0.000497      0.000130
     -4.48019     -2.12999     -2.59238         0.001674     -0.001204     -0.000405
     -4.41504     -0.10779     -0.88608        -0.000594     -0.001045     -0.000103
     -7.45265     -2.14719     -2.10380        -0.001783      0.000497     -0.000130
     -2.50485     -2.17619     -7.40877         0.000594     -0.001045      0.000103
     -1.82406     -0.02146     -1.69565         0.000578      0.000402     -0.000084
     -3.60312     -0.27129     -2.79638        -0.006118     -0.002617      0.000905
     -3.31677     -2.33969     -5.49846         0.006118     -0.002617     -0.000905
     -6.10005      1.16448     -3.41919         0.003468      0.006654     -0.001579
     -0.81984     -0.90391     -4.87565        -0.003468      0.006654      0.001579
     -0.45279     -2.17029     -1.96735         0.001749      0.001207     -0.000458
     -1.23665     -0.05440     -7.78787        -0.001092     -0.002065      0.001046
     -5.68324     -2.12280     -0.50698         0.001092     -0.002065     -0.001046
     -6.46710     -0.10189     -6.32749        -0.001749      0.001207      0.000458
 -----------------------------------------------------------------------------------
    total drift:                               -0.000063      0.006327     -0.000019
```

The levels, in eV, are:

```
on the mesh  k = 0.0000 0.0000 0.5000  highest filled 5.5387  lowest empty 8.2290
on the mesh  k = 0.0000 0.5000 0.0000  highest filled 5.4589  lowest empty 7.9218
```

The gap is 7.9218 − 5.5387 = 2.3831 eV.

Step 3:

```
point 1
DAV:  12    -0.507331509229E+03    0.82163E-06   -0.53513E-06  3144   0.204E-02
   1 F= -.50733151E+03 E0= -.50733151E+03  d E =-.609722E-24
  in kB      -2.93498  -118.73156    -3.56581    -0.00000    -0.00000     0.28802
  largest force 28.2 meV/Å
point 2
DAV:   9    -0.507331753919E+03    0.11428E-06   -0.95604E-07  2160   0.138E-02
   1 F= -.50733175E+03 E0= -.50733175E+03  d E =-.434770E-87
  in kB      -4.39137  -119.00768    -4.31856    -0.00000    -0.00000    -0.12012
  largest force 3.0 meV/Å
```

The last point's cell, positions and forces are:

```
  volume of cell :      290.65
      direct lattice vectors                 reciprocal lattice vectors
    -0.000000013 -4.260897700 -0.000000002    -0.060521126 -0.234692328 -0.010299003
    -8.277048717  2.130448875  0.090911659    -0.121042250  0.000000000 -0.020598005
     1.405082333  0.000000000 -8.256834811    -0.001332732  0.000000000 -0.121338578

 POSITION                                       TOTAL-FORCE (eV/Angst)
 -----------------------------------------------------------------------------------
     -4.69232      0.27006     -4.48490         0.000252     -0.000562     -0.001439
     -2.17964     -1.86039     -3.68102        -0.000252     -0.000562      0.001439
      0.70254     -2.06337     -4.12842        -0.000000     -0.001695     -0.000000
      0.10948     -2.21599     -8.01524         0.000450      0.000256     -0.000111
     -6.98144     -0.08555     -0.15068        -0.000450      0.000256      0.000111
     -2.39712     -0.03155     -5.61250         0.000112     -0.000275      0.000942
     -5.05556     -2.14030     -6.49452        -0.000383      0.000261     -0.000062
      0.56353     -0.08991     -6.11560         0.000253      0.000460     -0.000027
     -4.47485     -2.16199     -2.55342        -0.000112     -0.000275     -0.000942
     -4.41028     -0.11343     -0.86550        -0.000134     -0.000029      0.000193
     -7.43550     -2.22036     -2.05033        -0.000253      0.000460      0.000027
     -2.46169     -2.24388     -7.30042         0.000134     -0.000029     -0.000193
     -1.81640     -0.00985     -1.67140         0.000383      0.000261      0.000062
     -3.58738     -0.32642     -2.75882        -0.001315      0.001473     -0.001966
     -3.28459     -2.45687     -5.40710         0.001315      0.001473      0.001966
     -6.07641      1.20661     -3.35690         0.000630     -0.001367     -0.002600
     -0.79556     -0.92384     -4.80902        -0.000630     -0.001367      0.002600
     -0.44038     -2.25619     -1.93497         0.000500      0.000691      0.001876
     -1.21059     -0.04124     -7.68748         0.000003     -0.000061      0.000185
     -5.66137     -2.17169     -0.47845        -0.000003     -0.000061     -0.000185
     -6.43159     -0.12574     -6.23095        -0.000500      0.000691     -0.001876
 -----------------------------------------------------------------------------------
    total drift:                               -0.000013      0.002575      0.000049
```

The levels, in eV, are:

```
on the mesh  k = 0.0000 0.0000 0.5000  highest filled 5.3984  lowest empty 8.0312
on the mesh  k = 0.0000 0.5000 0.0000  highest filled 5.2853  lowest empty 7.7726
```

The gap is 7.7726 − 5.3984 = 2.3742 eV.

Step 4:

```
point 1
DAV:  12    -0.506664312958E+03    0.96335E-06   -0.46511E-06  2976   0.197E-02
   1 F= -.50666431E+03 E0= -.50666431E+03  d E =-.154190E-83
  in kB      -3.48706  -133.73684    -3.99321    -0.00000     0.00000     0.39696
  largest force 33.4 meV/Å
point 2
DAV:   9    -0.506664541697E+03   -0.26510E-07   -0.25676E-06  2449   0.170E-02
   1 F= -.50666454E+03 E0= -.50666454E+03  d E =-.105351E-16
  in kB      -4.35998  -133.95700    -4.26130     0.00000     0.00000    -0.11137
  largest force 8.2 meV/Å
```

The last point's cell, positions and forces are:

```
  volume of cell :      294.68
      direct lattice vectors                 reciprocal lattice vectors
    -0.000000000 -4.388724600  0.000000000    -0.060615657 -0.227856631 -0.010589392
    -8.267599615  2.194362300  0.108219808    -0.121231314 -0.000000000 -0.021178784
     1.422047936  0.000000000 -8.140067911    -0.001611735 -0.000000000 -0.123130664

 POSITION                                       TOTAL-FORCE (eV/Angst)
 -----------------------------------------------------------------------------------
     -4.68021      0.29541     -4.41095         0.000307      0.001230     -0.000808
     -2.16534     -1.89895     -3.62089        -0.000307      0.001230      0.000808
      0.71102     -2.12285     -4.07003        -0.000000     -0.001516      0.000000
      0.12604     -2.30499     -7.89512        -0.000278      0.000714      0.000450
     -6.97159     -0.11062     -0.13672         0.000278      0.000714     -0.000450
     -2.34949      0.01214     -5.49766         0.002276      0.000791      0.000724
     -5.02524     -2.17255     -6.37999        -0.000081      0.000800     -0.000181
      0.58661     -0.10043     -6.03009        -0.000324      0.001761      0.000081
     -4.49606     -2.18222     -2.53419        -0.002276      0.000791     -0.000724
     -4.40883     -0.12240     -0.85159         0.000218      0.000922      0.000430
     -7.43216     -2.29480     -2.00176         0.000324      0.001761     -0.000081
     -2.43673     -2.31676     -7.18026        -0.000218      0.000922     -0.000430
     -1.82031      0.02182     -1.65185         0.000081      0.000800      0.000181
     -3.57470     -0.38059     -2.73070        -0.001506     -0.002499     -0.004439
     -3.27085     -2.57496     -5.30114         0.001506     -0.002499      0.004439
     -6.07167      1.24782     -3.30068        -0.002047     -0.007959     -0.000073
     -0.77388     -0.94654     -4.73116         0.002047     -0.007959      0.000073
     -0.42802     -2.37178     -1.90516         0.000915      0.001306      0.002270
     -1.19608     -0.01436     -7.57492         0.000238      0.003689     -0.000238
     -5.64947     -2.20872     -0.45693        -0.000238      0.003689      0.000238
     -6.41753     -0.17742     -6.12669        -0.000915      0.001306     -0.002270
 -----------------------------------------------------------------------------------
    total drift:                               -0.000020     -0.007659     -0.000008
```

The levels, in eV, are:

```
on the mesh  k = 0.0000 0.0000 0.5000  highest filled 5.2574  lowest empty 7.8225
on the mesh  k = 0.0000 0.5000 0.0000  highest filled 5.1168  lowest empty 7.6096
```

The gap is 7.6096 − 5.2574 = 2.3522 eV.

Step 5:

```
point 1
DAV:  12    -0.505822005645E+03    0.58570E-06   -0.36094E-06  2624   0.170E-02
   1 F= -.50582201E+03 E0= -.50582201E+03  d E =-.203420E-65
  in kB     -31.10841  -177.72292   -44.28986    -0.00000    -0.00000    -4.74375
  largest force 356.0 meV/Å
point 2
DAV:  14    -0.505942357941E+03   -0.20705E-06   -0.14739E-06  2168   0.131E-02
   1 F= -.50594236E+03 E0= -.50594236E+03  d E =-.140175E-25
  in kB       3.25760  -120.02500    -1.80549    -0.00000    -0.00000    -0.27142
  largest force 245.3 meV/Å
point 3
DAV:  13    -0.505900098432E+03    0.15911E-06   -0.87711E-07  2200   0.125E-02
   1 F= -.50590010E+03 E0= -.50590010E+03  d E =-.495743E-86
  in kB       5.20878  -127.25576     8.95227    -0.00000    -0.00000     1.02767
  largest force 284.5 meV/Å
point 4
DAV:  12    -0.505957112399E+03    0.18751E-06   -0.69983E-06  3432   0.178E-02
   1 F= -.50595711E+03 E0= -.50595711E+03  d E =-.376077E-12
  in kB      -5.71910  -131.13003    -6.40933    -0.00000    -0.00000     0.17814
  largest force 42.6 meV/Å
point 5
DAV:  10    -0.505958359950E+03   -0.31579E-06   -0.27063E-06  2392   0.177E-02
   1 F= -.50595836E+03 E0= -.50595836E+03  d E =-.315880E-11
  in kB      -4.34627  -128.40253    -4.16886    -0.00000    -0.00000    -0.13843
  largest force 9.1 meV/Å
```

The last point's cell, positions and forces are:

```
  volume of cell :      299.09
      direct lattice vectors                 reciprocal lattice vectors
    -0.000000014 -4.520386300 -0.000000002    -0.060437448 -0.221220031 -0.010817892
    -8.292976140  2.260193175  0.111510714    -0.120874895  0.000000000 -0.021635783
     1.431517608 -0.000000000 -7.997609328    -0.001685359  0.000000000 -0.125339033

 POSITION                                       TOTAL-FORCE (eV/Angst)
 -----------------------------------------------------------------------------------
     -4.70086      0.32064     -4.33740        -0.000103     -0.002032     -0.002238
     -2.16060     -1.93955     -3.54870         0.000103     -0.002032      0.002238
      0.71576     -2.17943     -3.99880         0.000000      0.005810      0.000000
      0.13316     -2.42383     -7.74554        -0.000616      0.001446     -0.000772
     -6.99462     -0.16364     -0.14056         0.000616      0.001446      0.000772
     -2.31597      0.06164     -5.33690        -0.000289     -0.002611      0.008695
     -5.01198     -2.17420     -6.24416        -0.002519      0.000379      0.000102
      0.59126     -0.09392     -5.92190         0.005188      0.003191     -0.003021
     -4.54549     -2.19856     -2.54920         0.000289     -0.002611     -0.008695
     -4.41697     -0.14854     -0.84830        -0.002561     -0.006114      0.001570
     -7.45271     -2.35412     -1.96420        -0.005188      0.003191      0.003021
     -2.44449     -2.40873     -7.03780         0.002561     -0.006114     -0.001570
     -1.84948      0.08600     -1.64194         0.002519      0.000379     -0.000102
     -3.57073     -0.43142     -2.71774         0.001875      0.004026      0.000883
     -3.29073     -2.69161     -5.16836        -0.001875      0.004026     -0.000883
     -6.10032      1.29163     -3.25182         0.000605      0.001493     -0.001630
     -0.76114     -0.96856     -4.63428        -0.000605      0.001493      0.001630
     -0.41865     -2.54016     -1.88025         0.001937     -0.004214     -0.003853
     -1.20599      0.04552     -7.43461        -0.000496      0.001531      0.002867
     -5.65547     -2.21467     -0.45149         0.000496      0.001531     -0.002867
     -6.44281     -0.27996     -6.00585        -0.001937     -0.004214      0.003853
 -----------------------------------------------------------------------------------
    total drift:                                0.000037     -0.000524     -0.000017
```

The levels, in eV, are:

```
on the mesh  k = 0.0000 0.0000 0.5000  highest filled 5.1069  lowest empty 7.6082
on the mesh  k = 0.0000 0.5000 0.0000  highest filled 4.9638  lowest empty 7.4156
```

The gap is 7.4156 − 5.1069 = 2.3087 eV.

The table follows the longest of each kind of bond that the unstrained crystal has, which are the contacts within 1.2 times an atom's nearest distance and under 1 Å longer than the sum of the covalent radii, or else under 1.1 times that sum, counting only a cation's distances to anions. Together, the steps are:

| strain (%) | stress (GPa) | energy (meV/atom) | volume (Å³/atom) | space group | gap on the mesh (eV) | longest Pd–O (Å) | longest Sc–O (Å) | longest Th–O (Å) |
| --- | --- | --- | --- | --- | --- | --- | --- | --- |
| 0.00 | 0.001 | 0.00 | 13.326 | C2 | 2.348 | 2.051 | 2.281 | 2.553 |
| 3.00 | 4.810 | 6.14 | 13.487 | C2 | 2.385 | 2.056 | 2.342 | 2.529 |
| 6.09 | 8.691 | 23.29 | 13.658 | C2 | 2.383 | 2.059 | 2.450 | 2.564 |
| 9.27 | 11.461 | 49.11 | 13.841 | C2 | 2.374 | 2.061 | 2.591 | 2.647 |
| 12.55 | 12.962 | 80.89 | 14.032 | C2 | 2.352 | 2.063 | 2.753 | 2.781 |
| 15.93 | 12.413 | 114.51 | 14.242 | C2 | 2.309 | 2.062 | 2.926 | 3.000 |

In the relaxed steps the other five stresses stay within 0.013 GPa of the unstrained cell's. The first step's rise in stress over its strain is 160.3 GPa, where the elastic tensor, calculated separately, gives 175.3 for a very small one. The work of a step is the mean of stress times volume at its two ends, times its logarithmic strain, summed over the components. Up to step 4 that comes to 79.9 meV per atom, against a rise in energy of 80.9.

The highest stress is 12.96 GPa, at step 4, so the peak lies at a strain between 9.3 and 15.9%. If the curve bends downwards, no step rises by more than the one before it, so the peak is at most 2 × 12.962 − 11.461 = 14.46 GPa. The strength is then 12.96 to 14.46 GPa. At step 5 the bond that has stretched most in proportion, which need not be the longest, is Sc–O, from 2.26 Å at rest to 2.93.

### The pull along [1 0 0]

In Cartesian axes the pull is along (1.00, 0.00, 0.00). Each step adds a strain of 3% to the last cell.

Step 1:

```
point 1
DAV:  12    -0.508153507000E+03    0.62209E-07   -0.27112E-06  2497   0.175E-02
   1 F= -.50815351E+03 E0= -.50815351E+03  d E =-.111852E-41
  in kB     -85.00473    -3.71940    -3.10834     0.00000    -0.00000    -0.05228
  largest force 24.2 meV/Å
point 2
DAV:   9    -0.508153704125E+03    0.25408E-06   -0.17097E-06  2312   0.172E-02
   1 F= -.50815370E+03 E0= -.50815370E+03  d E =-.219197E-36
  in kB     -85.49473    -4.49743    -4.42507     0.00000    -0.00000    -0.08186
  largest force 3.8 meV/Å
```

The last point's cell, positions and forces are:

```
  volume of cell :      282.78
      direct lattice vectors                 reciprocal lattice vectors
    -0.000000000 -3.865274152 -0.000000000    -0.057822030 -0.258713861 -0.008958115
    -8.638082533  1.932637076 -0.059000530    -0.115644060  0.000000000 -0.017916229
     1.310743552 -0.000000000 -8.460469133     0.000806464  0.000000000 -0.118071813

 POSITION                                       TOTAL-FORCE (eV/Angst)
 -----------------------------------------------------------------------------------
     -4.95605      0.17196     -4.72450        -0.000686      0.000470     -0.000065
     -2.37128     -1.76067     -3.79497         0.000686      0.000470      0.000065
      0.65537     -1.88450     -4.23023        -0.000000      0.001138      0.000000
     -0.02610     -1.99545     -8.23855         0.000745     -0.000631     -0.000731
     -7.30124     -0.06281     -0.28092        -0.000745     -0.000631      0.000731
     -2.59210     -0.07693     -5.76634         0.000055     -0.000138      0.000122
     -5.41018     -1.96283     -6.77525         0.000179      0.000278      0.000344
      0.40729     -0.06356     -6.26942         0.000281     -0.000416     -0.000015
     -4.73524     -2.00957     -2.75313        -0.000055     -0.000138     -0.000122
     -4.54558     -0.08867     -0.96925        -0.000466     -0.000274      0.000326
     -7.73463     -1.99620     -2.25005        -0.000281     -0.000416      0.000015
     -2.78175     -2.02130     -7.55022         0.000466     -0.000274     -0.000326
     -1.91716     -0.03019     -1.74422        -0.000179      0.000278     -0.000344
     -3.73800     -0.17357     -2.90428        -0.001892     -0.001075      0.000418
     -3.58933     -2.10621     -5.61519         0.001892     -0.001075     -0.000418
     -6.38536      1.06183     -3.58295         0.001292      0.002480      0.002561
     -0.94197     -0.87080     -4.93652        -0.001292      0.002480     -0.002561
     -0.49000     -2.01733     -2.01522        -0.002283     -0.000357     -0.002776
     -1.41525     -0.05466     -7.90169         0.000763     -0.000906      0.000413
     -5.91208     -1.98730     -0.61778        -0.000763     -0.000906     -0.000413
     -6.83733     -0.08469     -6.50425         0.002283     -0.000357      0.002776
 -----------------------------------------------------------------------------------
    total drift:                                0.000015      0.001559     -0.000020
```

The levels, in eV, are:

```
on the mesh  k = 0.0000 0.5000 0.5000  highest filled 5.6734  lowest empty 7.8898
on the mesh  k = 0.0000 0.5000 0.0000  highest filled 5.6515  lowest empty 7.8713
```

The gap is 7.8713 − 5.6734 = 2.1979 eV.

Step 2:

```
point 1
DAV:  11    -0.507519658795E+03   -0.70395E-06   -0.96248E-06  4104   0.249E-02
   1 F= -.50751966E+03 E0= -.50751966E+03  d E =-.130639E-41
  in kB    -163.58144    -3.65862    -3.87729    -0.00000    -0.00000    -0.18537
  largest force 24.7 meV/Å
point 2
DAV:   9    -0.507519926340E+03    0.41064E-06   -0.23860E-06  2392   0.140E-02
   1 F= -.50751993E+03 E0= -.50751993E+03  d E =-.337825E-28
  in kB    -163.70309    -4.45130    -4.45940    -0.00000    -0.00000    -0.08577
  largest force 11.2 meV/Å
point 3
DAV:   8    -0.507519903572E+03    0.43404E-06   -0.78109E-06  3664   0.194E-02
   1 F= -.50751990E+03 E0= -.50751990E+03  d E =-.506951E-26
  in kB    -163.70811    -4.49946    -4.35710    -0.00000    -0.00000    -0.08753
  largest force 10.4 meV/Å
point 4
DAV:   7    -0.507519929361E+03    0.37816E-06   -0.89459E-07  2032   0.161E-02
   1 F= -.50751993E+03 E0= -.50751993E+03  d E =-.249411E-24
  in kB    -163.64039    -4.47030    -4.38687    -0.00000    -0.00000    -0.13037
  largest force 2.2 meV/Å
```

The last point's cell, positions and forces are:

```
  volume of cell :      286.16
      direct lattice vectors                 reciprocal lattice vectors
     0.000000011 -3.831125422  0.000000002    -0.056053639 -0.261019907 -0.008475791
    -8.897841795  1.915562686 -0.146721503    -0.112107280 -0.000000000 -0.016951582
     1.266190073 -0.000000000 -8.373798047     0.001964288 -0.000000000 -0.119123107

 POSITION                                       TOTAL-FORCE (eV/Angst)
 -----------------------------------------------------------------------------------
     -5.12390      0.15840     -4.74360         0.000236     -0.000413     -0.000277
     -2.50775     -1.75716     -3.77692        -0.000236     -0.000413      0.000277
      0.63310     -1.84126     -4.18690         0.000000     -0.000882      0.000000
     -0.11485     -1.97789     -8.16713        -0.000312      0.000485      0.000141
     -7.51680     -0.06233     -0.35339         0.000312      0.000485     -0.000141
     -2.69801     -0.07642     -5.71039        -0.000436      0.000032      0.000412
     -5.65627     -1.94616     -6.77109        -0.001139     -0.000090     -0.000284
      0.33733     -0.06315     -6.21885        -0.000130      0.000062      0.000136
     -4.93364     -1.99198     -2.81013         0.000436      0.000032     -0.000412
     -4.66942     -0.08881     -1.00969         0.000831     -0.000273     -0.000451
     -7.96898     -1.97872     -2.30167         0.000130      0.000062     -0.000136
     -2.96223     -2.00437     -7.51083        -0.000831     -0.000273      0.000451
     -1.97539     -0.03060     -1.74943         0.001139     -0.000090      0.000284
     -3.85365     -0.16377     -2.93004        -0.000537     -0.000215      0.000011
     -3.77800     -2.07933     -5.59048         0.000537     -0.000215     -0.000011
     -6.60082      1.04802     -3.62934        -0.000636      0.001591     -0.001353
     -1.03083     -0.86754     -4.89118         0.000636      0.001591      0.001353
     -0.50253     -2.00567     -1.99821        -0.000495     -0.000344      0.000395
     -1.54460     -0.05111     -7.84688        -0.000073     -0.000396     -0.000059
     -6.08705     -1.96667     -0.67364         0.000073     -0.000396      0.000059
     -7.12912     -0.09011     -6.52231         0.000495     -0.000344     -0.000395
 -----------------------------------------------------------------------------------
    total drift:                                0.000062      0.005487     -0.000059
```

The levels, in eV, are:

```
on the mesh  k = 0.0000 0.5000 0.5000  highest filled 5.5292  lowest empty 7.5433
on the mesh  k = 0.0000 0.5000 0.0000  highest filled 5.5148  lowest empty 7.5225
```

The gap is 7.5225 − 5.5292 = 1.9933 eV.

Step 3:

```
point 1
DAV:  11    -0.506397221631E+03   -0.49677E-06   -0.85935E-06  3656   0.264E-02
   1 F= -.50639722E+03 E0= -.50639722E+03  d E =-.750130E-13
  in kB    -261.87760   -32.81308   -34.65512     0.00000    -0.00000    10.67467
  largest force 281.6 meV/Å
point 2
DAV:  14    -0.506511161601E+03   -0.19161E-06   -0.14076E-06  2216   0.141E-02
   1 F= -.50651116E+03 E0= -.50651116E+03  d E =-.345043E-21
  in kB    -222.51963    -3.58067    -0.98436     0.00000    -0.00000     0.59975
  largest force 71.1 meV/Å
point 3
DAV:  12    -0.506521634461E+03   -0.61951E-06   -0.47983E-06  2616   0.178E-02
   1 F= -.50652163E+03 E0= -.50652163E+03  d E =-.804922E-22
  in kB    -201.25241    -1.68713    -2.87572     0.00000    -0.00000    -3.43095
  largest force 149.2 meV/Å
point 4
DAV:  10    -0.506527275253E+03   -0.15336E-06   -0.58590E-06  3024   0.197E-02
   1 F= -.50652728E+03 E0= -.50652728E+03  d E =-.122963E-13
  in kB    -204.33294    -2.90979    -4.99420     0.00000    -0.00000    -4.38472
  largest force 113.4 meV/Å
point 5
DAV:   9    -0.506531374844E+03    0.96657E-07   -0.70133E-06  3504   0.206E-02
   1 F= -.50653137E+03 E0= -.50653137E+03  d E =-.188368E-11
  in kB    -204.68873    -4.39869    -5.12549     0.00000    -0.00000    -2.84705
  largest force 47.8 meV/Å
point 6
DAV:  10    -0.506534687574E+03   -0.55323E-06   -0.37432E-06  2568   0.185E-02
   1 F= -.50653469E+03 E0= -.50653469E+03  d E =-.558652E-88
  in kB    -200.31521    -4.07127    -4.64103    -0.00000    -0.00000    -2.91699
  largest force 48.4 meV/Å
point 7
DAV:  13    -0.506550746074E+03   -0.29742E-06   -0.14302E-06  2208   0.139E-02
   1 F= -.50655075E+03 E0= -.50655075E+03  d E =-.433985E-11
  in kB    -180.13022     0.82822    -2.50613     0.00000    -0.00000    -3.55232
  largest force 218.5 meV/Å
point 8
DAV:  13    -0.506526399364E+03   -0.17596E-06   -0.97520E-07  2208   0.130E-02
   1 F= -.50652640E+03 E0= -.50652640E+03  d E =-.273088E-18
  in kB    -158.71482    12.16149     1.71906     0.00000     0.00000    -4.46784
  largest force 703.2 meV/Å
point 9
DAV:  13    -0.506567193598E+03    0.16823E-06   -0.44123E-06  2904   0.141E-02
   1 F= -.50656719E+03 E0= -.50656719E+03  d E =-.453516E-19
  in kB    -181.55537    -0.79777    -3.82626    -0.00000    -0.00000     0.31100
  largest force 135.7 meV/Å
point 10
DAV:  11    -0.506593208338E+03    0.74738E-06   -0.76570E-06  3288   0.264E-02
   1 F= -.50659321E+03 E0= -.50659321E+03  d E =-.744144E-83
  in kB    -176.26408    -2.38695    -4.49440     0.00000    -0.00000    -0.02382
  largest force 149.3 meV/Å
point 11
DAV:  12    -0.506646950372E+03    0.10819E-07   -0.10106E-05  3952   0.223E-02
   1 F= -.50664695E+03 E0= -.50664695E+03  d E =-.622896E-14
  in kB    -169.89064    -2.52814    -4.51089     0.00000    -0.00000    -0.70358
  largest force 236.5 meV/Å
point 12
DAV:  13    -0.506807767779E+03   -0.40612E-06   -0.38194E-06  2624   0.162E-02
   1 F= -.50680777E+03 E0= -.50680777E+03  d E =-.437028E-18
  in kB    -162.78925    -1.75988    -1.29889     0.00000    -0.00000    -0.76930
  largest force 487.9 meV/Å
point 13
DAV:  14    -0.507054369799E+03   -0.37908E-08   -0.12953E-06  2240   0.114E-02
   1 F= -.50705437E+03 E0= -.50705437E+03  d E =-.637875E-28
  in kB    -162.01642    -3.06471     1.78512     0.00000    -0.00000     0.32077
  largest force 580.6 meV/Å
point 14
DAV:  13    -0.507325998987E+03    0.39408E-06   -0.98806E-06  4056   0.218E-02
   1 F= -.50732600E+03 E0= -.50732600E+03  d E =-.273783E-43
  in kB    -158.36145    -1.50266     4.60899    -0.00000     0.00000     2.31690
  largest force 431.6 meV/Å
point 15
DAV:  14    -0.507475607279E+03    0.10139E-06   -0.20838E-06  2320   0.138E-02
   1 F= -.50747561E+03 E0= -.50747561E+03  d E =-.874250E-34
  in kB    -158.43925    -4.01783    -4.58761     0.00000    -0.00000     3.19320
  largest force 296.2 meV/Å
point 16
DAV:  13    -0.507373989472E+03   -0.68402E-06   -0.56181E-06  3056   0.193E-02
   1 F= -.50737399E+03 E0= -.50737399E+03  d E =-.219675E-15
  in kB    -137.94059     2.88047    28.25885     0.00000     0.00000    -9.75216
  largest force 1152.7 meV/Å
point 17
DAV:  12    -0.507523616039E+03    0.13274E-06   -0.66529E-06  3288   0.180E-02
   1 F= -.50752362E+03 E0= -.50752362E+03  d E =-.527165E-28
  in kB    -156.28073    -3.66630    -6.87532     0.00000    -0.00000    -1.33327
  largest force 162.8 meV/Å
point 18
DAV:  12    -0.507533502783E+03   -0.96268E-06   -0.39357E-06  2576   0.168E-02
   1 F= -.50753350E+03 E0= -.50753350E+03  d E =-.491752E-31
  in kB    -147.68073    -1.03008     0.63668     0.00000     0.00000    -5.01562
  largest force 205.8 meV/Å
```

The last point's cell, positions and forces are:

```
  volume of cell :      288.62
      direct lattice vectors                 reciprocal lattice vectors
    -0.000000000 -3.829337540 -0.000000000    -0.054086583 -0.261141774 -0.004693566
    -9.175231305  1.914668770 -0.797493698    -0.108173166  0.000000000 -0.009387132
     0.707525694 -0.000000000 -8.153213981     0.010580787  0.000000000 -0.121732831

 POSITION                                       TOTAL-FORCE (eV/Angst)
 -----------------------------------------------------------------------------------
     -5.97674      0.02061     -5.64634         0.120878      0.021227      0.079521
     -2.49096     -1.89406     -3.30437        -0.120878      0.021227     -0.079521
      0.35376     -1.80485     -4.07661        -0.000000     -0.032672     -0.000000
     -0.82539     -1.95023     -7.90423        -0.002958     -0.004702      0.039668
     -7.64231     -0.03556     -1.04648         0.002958     -0.004702     -0.039668
     -3.24405     -0.27481     -5.29193        -0.025927     -0.037387     -0.096391
     -6.56638     -1.92083     -7.33276         0.030807     -0.043401      0.036212
     -0.29354     -0.03187     -6.12137        -0.011227      0.006342      0.010637
     -5.22366     -2.18948     -3.65878         0.025927     -0.037387      0.096391
     -4.70864     -0.06271     -1.45838        -0.028212      0.011162     -0.044045
     -8.17416     -1.94654     -2.82933         0.011227      0.006342     -0.010637
     -3.75907     -1.97738     -7.49233         0.028212      0.011162      0.044045
     -1.90133     -0.00616     -1.61795        -0.030807     -0.043401     -0.036212
     -3.48193      0.11996     -3.17003        -0.033917      0.014764      0.160473
     -4.98578     -1.79471     -5.78068         0.033917      0.014764     -0.160473
     -7.06162      0.93256     -4.21965         0.120187      0.043202     -0.000285
     -1.40608     -0.98211     -4.73105        -0.120187      0.043202      0.000285
     -0.50139     -1.98324     -1.85913         0.077351      0.003299      0.190740
     -2.25877     -0.03136     -7.64501         0.032795      0.001830     -0.070553
     -6.20893     -1.94603     -1.30570        -0.032795      0.001830      0.070553
     -7.96631     -0.06857     -7.09158        -0.077351      0.003299     -0.190740
 -----------------------------------------------------------------------------------
    total drift:                               -0.000174      0.000154     -0.000022
```

The levels, in eV, are:

```
on the mesh  k = 0.4000 0.5000 0.0000  highest filled 5.3904  lowest empty 7.7385
on the mesh  k = 0.0000 0.5000 0.0000  highest filled 5.3282  lowest empty 7.5107
```

The gap is 7.5107 − 5.3904 = 2.1203 eV.

The table follows the longest of each kind of bond that the unstrained crystal has, which are the contacts within 1.2 times an atom's nearest distance and under 1 Å longer than the sum of the covalent radii, or else under 1.1 times that sum, counting only a cation's distances to anions. Together, the steps are:

| strain (%) | stress (GPa) | energy (meV/atom) | volume (Å³/atom) | space group | gap on the mesh (eV) | longest Pd–O (Å) | longest Sc–O (Å) | longest Th–O (Å) |
| --- | --- | --- | --- | --- | --- | --- | --- | --- |
| 0.00 | -0.005 | 0.00 | 13.326 | C2 | 2.348 | 2.051 | 2.281 | 2.553 |
| 3.00 | 8.098 | 9.97 | 13.466 | C2 | 2.198 | 2.061 | 2.276 | 2.602 |
| 6.10 | 15.917 | 40.15 | 13.627 | C2 | 1.993 | 2.069 | 2.279 | 2.692 |
| 9.41 | 14.325 | 39.51 | 13.744 | C2 | 2.120 | 2.050 | 3.517 | 2.628 |

At step 3 the atoms were still moving when the relaxation stopped, with a force of 206 meV/Å, so that row is no relaxed state. In the relaxed steps the other five stresses stay within 0.003 GPa of the unstrained cell's. The first step's rise in stress over its strain is 270.1 GPa, where the elastic tensor, calculated separately, gives 271.9 for a very small one. The work of a step is the mean of stress times volume at its two ends, times its logarithmic strain, summed over the components. Up to step 2 that comes to 40.1 meV per atom, against a rise in energy of 40.2.

The stress was at its highest in the last relaxed step, and the next step did not settle, so that stress, 15.92 GPa at a strain of 6.1%, is only a lower bound on this path's strength.

### The shear on (0 0 1) along [0 −1 0]

In Cartesian axes the plane's normal is (0.00, 0.00, 1.00), and the side that it faces slides along (0.00, -1.00, 0.00). Each step adds a strain of 4% to the last cell.

Step 1:

```
point 1
DAV:  12    -0.508242045964E+03    0.21498E-06   -0.29622E-06  2547   0.159E-02
   1 F= -.50824205E+03 E0= -.50824205E+03  d E =-.285206E-42
  in kB      -4.75164    -4.67465    -4.22250     0.44248    34.69096     0.13552
  largest force 41.5 meV/Å
point 2
DAV:   9    -0.508242446275E+03    0.48726E-06   -0.19065E-06  2248   0.176E-02
   1 F= -.50824245E+03 E0= -.50824245E+03  d E =-.235677E-31
  in kB      -4.30755    -4.47402    -4.48828    -0.03474    34.26157    -0.14114
  largest force 25.6 meV/Å
point 3
DAV:   9    -0.508242466936E+03    0.45718E-07   -0.28842E-06  2888   0.137E-02
   1 F= -.50824247E+03 E0= -.50824247E+03  d E =-.855853E-27
  in kB      -4.51318    -4.54996    -4.43992     0.00006    34.15472    -0.08565
  largest force 14.8 meV/Å
point 4
DAV:   7    -0.508242472373E+03    0.93304E-06   -0.18100E-06  2296   0.179E-02
   1 F= -.50824247E+03 E0= -.50824247E+03  d E =-.923424E-25
  in kB      -4.49040    -4.56216    -4.47164     0.00814    34.19980    -0.09236
  largest force 1.9 meV/Å
```

The last point's cell, positions and forces are:

```
  volume of cell :      279.99
      direct lattice vectors                 reciprocal lattice vectors
    -0.021817148 -3.895784780 -0.000002976    -0.058208048 -0.256361700 -0.019482399
    -8.372269891  1.900963838 -0.000042583    -0.119290140  0.000668062 -0.018486765
     1.330614696  0.349425542 -8.573472638     0.000000613  0.000000086 -0.116638753

 POSITION                                       TOTAL-FORCE (eV/Angst)
 -----------------------------------------------------------------------------------
     -4.77462      0.28589     -4.76356        -0.000335     -0.000412      0.000099
     -2.27033     -1.55699     -3.86976        -0.000148      0.000530      0.000272
      0.63896     -1.74745     -4.29961         0.000503      0.000186      0.000066
      0.02099     -1.67805     -8.34594         0.000218     -0.000036      0.000074
     -7.09412     -0.09762     -0.23850         0.000211     -0.000052      0.000029
     -2.46670      0.21055     -5.86169        -0.000019      0.000461      0.000110
     -5.22016     -1.74424     -6.82310        -0.000084     -0.000241      0.000037
      0.44600      0.21926     -6.33290         0.000231      0.000175      0.000175
     -4.54194     -2.00295     -2.70375         0.000214     -0.000264     -0.000167
     -4.42677     -0.10212     -0.93304        -0.000089     -0.000144     -0.000207
     -7.51821     -1.99720     -2.22148         0.000021      0.000152     -0.000077
     -2.65136     -1.72093     -7.61353        -0.000010     -0.000039     -0.000142
     -1.85682      0.02778     -1.74977        -0.000052      0.000083     -0.000207
     -3.64149     -0.12980     -2.88811        -0.000352     -0.000654      0.000740
     -3.44348     -1.86732     -5.66834        -0.000462      0.001747     -0.000499
     -6.16345      1.13338     -3.56681        -0.000130     -0.001436      0.000607
     -0.87250     -0.63101     -4.99780        -0.000312     -0.000192     -0.001265
     -0.49079     -1.97087     -2.04940         0.000105      0.000014      0.000685
     -1.31004      0.26843     -7.98407         0.000293      0.000164     -0.000375
     -5.75245     -2.03385     -0.56886         0.000333     -0.000342      0.000284
     -6.58400      0.16339     -6.54189        -0.000136      0.000303     -0.000238
 -----------------------------------------------------------------------------------
    total drift:                               -0.000816      0.001924      0.001266
```

The levels, in eV, are:

```
on the mesh  k = 0.4000 0.0000 0.0000  highest filled 5.8583  lowest empty 8.3502
on the mesh  k = 0.0000 0.5000 0.0000  highest filled 5.7958  lowest empty 8.1748
```

The gap is 8.1748 − 5.8583 = 2.3165 eV.

Step 2:

```
point 1
DAV:  12    -0.507908962998E+03   -0.51150E-07   -0.12795E-06  2163   0.117E-02
   1 F= -.50790896E+03 E0= -.50790896E+03  d E =-.701887E-20
  in kB      -4.96610    -4.24266    -4.70809     0.03142    58.48736     0.12895
  largest force 51.1 meV/Å
point 2
DAV:  10    -0.507909956848E+03    0.30355E-06   -0.25863E-06  2456   0.164E-02
   1 F= -.50790996E+03 E0= -.50790996E+03  d E =-.313374E-16
  in kB      -4.44507    -4.36670    -4.39713    -0.03967    56.67267    -0.08925
  largest force 7.9 meV/Å
```

The last point's cell, positions and forces are:

```
  volume of cell :      280.82
      direct lattice vectors                 reciprocal lattice vectors
    -0.064489571 -3.890605472  0.000039224    -0.055556401 -0.256108814 -0.029641471
    -8.335134722  1.806451935  0.014230850    -0.119576201  0.001981874 -0.018544781
     1.350239927  0.706015457 -8.630855461    -0.000197414  0.000002104 -0.115894082

 POSITION                                       TOTAL-FORCE (eV/Angst)
 -----------------------------------------------------------------------------------
     -4.79589      0.19436     -4.77773         0.000662     -0.005894     -0.001183
     -2.24785     -1.32914     -3.93185         0.001594      0.002229     -0.000220
      0.59648     -1.56095     -4.34315        -0.001776      0.000009      0.000125
      0.02710     -1.34107     -8.39015        -0.000285     -0.000320      0.001209
     -7.09426     -0.17179     -0.24726         0.000305      0.000049     -0.000829
     -2.43680      0.54355     -5.90139        -0.000062     -0.003957     -0.001734
     -5.20412     -1.55822     -6.88268         0.000924      0.003480     -0.004257
      0.46981      0.50765     -6.36332         0.001940      0.001871      0.001181
     -4.52441     -2.04759     -2.70151         0.003401     -0.001814      0.003148
     -4.42404     -0.15382     -0.90853         0.000179     -0.000158      0.001329
     -7.45899      1.86418     -2.22464        -0.001463     -0.000044      0.000342
     -2.64290     -1.37232     -7.66356         0.001334      0.000994     -0.002488
     -1.85165      0.06781     -1.73172        -0.000053     -0.001049      0.001598
     -3.65381     -0.13586     -2.86720         0.000415      0.000464     -0.001183
     -3.42521     -1.45094     -5.73403        -0.004032      0.005932      0.003274
     -6.13338      1.11028     -3.56536        -0.004247     -0.003311     -0.000748
     -0.85806     -0.35146     -5.02419         0.000776      0.001734      0.004336
     -0.51435     -1.91320     -2.06391         0.000709     -0.000847     -0.001030
     -1.27777      0.60252     -8.01921        -0.000576     -0.000888     -0.003211
     -5.76482     -2.09564     -0.56283        -0.000800      0.000746     -0.000100
     -6.55080      0.36232     -6.57709         0.001053      0.000772      0.000441
 -----------------------------------------------------------------------------------
    total drift:                               -0.003822     -0.002311      0.002219
```

The levels, in eV, are:

```
on the mesh  k = 0.4000 0.0000 0.0000  highest filled 5.8980  lowest empty 8.2084
on the mesh  k = 0.0000 0.5000 0.0000  highest filled 5.7775  lowest empty 8.1117
```

The gap is 8.1117 − 5.8980 = 2.2137 eV.

Step 3:

```
point 1
DAV:  12    -0.507436208780E+03   -0.68325E-07   -0.27707E-06  2493   0.138E-02
   1 F= -.50743621E+03 E0= -.50743621E+03  d E =-.150262E-12
  in kB      -4.28033    -3.85551    -4.85085     0.01465    78.87273     0.55695
  largest force 41.7 meV/Å
point 2
DAV:   8    -0.507436659273E+03    0.50826E-07   -0.68173E-06  3168   0.327E-02
   1 F= -.50743666E+03 E0= -.50743666E+03  d E =-.235843E-63
  in kB      -4.41262    -4.49078    -4.33256     0.01315    79.23600    -0.13156
  largest force 12.8 meV/Å
point 3
DAV:   7    -0.507436678894E+03    0.78285E-06   -0.10243E-06  2160   0.152E-02
   1 F= -.50743668E+03 E0= -.50743668E+03  d E =-.420336E-59
  in kB      -4.48801    -4.54302    -4.44721     0.02053    79.05937    -0.11411
  largest force 8.2 meV/Å
```

The last point's cell, positions and forces are:

```
  volume of cell :      282.59
      direct lattice vectors                 reciprocal lattice vectors
    -0.083506151 -3.888246430  0.000181301    -0.054530933 -0.256016056 -0.039628821
    -8.304158186  1.763524107  0.033889712    -0.119950467  0.002575258 -0.018565622
     1.372010023  1.057190423 -8.717763913    -0.000467433  0.000004687 -0.114781311

 POSITION                                       TOTAL-FORCE (eV/Angst)
 -----------------------------------------------------------------------------------
     -4.80372      0.23537     -4.79503         0.000260     -0.000348     -0.000342
     -2.22120     -1.09699     -4.00985         0.000708     -0.000734     -0.001088
      0.57876     -1.34874     -4.41738        -0.000761      0.000033      0.000728
      0.05365     -1.01720     -8.45713         0.000407     -0.000043      0.000035
     -7.09254     -0.19582     -0.26125         0.000545     -0.000139     -0.000501
     -2.41328      0.85136     -5.96801         0.000339      0.000167      0.000273
     -5.17535     -1.30276     -6.97388         0.000208     -0.000468      0.001092
      0.49220      0.79400     -6.42154        -0.000005      0.000489     -0.000160
     -4.48806     -2.04633     -2.68370        -0.000220     -0.000436     -0.001061
     -4.41857     -0.17030     -0.88572         0.000868     -0.000409      0.000073
     -7.43388      1.87097     -2.21851         0.000132      0.000192     -0.000420
     -2.61286     -1.04093     -7.74758         0.000089     -0.000673     -0.000696
     -1.84171      0.07834     -1.70862         0.000378      0.000105     -0.001515
     -3.65351     -0.12126     -2.85241         0.002642      0.002146      0.000506
     -3.38850     -1.09413     -5.81094        -0.002658      0.000964      0.000573
     -6.10293      1.17684     -3.57375        -0.001138     -0.002633      0.003828
     -0.83953     -0.07813     -5.07347        -0.005433     -0.001826      0.005854
     -0.51572     -1.86572     -2.07032         0.001129      0.001919     -0.003097
     -1.24780      0.92525     -8.08414         0.001238      0.000333     -0.002592
     -5.76014     -2.11969     -0.54877         0.001283      0.000204      0.000722
     -6.51718      0.61623     -6.63399        -0.000012      0.001157     -0.002213
 -----------------------------------------------------------------------------------
    total drift:                                0.002333      0.004142     -0.001518
```

The levels, in eV, are:

```
on the mesh  k = 0.4000 0.0000 0.5000  highest filled 5.8624  lowest empty 8.0898
on the mesh  k = 0.0000 0.5000 0.0000  highest filled 5.7770  lowest empty 8.0512
```

The gap is 8.0512 − 5.8624 = 2.1888 eV.

Step 4:

```
point 1
DAV:  12    -0.506824505116E+03   -0.89207E-07   -0.27264E-06  2592   0.140E-02
   1 F= -.50682451E+03 E0= -.50682451E+03  d E =-.169032E-13
  in kB      -3.89739    -3.58746    -4.83033    -0.09349    85.90360     0.50639
  largest force 48.6 meV/Å
point 2
DAV:  11    -0.506826082043E+03   -0.20722E-06   -0.16729E-06  2248   0.152E-02
   1 F= -.50682608E+03 E0= -.50682608E+03  d E =-.310736E-63
  in kB      -4.23265    -4.55881    -4.06882     0.09756    89.83145    -0.06017
  largest force 8.4 meV/Å
```

The last point's cell, positions and forces are:

```
  volume of cell :      285.67
      direct lattice vectors                 reciprocal lattice vectors
    -0.085313759 -3.880874038  0.000339727    -0.054577008 -0.256478452 -0.049265184
    -8.291024802  1.754680299  0.049967108    -0.120164663  0.002639983 -0.018422604
     1.386930291  1.403905558 -8.845314177    -0.000680905  0.000005063 -0.113160171

 POSITION                                       TOTAL-FORCE (eV/Angst)
 -----------------------------------------------------------------------------------
     -4.82547      0.39809     -4.87372        -0.002062     -0.004392      0.003017
     -2.21677     -0.80451     -4.12131        -0.002747      0.007876     -0.000902
      0.58515     -1.08854     -4.55740         0.001708      0.002000     -0.001813
      0.07825     -0.70107     -8.57719        -0.000621     -0.002457      0.003994
     -7.09483     -0.20148     -0.27881         0.001724     -0.001213      0.003525
     -2.39925      1.16692     -6.07058        -0.001327      0.002982      0.002472
     -5.15198     -0.99980     -7.10430        -0.000859      0.000835      0.002120
      0.50631      1.08465     -6.52854         0.001233     -0.000106     -0.004267
     -4.44437     -2.02698     -2.67285         0.000405     -0.001568      0.002109
     -4.41737     -0.17067     -0.86642        -0.000582      0.000745     -0.001910
     -7.43129      1.86190     -2.19770        -0.000852     -0.003711      0.000282
     -2.58594     -0.70927     -7.86463         0.001222     -0.002524     -0.000810
     -1.83843      0.03871     -1.68076         0.000695     -0.000916     -0.001295
     -3.64611     -0.09654     -2.85430        -0.000275     -0.002230     -0.001895
     -3.36056     -0.75387     -5.91257         0.001475      0.002694     -0.001540
     -6.08742      1.29191     -3.60018        -0.000748      0.001933      0.001677
     -0.82432      0.21864     -5.16100         0.000115      0.003819     -0.002434
     -0.50191     -1.86258     -2.02306         0.000797     -0.002388     -0.000068
     -1.23424      1.24297     -8.18576         0.000591     -0.001154      0.002607
     -5.74742     -2.12539     -0.53384        -0.001293      0.000575     -0.004802
     -6.49251      0.90702     -6.70807         0.001398     -0.000800     -0.000066
 -----------------------------------------------------------------------------------
    total drift:                               -0.000139      0.001614     -0.005142
```

The levels, in eV, are:

```
on the mesh  k = 0.4000 0.0000 0.5000  highest filled 5.7987  lowest empty 7.9373
on the mesh  k = 0.4000 0.0000 0.0000  highest filled 5.7758  lowest empty 7.9171
```

The gap is 7.9171 − 5.7987 = 2.1184 eV.

Step 5:

```
point 1
DAV:  12    -0.506041761395E+03    0.44573E-07   -0.23287E-06  2544   0.134E-02
   1 F= -.50604176E+03 E0= -.50604176E+03  d E =-.314747E-68
  in kB      -5.28781   -13.38189    11.65147     2.52038   129.79132    -1.29251
  largest force 426.6 meV/Å
point 2
DAV:  14    -0.506222535957E+03    0.63685E-06   -0.42571E-06  2776   0.169E-02
   1 F= -.50622254E+03 E0= -.50622254E+03  d E =-.115555E-54
  in kB      -2.61194    -2.36088     4.59536    -0.88245    93.95223     0.12717
  largest force 197.3 meV/Å
point 3
DAV:  14    -0.506309278359E+03    0.90797E-07   -0.29626E-06  2600   0.166E-02
   1 F= -.50630928E+03 E0= -.50630928E+03  d E =-.256441E-39
  in kB      -1.80888    -0.39783     2.93918    -2.12282    69.42941     3.58687
  largest force 313.7 meV/Å
point 4
DAV:  14    -0.506381195565E+03    0.11777E-06   -0.75220E-06  3304   0.245E-02
   1 F= -.50638120E+03 E0= -.50638120E+03  d E =-.250155E-21
  in kB      -8.92046    -3.96891   -14.26865    -1.40225    38.93603     4.51592
  largest force 333.6 meV/Å
point 5
DAV:  13    -0.506416894294E+03    0.27392E-06   -0.13294E-06  2232   0.153E-02
   1 F= -.50641689E+03 E0= -.50641689E+03  d E =-.254916E-12
  in kB      -2.73270    -2.20835    -2.80052    -0.80346    32.11063     5.65465
  largest force 485.5 meV/Å
point 6
DAV:  12    -0.506409384887E+03   -0.17942E-06   -0.52093E-06  2768   0.174E-02
   1 F= -.50640938E+03 E0= -.50640938E+03  d E =-.112173E-11
  in kB      -1.08153    -7.09453     8.87602     1.43375    36.50763    -5.38003
  largest force 635.7 meV/Å
point 7
DAV:  12    -0.506441059695E+03   -0.93670E-06   -0.71238E-06  3344   0.210E-02
   1 F= -.50644106E+03 E0= -.50644106E+03  d E =-.581956E-19
  in kB      -4.70086    -5.46074    -6.01991    -0.11970    33.11316     3.53462
  largest force 147.0 meV/Å
point 8
DAV:  10    -0.506455542646E+03    0.13457E-06   -0.62586E-06  2848   0.223E-02
   1 F= -.50645554E+03 E0= -.50645554E+03  d E =-.901345E-19
  in kB      -3.98250    -5.12022    -4.22243     0.01432    32.32924     1.93843
  largest force 118.4 meV/Å
point 9
DAV:  11    -0.506471151851E+03    0.24036E-06   -0.38023E-06  2528   0.174E-02
   1 F= -.50647115E+03 E0= -.50647115E+03  d E =-.536556E-18
  in kB      -4.11729    -5.10973    -3.73378    -0.22557    30.27292     1.36351
  largest force 101.5 meV/Å
point 10
DAV:  12    -0.506488731413E+03    0.81018E-08   -0.36645E-06  2632   0.166E-02
   1 F= -.50648873E+03 E0= -.50648873E+03  d E =-.326949E-17
  in kB      -4.14436    -4.80667    -3.76045    -0.35778    26.84725     0.39859
  largest force 79.4 meV/Å
point 11
DAV:  12    -0.506503563359E+03    0.27930E-06   -0.86019E-06  3592   0.224E-02
   1 F= -.50650356E+03 E0= -.50650356E+03  d E =-.135004E-16
  in kB      -4.65319    -3.88589    -3.75681    -0.57412    21.56104    -0.57761
  largest force 128.7 meV/Å
point 12
DAV:  12    -0.506507868134E+03   -0.55318E-06   -0.54774E-06  2872   0.195E-02
   1 F= -.50650787E+03 E0= -.50650787E+03  d E =-.271454E-19
  in kB      -2.55478    -1.53984    -2.62225    -0.89905    21.26126    -0.79418
  largest force 276.7 meV/Å
point 13
DAV:  10    -0.506520565320E+03    0.52940E-06   -0.53849E-06  2792   0.243E-02
   1 F= -.50652057E+03 E0= -.50652057E+03  d E =-.454288E-18
  in kB      -3.00240    -2.70307    -1.85861    -0.07041    20.25468    -2.34383
  largest force 226.0 meV/Å
point 14
DAV:  12    -0.506541679763E+03    0.59870E-07   -0.67363E-06  3304   0.214E-02
   1 F= -.50654168E+03 E0= -.50654168E+03  d E =-.300759E-18
  in kB      -5.38112     0.51296    -4.54590     1.41613    14.85078    -3.12603
  largest force 293.3 meV/Å
point 15
DAV:  12    -0.506523458225E+03   -0.59272E-06   -0.81645E-06  3568   0.209E-02
   1 F= -.50652346E+03 E0= -.50652346E+03  d E =-.292227E-12
  in kB      -6.03419    -6.99852    -7.24910    -2.10379    22.07442     0.86741
  largest force 444.4 meV/Å
point 16
DAV:  12    -0.506556433171E+03   -0.57345E-06   -0.64141E-06  3360   0.188E-02
   1 F= -.50655643E+03 E0= -.50655643E+03  d E =-.260142E-15
  in kB      -4.67469    -4.04469    -3.99951     0.68259    17.17176    -1.62032
  largest force 96.8 meV/Å
point 17
DAV:  11    -0.506562555294E+03    0.32939E-06   -0.12670E-06  2216   0.164E-02
   1 F= -.50656256E+03 E0= -.50656256E+03  d E =-.658660E-14
  in kB      -4.29483    -4.54194    -4.03180    -0.03971    18.19116    -0.78564
  largest force 87.6 meV/Å
point 18
DAV:  10    -0.506564365553E+03   -0.37573E-07   -0.10429E-05  3976   0.217E-02
   1 F= -.50656437E+03 E0= -.50656437E+03  d E =-.515095E-13
  in kB      -4.43809    -5.20624    -4.69460    -0.04172    17.08217     0.12128
  largest force 88.4 meV/Å
```

The last point's cell, positions and forces are:

```
  volume of cell :      298.63
      direct lattice vectors                 reciprocal lattice vectors
     0.018140386 -3.861630050 -0.001863786    -0.059733204 -0.259211840 -0.055453964
    -8.384357532  1.967062727 -0.163404166    -0.119115625 -0.000552531 -0.014558234
     1.117778633  1.712886861 -9.210686137     0.002125284  0.000062254 -0.108300050

 POSITION                                       TOTAL-FORCE (eV/Angst)
 -----------------------------------------------------------------------------------
     -5.09008      1.73873     -5.59770        -0.029500      0.040159      0.019250
     -2.58314     -0.28504     -4.53040         0.008694     -0.007673      0.016603
      0.51590     -0.46604     -4.85626        -0.012134     -0.017421     -0.013371
     -0.15233     -0.43770     -9.01616        -0.001883      0.007497      0.011672
     -7.09369     -0.16234     -0.41329         0.019276     -0.017267      0.037810
     -2.62040      1.46007     -6.49899        -0.013550     -0.046779     -0.003047
     -5.40357     -0.37294     -7.60039        -0.010739      0.023670     -0.027083
      0.23314     -2.39488     -6.89102         0.011671      0.007852      0.001982
     -4.43312     -2.10181     -2.82947         0.010310      0.002406     -0.000333
     -4.40119     -0.19045     -0.91555         0.001072     -0.001777      0.003947
     -7.43731      1.78975     -2.31145        -0.009137      0.017478      0.007402
     -2.81312     -0.46596     -8.26733        -0.018391     -0.003202      0.023389
     -1.79499     -0.19133     -1.80555        -0.003699     -0.005189      0.004569
     -3.59834     -0.18014     -2.86596        -0.005211      0.005409     -0.021162
     -3.64691     -0.60282     -6.28904        -0.018511      0.020880     -0.003178
     -6.20929      1.79075     -3.95245         0.068249     -0.031365     -0.046612
     -1.07666      0.64067     -5.50628        -0.015160      0.009126      0.000034
     -0.34071     -2.11294     -1.89012        -0.018657     -0.006048     -0.022877
     -1.51146      1.49277     -8.55595        -0.000587     -0.000584     -0.008762
     -5.68439     -2.11077     -0.61077         0.010328     -0.001345     -0.016327
     -6.78062      1.51562     -7.16108         0.027560      0.004174      0.036096
 -----------------------------------------------------------------------------------
    total drift:                               -0.002598     -0.000855      0.006951
```

The levels, in eV, are:

```
on the mesh  k = 0.4000 0.0000 0.5000  highest filled 5.6280  lowest empty 7.5974
on the mesh  k = 0.0000 0.5000 0.5000  highest filled 5.5354  lowest empty 7.3957
```

The gap is 7.3957 − 5.6280 = 1.7677 eV.

The table follows the longest of each kind of bond that the unstrained crystal has, which are the contacts within 1.2 times an atom's nearest distance and under 1 Å longer than the sum of the covalent radii, or else under 1.1 times that sum, counting only a cation's distances to anions. Together, the steps are:

| strain (%) | stress (GPa) | energy (meV/atom) | volume (Å³/atom) | space group | gap on the mesh (eV) | longest Pd–O (Å) | longest Sc–O (Å) | longest Th–O (Å) |
| --- | --- | --- | --- | --- | --- | --- | --- | --- |
| 0.00 | 0.000 | 0.00 | 13.326 | C2 | 2.348 | 2.051 | 2.281 | 2.553 |
| 4.00 | 3.420 | 5.75 | 13.333 | P1 | 2.317 | 2.060 | 2.384 | 2.579 |
| 7.99 | 5.667 | 21.58 | 13.372 | P1 | 2.214 | 2.072 | 2.831 | 2.614 |
| 12.02 | 7.906 | 44.12 | 13.457 | P1 | 2.189 | 2.086 | 3.135 | 2.695 |
| 16.06 | 8.983 | 73.19 | 13.603 | P1 | 2.118 | 2.095 | 3.306 | 2.909 |
| 20.08 | 1.708 | 85.66 | 14.220 | P1 | 1.768 | 2.087 | 3.656 | 3.917 |

At step 5 the atoms were still moving when the relaxation stopped, with a force of 88 meV/Å, so that row is no relaxed state. In the relaxed steps the other five stresses stay within 0.032 GPa of the unstrained cell's. The first step's rise in stress over its strain is 85.6 GPa, where the elastic tensor, calculated separately, gives 87.2 for a very small one. The work of a step is the mean of stress times volume at its two ends, times its logarithmic strain, summed over the components. Up to step 4 that comes to 71.6 meV per atom, against a rise in energy of 73.2.

The stress was at its highest in the last relaxed step, and the next step did not settle, so that stress, 8.98 GPa at a strain of 16.1%, is only a lower bound on this path's strength. By the last relaxed step a new bond has formed, Sc–O, from 2.85 Å at rest to 2.13, so the structure is rearranging and not only stretching. A contact that was no bond at rest counts as a new one once it comes from beyond 1.25 to within 1.15 times its atom's nearest distance at rest, or from beyond 1.5 to within 1.2, if it is then under 1 Å longer than the sum of the covalent radii.

### All the loads

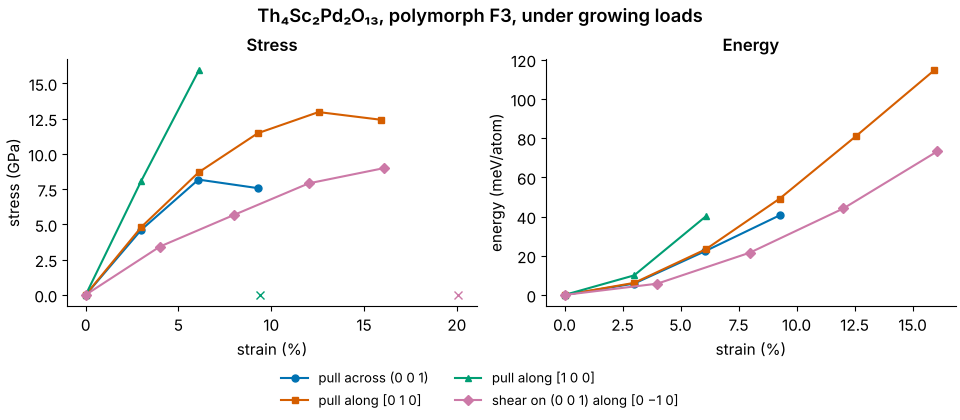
The stress (left) and the energy (right) of polymorph F3 along each load, with the other strains and the atoms relaxed at every step. A curve's peak, which lies near its highest point, is its ideal strength. A curve that ends without a peak gives only a lower bound on its strength. A cross at zero stress marks the strain of a further step, which isn't drawn since its atoms didn't settle.

In the pull along [1 0 0], the atoms were still moving when the last step stopped, with a force of 206 meV/Å. By then one Sc–O contact had come from 2.85 Å at rest to a bond's 2.07, so the structure may have been changing into another. In the shear on (0 0 1) along [0 −1 0], the atoms were still moving when the last step stopped, with a force of 88 meV/Å. By then the volume had changed by +4.5% in that step, so the structure may have been changing into another. These strengths are for a perfect crystal at 0 K, with its symmetry kept, and along these loads alone. The weakest direction may be another, and vibrations and flaws would lower them all. Their ranges come from the steps' size alone, and leave out the k-mesh and the functional's error.

## Vibrations at the zone centre, in DFT: polymorph F3 of Th4Sc2Pd2O13

The state of this polymorph that was run is F3-1.

### The relaxed cell

Frequencies are curvatures of the energy at its minimum, and a low one moves a lot with a small error in the structure. So the cell and the atoms were relaxed again with the settings that give the forces: r²SCAN+rVV10 in our DFT code, with projector-augmented waves up to 500 eV and a mesh of 6×3×3 k-points through Γ. All the runs here are without spin polarisation or spin–orbit coupling. Our DFT code's steps follow, between which the energy can also shift slightly as the basis follows the cell. The aim was forces under 0.004 eV/Å and stresses under 0.01 GPa.

| Step | Energy above the lowest (meV/atom) | Largest force component (eV/Å) | Pressure (GPa) |
| --- | --- | --- | --- |
| 1 | 0.035 | 0.0259 | -0.349 |
| 2 | 0.014 | 0.0316 | -0.025 |
| 3 | 0.002 | 0.0232 | 0.034 |
| 4 | 0.000 | 0.0045 | 0.003 |
| 5 | 0.000 | 0.0013 | -0.001 |

The volume went from 13.326 to 13.300 Å³ per atom. The total energy at rest is -3744.5967 eV per atom, which compares only with runs of the same build and settings. The space group is C2 and the point group 2. The gap on this mesh is 2.40 eV. The primitive cell that it returned, averaged over that symmetry, has these vectors, as rows in Å. They fix the Cartesian axes x, y and z of every tensor below:

```
 0.0000  -3.8960   0.0000
-8.3834   1.9480  -0.0010
 1.3278   0.0000  -8.5512
```

The conventional cell, to whose axes a, b and c the modes' labels refer, is:

```
16.7668   0.0000   0.0019
 0.0000   3.8960   0.0000
-1.3278   0.0000   8.5512
```

| Atom | Fractional coordinates in the primitive cell |
| --- | --- |
| O1 | 0.28080 0.65826 0.55265 |
| O2 | 0.62254 0.34174 0.44735 |
| O3 | 0.49467 0.00000 0.50000 |
| O4 | 0.59161 0.15026 0.97287 |
| O5 | 0.44135 0.84974 0.02713 |
| O6 | 0.22222 0.40603 0.68356 |
| O7 | 0.88149 0.74699 0.79566 |
| O8 | 0.04828 0.06365 0.73974 |
| O9 | 0.81619 0.59397 0.31644 |
| O10 | 0.29531 0.54476 0.11048 |
| O11 | 0.98463 0.93635 0.26026 |
| O12 | 0.75055 0.45524 0.88952 |
| O13 | 0.13450 0.25301 0.20434 |
| Sc1 | 0.28949 0.48648 0.33861 |
| Sc2 | 0.80301 0.51352 0.66139 |
| Pd1 | 0.12631 0.80307 0.41667 |
| Pd2 | 0.32324 0.19693 0.58333 |
| Th1 | 0.56781 0.09420 0.23780 |
| Th2 | 0.16733 0.30449 0.93240 |
| Th3 | 0.86283 0.69551 0.06760 |
| Th4 | 0.47361 0.90580 0.76220 |

### Displaced cells and force constants

Each atom that symmetry doesn't relate to an earlier one was moved by 0.015 Å, in as many directions as its site's symmetry needs, and in both senses unless symmetry turns one into the other. That takes 63 cells, where there would be 126 without symmetry. Our DFT code returned these energies in eV (at zero smearing) and forces along x, y and z in eV/Å, with the shifts in Å:

```
at rest; energy -78636.530344
O1 0.00001 0.00030 -0.00018
O2 0.00000 0.00030 0.00019
O3 0.00001 -0.00071 0.00000
O4 0.00012 0.00002 0.00017
O5 -0.00012 0.00002 -0.00016
O6 -0.00040 0.00039 -0.00045
O7 0.00023 0.00012 -0.00041
O8 0.00006 0.00033 -0.00041
O9 0.00040 0.00040 0.00044
O10 0.00006 0.00003 0.00039
O11 -0.00005 0.00033 0.00042
O12 -0.00006 0.00003 -0.00039
O13 -0.00023 0.00011 0.00042
Sc1 -0.00057 -0.00086 -0.00115
Sc2 0.00057 -0.00085 0.00114
Pd1 0.00001 0.00017 -0.00013
Pd2 -0.00002 0.00018 0.00013
Th1 0.00040 0.00013 -0.00133
Th2 -0.00024 -0.00029 0.00102
Th3 0.00024 -0.00029 -0.00102
Th4 -0.00040 0.00013 0.00133

O1 moved by 0.00000 -0.01500 0.00000; energy -78636.529536
O1 -0.03660 0.10716 0.02526
O2 0.00070 -0.00441 -0.00089
O3 -0.00105 0.00460 0.00628
O4 -0.00147 0.00005 -0.00149
O5 0.00035 -0.00064 -0.00202
O6 0.00885 0.00056 -0.00438
O7 0.00541 -0.02051 0.00869
O8 -0.00121 0.00068 0.00076
O9 0.00549 -0.01727 -0.00282
O10 -0.00106 -0.00092 0.00358
O11 0.00587 0.00725 -0.00481
O12 -0.00198 0.00058 0.00558
O13 0.00505 0.00030 0.00217
Sc1 -0.00479 -0.01037 -0.00449
Sc2 -0.01209 0.00305 0.00549
Pd1 0.02240 -0.06209 -0.03888
Pd2 0.00072 0.00018 -0.00027
Th1 -0.00313 0.00023 -0.00052
Th2 0.00145 -0.00030 -0.00018
Th3 0.00290 -0.00118 -0.00319
Th4 0.00417 -0.00696 0.00613

O1 moved by 0.00000 0.01500 0.00000; energy -78636.529536
O1 0.03703 -0.10835 -0.02652
O2 -0.00057 0.00501 0.00141
O3 0.00102 -0.00599 -0.00635
O4 0.00177 -0.00001 0.00185
O5 -0.00063 0.00067 0.00167
O6 -0.00958 0.00019 0.00358
O7 -0.00519 0.02071 -0.01019
O8 0.00134 -0.00002 -0.00157
O9 -0.00481 0.01797 0.00439
O10 0.00120 0.00097 -0.00289
O11 -0.00606 -0.00678 0.00568
O12 0.00192 -0.00053 -0.00658
O13 -0.00556 -0.00009 -0.00137
Sc1 0.00368 0.00868 0.00208
Sc2 0.01405 -0.00340 -0.00373
Pd1 -0.02352 0.06330 0.04005
Pd2 -0.00078 0.00019 0.00051
Th1 0.00387 0.00004 -0.00213
Th2 -0.00202 -0.00028 0.00226
Th3 -0.00238 0.00059 0.00136
Th4 -0.00479 0.00712 -0.00350

O1 moved by -0.01461 0.00340 0.00000; energy -78636.528953
O1 0.17704 -0.06175 -0.05093
O2 -0.01321 0.00073 -0.00439
O3 -0.00941 0.00071 0.00191
O4 -0.00897 -0.00007 -0.00542
O5 0.00420 0.00072 -0.00414
O6 -0.04473 0.00713 0.02167
O7 0.01564 0.00772 -0.00697
O8 -0.01046 -0.00123 0.00037
O9 0.01738 0.00114 -0.01137
O10 0.00683 -0.00074 -0.00679
O11 -0.00730 0.00642 0.01276
O12 0.00002 0.00049 0.00725
O13 -0.01279 -0.00145 -0.00477
Sc1 -0.01602 0.00250 0.00500
Sc2 -0.00792 -0.00992 -0.01579
Pd1 -0.10288 0.04990 0.06598
Pd2 0.00970 -0.00280 0.00069
Th1 0.01865 -0.00032 0.00181
Th2 0.01117 -0.00034 -0.00234
Th3 -0.01720 -0.00049 -0.00420
Th4 -0.00973 0.00166 -0.00034

O1 moved by 0.01461 -0.00340 0.00000; energy -78636.528975
O1 -0.17285 0.05881 0.04577
O2 0.01330 -0.00016 0.00473
O3 0.00921 -0.00212 -0.00187
O4 0.00915 0.00011 0.00575
O5 -0.00435 -0.00067 0.00385
O6 0.04467 -0.00642 -0.02310
O7 -0.01486 -0.00749 0.00648
O8 0.01055 0.00188 -0.00119
O9 -0.01633 -0.00046 0.01182
O10 -0.00678 0.00081 0.00766
O11 0.00694 -0.00547 -0.01141
O12 -0.00019 -0.00043 -0.00791
O13 0.01226 0.00166 0.00561
Sc1 0.01583 -0.00444 -0.00586
Sc2 0.00986 0.00878 0.01776
Pd1 0.09748 -0.04624 -0.06121
Pd2 -0.00973 0.00314 -0.00046
Th1 -0.01773 0.00056 -0.00448
Th2 -0.01152 -0.00024 0.00426
Th3 0.01754 -0.00010 0.00195
Th4 0.00755 -0.00151 0.00185

O1 moved by 0.00230 0.00000 -0.01482; energy -78636.528852
O1 -0.06801 0.02968 0.19020
O2 -0.00290 0.00152 0.01046
O3 0.00294 0.00558 0.01163
O4 -0.00463 0.00009 -0.01118
O5 0.00133 0.00019 -0.01452
O6 0.03432 -0.00418 -0.00709
O7 -0.00652 0.01200 -0.03111
O8 -0.01013 -0.00112 0.00343
O9 0.00930 -0.00211 -0.01928
O10 0.00237 0.00017 -0.01343
O11 0.01422 -0.01085 -0.00619
O12 0.00213 -0.00005 -0.00843
O13 -0.00972 -0.00172 -0.00906
Sc1 0.00057 0.00340 -0.02402
Sc2 -0.01600 0.00601 -0.01971
Pd1 0.04134 -0.04375 -0.08423
Pd2 -0.00136 0.00501 -0.00389
Th1 -0.00408 0.00124 0.00389
Th2 0.00014 0.00003 0.01474
Th3 -0.00543 -0.00023 0.02765
Th4 0.02011 -0.00091 -0.00987

O1 moved by -0.00230 0.00000 0.01482; energy -78636.528824
O1 0.07067 -0.03283 -0.19472
O2 0.00275 -0.00096 -0.01017
O3 -0.00285 -0.00707 -0.01168
O4 0.00484 -0.00004 0.01148
O5 -0.00158 -0.00016 0.01412
O6 -0.03476 0.00494 0.00636
O7 0.00686 -0.01144 0.02994
O8 0.01015 0.00175 -0.00420
O9 -0.00858 0.00315 0.02044
O10 -0.00224 -0.00010 0.01424
O11 -0.01467 0.01175 0.00713
O12 -0.00225 0.00012 0.00775
O13 0.00951 0.00200 0.01002
Sc1 -0.00014 -0.00566 0.02413
Sc2 0.01773 -0.00717 0.02128
Pd1 -0.04538 0.04721 0.08685
Pd2 0.00138 -0.00461 0.00408
Th1 0.00482 -0.00100 -0.00642
Th2 -0.00054 -0.00061 -0.01283
Th3 0.00586 -0.00035 -0.02957
Th4 -0.02156 0.00106 0.01173

O3 moved by -0.01461 0.00340 0.00000; energy -78636.528432
O1 -0.01003 -0.00186 -0.00035
O2 -0.00903 0.00009 0.00315
O3 0.25217 -0.04567 0.07149
O4 0.00244 -0.00023 0.00908
O5 0.00114 0.00049 0.00914
O6 -0.01506 0.01323 -0.01149
O7 -0.00635 0.00077 -0.00032
O8 0.01724 0.00066 0.00045
O9 -0.01120 -0.01585 -0.00789
O10 -0.00294 -0.00114 -0.00517
O11 0.01678 0.00604 -0.00101
O12 -0.00264 0.00116 -0.00649
O13 -0.00529 -0.00082 0.00102
Sc1 0.01423 0.00123 -0.00329
Sc2 0.01534 -0.00371 -0.00083
Pd1 -0.09816 -0.03201 -0.02884
Pd2 -0.12800 0.07611 -0.04848
Th1 -0.01578 0.00269 0.00106
Th2 -0.00294 -0.00055 0.01031
Th3 0.00063 0.00011 0.00788
Th4 -0.01255 -0.00075 0.00055

O3 moved by 0.01461 -0.00340 0.00000; energy -78636.528468
O1 0.01028 0.00256 0.00000
O2 0.00885 0.00048 -0.00268
O3 -0.24783 0.03477 -0.06908
O4 -0.00219 0.00027 -0.00875
O5 -0.00138 -0.00046 -0.00949
O6 0.01369 -0.01193 0.01014
O7 0.00678 -0.00051 -0.00052
O8 -0.01680 0.00001 -0.00098
O9 0.01240 0.01714 0.00916
O10 0.00304 0.00123 0.00596
O11 -0.01727 -0.00537 0.00172
O12 0.00254 -0.00108 0.00566
O13 0.00487 0.00105 -0.00018
Sc1 -0.01538 -0.00300 0.00095
Sc2 -0.01422 0.00191 0.00311
Pd1 0.10215 0.03510 0.03017
Pd2 0.11976 -0.07000 0.04452
Th1 0.01616 -0.00246 -0.00270
Th2 0.00227 -0.00004 -0.00825
Th3 -0.00001 -0.00069 -0.00989
Th4 0.01229 0.00102 0.00114

O3 moved by 0.00230 0.00000 -0.01482; energy -78636.529286
O1 0.00493 0.00672 0.01189
O2 0.00481 -0.00607 0.01203
O3 0.03182 -0.00054 0.14778
O4 0.00022 -0.00010 -0.02256
O5 0.00017 0.00014 -0.02310
O6 -0.00741 0.00621 0.00605
O7 0.01065 -0.00182 -0.00225
O8 -0.01876 -0.00024 -0.01168
O9 -0.00671 -0.00542 0.00671
O10 0.00148 -0.00005 -0.00177
O11 -0.01837 0.00101 -0.01068
O12 0.00134 0.00011 -0.00243
O13 0.00987 0.00198 -0.00148
Sc1 -0.00359 0.00036 -0.00514
Sc2 -0.00264 -0.00201 -0.00305
Pd1 -0.01156 -0.02759 -0.04646
Pd2 -0.01201 0.02761 -0.04581
Th1 0.00712 -0.00038 -0.01424
Th2 0.00034 -0.00008 0.01119
Th3 0.00049 -0.00049 0.00944
Th4 0.00780 0.00066 -0.01444

O4 moved by 0.00000 -0.01500 0.00000; energy -78636.529425
O1 -0.00015 0.00032 -0.00018
O2 -0.00053 -0.00037 -0.00004
O3 -0.00038 -0.00124 -0.00012
O4 0.00402 0.12262 0.00282
O5 -0.00057 0.00982 -0.00002
O6 -0.00043 0.00117 -0.00049
O7 0.00008 0.00061 -0.00038
O8 -0.00172 -0.02457 -0.00175
O9 0.00024 0.00043 0.00047
O10 -0.00036 0.00066 0.00014
O11 -0.00038 0.00069 0.00047
O12 0.00024 -0.01162 -0.00086
O13 -0.00084 -0.02437 -0.00169
Sc1 -0.00021 -0.00119 -0.00117
Sc2 0.00071 -0.00093 0.00141
Pd1 0.00025 0.00013 -0.00012
Pd2 0.00118 -0.00125 0.00071
Th1 0.00050 -0.01512 -0.00151
Th2 -0.00275 -0.04141 0.00197
Th3 0.00053 -0.00026 -0.00107
Th4 0.00057 -0.01413 0.00141

O4 moved by 0.00000 0.01500 0.00000; energy -78636.529426
O1 0.00002 0.00026 -0.00028
O2 0.00059 0.00093 0.00049
O3 0.00036 -0.00022 0.00024
O4 0.00007 -0.12248 -0.00349
O5 -0.00027 -0.00979 -0.00021
O6 -0.00050 -0.00039 -0.00004
O7 0.00026 -0.00034 -0.00046
O8 0.00226 0.02519 0.00187
O9 0.00052 0.00035 0.00039
O10 0.00009 -0.00060 0.00031
O11 0.00016 -0.00001 0.00039
O12 -0.00047 0.01169 0.00006
O13 0.00036 0.02464 0.00147
Sc1 -0.00087 -0.00051 -0.00104
Sc2 0.00059 -0.00079 0.00083
Pd1 -0.00019 0.00022 -0.00016
Pd2 -0.00123 0.00168 -0.00045
Th1 0.00020 0.01537 -0.00165
Th2 -0.00107 0.04071 0.00094
Th3 0.00034 -0.00031 -0.00097
Th4 -0.00120 0.01439 0.00175

O4 moved by -0.01461 0.00340 0.00000; energy -78636.529160
O1 -0.00937 -0.00129 -0.00628
O2 0.00454 -0.00003 0.00240
O3 0.00184 -0.00289 0.00057
O4 0.15587 -0.02661 -0.02257
O5 -0.05283 -0.00199 0.01220
O6 -0.00286 -0.00150 0.01303
O7 -0.01350 0.00143 -0.00075
O8 0.02385 0.00641 -0.00186
O9 -0.00224 -0.00064 -0.00149
O10 -0.01786 -0.00043 -0.01124
O11 -0.00348 0.00093 0.00286
O12 -0.05135 0.00236 0.01344
O13 0.01600 0.00621 -0.01636
Sc1 0.00306 -0.00042 0.00581
Sc2 0.01154 -0.00003 -0.01021
Pd1 0.00208 0.00047 -0.00060
Pd2 -0.00716 0.00199 0.00152
Th1 -0.03001 0.00390 -0.00235
Th2 -0.05325 0.00916 0.00254
Th3 0.03602 -0.00014 0.00343
Th4 -0.01091 0.00307 0.01589

O4 moved by 0.01461 -0.00340 0.00000; energy -78636.529166
O1 0.00944 0.00189 0.00600
O2 -0.00449 0.00063 -0.00195
O3 -0.00191 0.00145 -0.00044
O4 -0.15544 0.02503 0.02167
O5 0.05391 0.00216 -0.01292
O6 0.00208 0.00226 -0.01388
O7 0.01396 -0.00119 -0.00004
O8 -0.02394 -0.00585 0.00079
O9 0.00307 0.00145 0.00232
O10 0.01807 0.00050 0.01193
O11 0.00322 -0.00026 -0.00207
O12 0.05035 -0.00230 -0.01387
O13 -0.01621 -0.00585 0.01738
Sc1 -0.00436 -0.00132 -0.00813
Sc2 -0.01048 -0.00166 0.01233
Pd1 -0.00201 -0.00014 0.00032
Pd2 0.00706 -0.00163 -0.00129
Th1 0.03116 -0.00360 -0.00112
Th2 0.05060 -0.00831 0.00031
Th3 -0.03551 -0.00044 -0.00527
Th4 0.01143 -0.00283 -0.01211

O4 moved by 0.00230 0.00000 -0.01482; energy -78636.529307
O1 -0.00452 -0.00110 -0.01151
O2 -0.00526 0.00221 -0.01526
O3 0.00905 0.00056 -0.02162
O4 -0.04727 0.00288 0.13317
O5 0.02095 -0.00010 0.01819
O6 0.00012 0.00129 -0.00567
O7 -0.00689 0.00151 0.00388
O8 -0.00189 0.00346 -0.02585
O9 -0.00155 -0.00097 0.00021
O10 0.00372 0.00019 0.00959
O11 0.01970 -0.00237 -0.00151
O12 0.02246 -0.00001 0.00276
O13 -0.02347 -0.00369 -0.01491
Sc1 0.01245 -0.00017 0.00797
Sc2 0.00126 -0.00098 0.01101
Pd1 -0.00388 0.00300 0.00168
Pd2 -0.00457 -0.00508 0.00090
Th1 -0.00804 -0.00164 -0.01783
Th2 0.00720 0.00006 -0.05502
Th3 -0.01266 -0.00012 -0.01449
Th4 0.02309 0.00108 -0.00571

O4 moved by -0.00230 0.00000 0.01482; energy -78636.529332
O1 0.00461 0.00170 0.01110
O2 0.00508 -0.00158 0.01544
O3 -0.00889 -0.00192 0.02133
O4 0.04537 -0.00275 -0.12899
O5 -0.02138 0.00014 -0.01819
O6 -0.00090 -0.00046 0.00448
O7 0.00744 -0.00128 -0.00478
O8 0.00211 -0.00277 0.02511
O9 0.00236 0.00178 0.00075
O10 -0.00348 -0.00011 -0.00853
O11 -0.01942 0.00300 0.00242
O12 -0.02222 0.00006 -0.00382
O13 0.02247 0.00381 0.01582
Sc1 -0.01345 -0.00156 -0.01031
Sc2 -0.00019 -0.00074 -0.00847
Pd1 0.00380 -0.00264 -0.00192
Pd2 0.00459 0.00537 -0.00061
Th1 0.01036 0.00188 0.01062
Th2 -0.00815 -0.00065 0.05678
Th3 0.01290 -0.00047 0.01219
Th4 -0.02300 -0.00081 0.00956

O6 moved by 0.00000 -0.01500 0.00000; energy -78636.528994
O1 0.00696 0.00032 -0.00361
O2 0.00350 -0.01728 0.00376
O3 0.01497 0.00803 0.00822
O4 -0.00168 0.00081 0.00079
O5 0.00092 0.00006 0.00137
O6 -0.08959 0.17939 -0.02995
O7 0.00763 0.00011 0.00303
O8 -0.00073 0.00311 -0.00579
O9 0.00375 0.00364 0.00270
O10 0.00070 -0.00101 0.00293
O11 0.00047 -0.00030 0.00224
O12 -0.00024 -0.04837 0.00712
O13 -0.00153 -0.00047 0.00150
Sc1 -0.00266 -0.00235 -0.00034
Sc2 0.01665 -0.05283 -0.00975
Pd1 -0.00152 -0.00430 0.00071
Pd2 0.04016 -0.05735 0.02684
Th1 0.00406 0.00024 -0.00625
Th2 0.00742 -0.01102 -0.00397
Th3 -0.00217 -0.00096 -0.00820
Th4 -0.00708 0.00050 0.00665

O6 moved by 0.00000 0.01500 0.00000; energy -78636.528996
O1 -0.00703 -0.00004 0.00344
O2 -0.00304 0.01797 -0.00258
O3 -0.01487 -0.00926 -0.00819
O4 0.00181 -0.00076 -0.00044
O5 -0.00121 -0.00002 -0.00174
O6 0.09142 -0.18051 0.02794
O7 -0.00767 0.00018 -0.00420
O8 0.00069 -0.00245 0.00488
O9 -0.00293 -0.00287 -0.00182
O10 -0.00044 0.00108 -0.00213
O11 -0.00066 0.00099 -0.00143
O12 0.00021 0.04863 -0.00972
O13 0.00104 0.00070 -0.00044
Sc1 0.00138 0.00060 -0.00194
Sc2 -0.01943 0.05323 0.01290
Pd1 0.00164 0.00459 -0.00097
Pd2 -0.03901 0.05734 -0.02535
Th1 -0.00319 0.00002 0.00364
Th2 -0.00814 0.01048 0.00582
Th3 0.00269 0.00036 0.00639
Th4 0.00672 -0.00025 -0.00406

O6 moved by -0.01461 0.00340 0.00000; energy -78636.528490
O1 -0.04450 0.00930 0.02829
O2 0.01712 -0.00065 0.01089
O3 -0.01625 0.00271 -0.01070
O4 -0.00198 -0.00011 0.00017
O5 -0.00304 0.00014 -0.00286
O6 0.22338 -0.12740 0.02630
O7 -0.01501 -0.00019 -0.00728
O8 -0.00882 -0.00082 0.00258
O9 -0.00174 -0.00356 -0.00175
O10 0.00446 0.00021 0.00018
O11 -0.00611 0.00417 0.00109
O12 0.02212 0.01438 -0.01831
O13 -0.00009 -0.00002 0.00661
Sc1 -0.00291 0.00074 -0.01291
Sc2 -0.04540 0.03456 0.00295
Pd1 0.00861 -0.00040 -0.00586
Pd2 -0.12513 0.06468 -0.05334
Th1 0.00006 -0.00040 0.00618
Th2 -0.03249 0.00266 0.01979
Th3 0.00278 0.00003 0.01188
Th4 0.02493 -0.00003 -0.00392

O6 moved by 0.01461 -0.00340 0.00000; energy -78636.528436
O1 0.04389 -0.00857 -0.02817
O2 -0.01743 0.00140 -0.01088
O3 0.01669 -0.00445 0.01101
O4 0.00215 0.00017 0.00020
O5 0.00281 -0.00011 0.00253
O6 -0.23180 0.13045 -0.03277
O7 0.01539 0.00046 0.00642
O8 0.00898 0.00152 -0.00348
O9 0.00269 0.00442 0.00269
O10 -0.00430 -0.00014 0.00066
O11 0.00587 -0.00343 -0.00007
O12 -0.02206 -0.01424 0.01790
O13 -0.00041 0.00025 -0.00577
Sc1 0.00157 -0.00247 0.01075
Sc2 0.04483 -0.03390 -0.00012
Pd1 -0.00874 0.00060 0.00550
Pd2 0.13441 -0.06907 0.05915
Th1 0.00098 0.00068 -0.00890
Th2 0.03260 -0.00323 -0.01927
Th3 -0.00252 -0.00062 -0.01403
Th4 -0.02558 0.00029 0.00665

O6 moved by 0.00230 0.00000 -0.01482; energy -78636.529230
O1 0.02842 -0.00505 -0.00796
O2 -0.01526 0.00442 -0.02326
O3 -0.00771 0.00339 0.00623
O4 0.01424 -0.00020 -0.00283
O5 -0.00161 -0.00005 -0.00035
O6 -0.01134 -0.01383 0.14984
O7 0.00074 -0.00003 0.00630
O8 0.00737 -0.00502 0.01456
O9 -0.00113 -0.00134 -0.00580
O10 -0.00776 -0.00045 -0.01548
O11 0.00256 -0.00149 -0.00615
O12 -0.01572 -0.00141 -0.02378
O13 0.00371 0.00049 -0.02092
Sc1 -0.00545 -0.00045 0.02647
Sc2 0.00791 -0.00700 -0.04093
Pd1 0.00029 0.00457 0.00493
Pd2 -0.01355 0.02344 -0.04398
Th1 -0.00405 -0.00017 0.01602
Th2 0.00665 0.00018 -0.03264
Th3 0.01562 -0.00016 0.01263
Th4 -0.00393 0.00015 -0.01292

O6 moved by -0.00230 0.00000 0.01482; energy -78636.529244
O1 -0.02860 0.00565 0.00736
O2 0.01560 -0.00429 0.02403
O3 0.00779 -0.00486 -0.00633
O4 -0.01374 0.00025 0.00314
O5 0.00139 0.00008 0.00005
O6 0.00746 0.01560 -0.14611
O7 -0.00016 0.00029 -0.00699
O8 -0.00714 0.00565 -0.01517
O9 0.00187 0.00210 0.00660
O10 0.00769 0.00051 0.01607
O11 -0.00259 0.00213 0.00689
O12 0.01515 0.00147 0.02290
O13 -0.00408 -0.00027 0.02145
Sc1 0.00454 -0.00121 -0.02887
Sc2 -0.00665 0.00499 0.04283
Pd1 -0.00032 -0.00414 -0.00519
Pd2 0.01387 -0.02328 0.04390
Th1 0.00462 0.00041 -0.01839
Th2 -0.00469 -0.00078 0.03106
Th3 -0.01498 -0.00042 -0.01460
Th4 0.00297 0.00012 0.01535

O7 moved by 0.00000 -0.01500 0.00000; energy -78636.529493
O1 0.00317 -0.02024 0.01248
O2 0.00146 0.00047 0.00222
O3 0.00075 -0.00002 -0.00166
O4 0.00143 0.00050 0.00169
O5 -0.00061 -0.02450 0.00299
O6 -0.00078 0.00040 -0.00066
O7 -0.01536 0.11330 -0.01272
O8 0.00152 -0.00961 0.00055
O9 0.00065 -0.00017 0.00019
O10 0.00034 0.00025 0.00082
O11 -0.00018 -0.00011 0.00024
O12 0.00184 0.00767 -0.00097
O13 0.00054 0.00018 0.00102
Sc1 -0.00163 -0.00107 -0.00205
Sc2 -0.00009 -0.01759 -0.00068
Pd1 -0.00030 -0.00115 -0.00088
Pd2 -0.00105 -0.00060 0.00020
Th1 -0.00025 -0.00036 -0.00190
Th2 -0.00210 -0.00019 0.00015
Th3 0.00119 -0.01461 -0.00011
Th4 0.00944 -0.03255 -0.00092

O7 moved by 0.00000 0.01500 0.00000; energy -78636.529493
O1 -0.00286 0.02098 -0.01217
O2 -0.00163 0.00007 -0.00202
O3 -0.00087 -0.00135 0.00194
O4 -0.00147 -0.00045 -0.00159
O5 0.00038 0.02451 -0.00446
O6 -0.00010 0.00047 -0.00023
O7 0.01967 -0.11375 0.01139
O8 -0.00161 0.01024 -0.00135
O9 0.00010 0.00099 0.00087
O10 -0.00031 -0.00018 0.00001
O11 0.00016 0.00078 0.00066
O12 -0.00249 -0.00756 0.00036
O13 -0.00105 0.00003 -0.00020
Sc1 0.00049 -0.00063 -0.00030
Sc2 0.00148 0.01578 0.00337
Pd1 0.00030 0.00145 0.00065
Pd2 0.00114 0.00097 0.00004
Th1 0.00113 0.00062 -0.00067
Th2 0.00201 -0.00040 0.00189
Th3 -0.00091 0.01400 -0.00243
Th4 -0.01357 0.03343 0.00426

O7 moved by -0.01461 0.00340 0.00000; energy -78636.528932
O1 0.01568 0.01011 -0.00713
O2 -0.01163 -0.00489 -0.01135
O3 -0.00597 0.00234 0.00964
O4 -0.01390 -0.00017 -0.00943
O5 0.01612 0.00619 -0.02106
O6 -0.01373 0.00780 -0.00205
O7 0.18271 -0.04352 0.00473
O8 -0.05239 -0.00343 0.00854
O9 0.00017 0.00179 0.00440
O10 -0.00111 -0.00006 0.00359
O11 0.00426 -0.00009 0.00062
O12 -0.04208 0.00021 0.01971
O13 -0.00328 -0.00068 -0.00119
Sc1 -0.00033 -0.00007 0.00010
Sc2 -0.03161 0.00066 0.00416
Pd1 -0.00501 -0.00023 0.00220
Pd2 0.01055 0.00253 -0.00525
Th1 0.00571 0.00022 0.00472
Th2 0.03080 -0.00066 0.00185
Th3 -0.03326 0.00303 -0.00790
Th4 -0.05170 0.01892 0.00108

O7 moved by 0.01461 -0.00340 0.00000; energy -78636.528930
O1 -0.01586 -0.00954 0.00653
O2 0.01172 0.00554 0.01209
O3 0.00604 -0.00376 -0.00959
O4 0.01426 0.00022 0.00970
O5 -0.01605 -0.00607 0.02094
O6 0.01305 -0.00712 0.00114
O7 -0.18443 0.04200 -0.00845
O8 0.05167 0.00400 -0.00915
O9 0.00056 -0.00098 -0.00339
O10 0.00104 0.00013 -0.00288
O11 -0.00428 0.00075 0.00030
O12 0.04295 -0.00008 -0.02117
O13 0.00283 0.00091 0.00200
Sc1 -0.00063 -0.00167 -0.00241
Sc2 0.03679 -0.00257 0.00081
Pd1 0.00494 0.00054 -0.00250
Pd2 -0.01068 -0.00208 0.00543
Th1 -0.00517 0.00005 -0.00752
Th2 -0.03128 0.00008 0.00040
Th3 0.03426 -0.00361 0.00526
Th4 0.04829 -0.01676 0.00244

O7 moved by 0.00230 0.00000 -0.01482; energy -78636.529274
O1 -0.00715 0.00867 -0.03072
O2 -0.00306 -0.00064 -0.00841
O3 0.00128 -0.00016 -0.00336
O4 0.00195 0.00007 0.00597
O5 -0.02035 0.00150 -0.01504
O6 -0.00444 0.00280 0.00551
O7 -0.02534 -0.00890 0.14164
O8 0.01690 0.00007 0.00503
O9 0.00700 -0.00076 -0.02050
O10 0.01541 0.00074 -0.00626
O11 -0.00462 -0.00269 -0.01384
O12 0.02497 -0.00063 0.01311
O13 -0.00124 -0.00037 -0.00213
Sc1 0.00141 -0.00057 0.01672
Sc2 -0.00155 -0.00101 -0.03065
Pd1 -0.00552 0.00475 0.00042
Pd2 -0.00077 -0.00053 0.00095
Th1 0.01005 -0.00035 0.01235
Th2 -0.01197 0.00003 -0.00965
Th3 -0.00657 -0.00025 -0.01172
Th4 0.01361 -0.00179 -0.04944

O7 moved by -0.00230 0.00000 0.01482; energy -78636.529282
O1 0.00734 -0.00836 0.03051
O2 0.00308 0.00123 0.00863
O3 -0.00127 -0.00130 0.00317
O4 -0.00167 -0.00003 -0.00547
O5 0.01965 -0.00143 0.01477
O6 0.00356 -0.00200 -0.00640
O7 0.02348 0.00956 -0.13852
O8 -0.01647 0.00064 -0.00599
O9 -0.00605 0.00154 0.02107
O10 -0.01496 -0.00066 0.00704
O11 0.00433 0.00333 0.01450
O12 -0.02499 0.00068 -0.01351
O13 0.00081 0.00059 0.00298
Sc1 -0.00268 -0.00114 -0.01888
Sc2 0.00392 -0.00074 0.03348
Pd1 0.00561 -0.00433 -0.00065
Pd2 0.00069 0.00083 -0.00065
Th1 -0.00908 0.00060 -0.01493
Th2 0.01129 -0.00062 0.01145
Th3 0.00823 -0.00040 0.00576
Th4 -0.01480 0.00200 0.05165

O8 moved by 0.00000 -0.01500 0.00000; energy -78636.529225
O1 -0.00138 0.00067 -0.00173
O2 -0.00777 0.00736 0.01043
O3 -0.00283 -0.01400 -0.00073
O4 0.00038 -0.02481 0.00290
O5 -0.00075 0.00036 0.00223
O6 -0.00092 0.00317 -0.00599
O7 -0.00573 -0.00984 -0.00166
O8 0.04107 0.14901 -0.03723
O9 -0.00332 -0.00024 0.00168
O10 0.00051 0.00000 0.00237
O11 0.00028 0.00060 0.00126
O12 0.00074 0.00079 -0.00219
O13 0.00026 -0.00034 0.00358
Sc1 0.00262 -0.00276 -0.00351
Sc2 0.00541 -0.00082 0.00586
Pd1 0.00213 0.00017 -0.00015
Pd2 -0.02716 -0.04862 0.03191
Th1 -0.00328 0.00018 -0.00686
Th2 -0.00812 -0.00980 -0.00194
Th3 0.00201 -0.00057 -0.00383
Th4 0.00585 -0.05052 0.00361

O8 moved by 0.00000 0.01500 0.00000; energy -78636.529236
O1 0.00165 -0.00003 0.00165
O2 0.00769 -0.00667 -0.01003
O3 0.00269 0.01265 0.00138
O4 -0.00064 0.02496 -0.00356
O5 0.00063 -0.00033 -0.00300
O6 0.00018 -0.00239 0.00497
O7 0.00651 0.01001 0.00082
O8 -0.04378 -0.14815 0.03612
O9 0.00418 0.00105 -0.00082
O10 -0.00012 0.00007 -0.00142
O11 -0.00040 0.00006 -0.00044
O12 -0.00066 -0.00075 0.00141
O13 -0.00081 0.00056 -0.00267
Sc1 -0.00385 0.00104 0.00116
Sc2 -0.00462 -0.00089 -0.00364
Pd1 -0.00215 0.00016 -0.00007
Pd2 0.02622 0.04884 -0.03029
Th1 0.00424 0.00007 0.00440
Th2 0.00762 0.00931 0.00369
Th3 -0.00187 -0.00001 0.00192
Th4 -0.00271 0.05044 -0.00157

O8 moved by -0.01461 0.00340 0.00000; energy -78636.529009
O1 -0.01043 -0.00103 -0.01144
O2 -0.00402 -0.00721 0.01132
O3 0.01770 0.00226 -0.01545
O4 0.02359 0.00371 0.00127
O5 -0.00339 0.00020 0.01797
O6 -0.00942 -0.00099 0.00665
O7 -0.04959 0.00391 0.00820
O8 0.18508 0.00961 -0.02037
O9 -0.00462 -0.00001 0.00176
O10 -0.01657 -0.00017 -0.00886
O11 0.00409 -0.00006 0.00206
O12 -0.01512 0.00075 0.00114
O13 0.00393 0.00039 -0.00410
Sc1 0.00966 -0.00145 0.00172
Sc2 0.02431 -0.00135 0.01049
Pd1 -0.00054 0.00075 -0.00233
Pd2 -0.07369 -0.01758 0.03405
Th1 -0.01643 0.00066 -0.00928
Th2 -0.02850 0.00057 -0.01792
Th3 0.01990 0.00029 -0.01297
Th4 -0.05592 0.00676 0.00610

O8 moved by 0.01461 -0.00340 0.00000; energy -78636.529008
O1 0.01046 0.00162 0.01113
O2 0.00401 0.00759 -0.01074
O3 -0.01760 -0.00380 0.01538
O4 -0.02306 -0.00368 -0.00060
O5 0.00313 -0.00017 -0.01835
O6 0.00845 0.00166 -0.00733
O7 0.05098 -0.00363 -0.00921
O8 -0.18433 -0.00580 0.01966
O9 0.00541 0.00080 -0.00093
O10 0.01661 0.00024 0.00952
O11 -0.00422 0.00073 -0.00125
O12 0.01495 -0.00070 -0.00189
O13 -0.00429 -0.00015 0.00484
Sc1 -0.01079 -0.00024 -0.00397
Sc2 -0.02328 -0.00035 -0.00835
Pd1 0.00064 -0.00043 0.00199
Pd2 0.07177 0.01675 -0.03179
Th1 0.01723 -0.00040 0.00664
Th2 0.02602 -0.00131 0.01795
Th3 -0.01940 -0.00087 0.01111
Th4 0.05732 -0.00786 -0.00380

O8 moved by 0.00230 0.00000 -0.01482; energy -78636.529165
O1 0.00274 0.00163 0.00559
O2 0.01175 0.00625 -0.00689
O3 -0.00303 -0.00521 -0.00871
O4 -0.00540 -0.00146 -0.02603
O5 0.00294 -0.00006 -0.00462
O6 0.00289 -0.00470 0.01377
O7 0.01747 0.00082 0.00528
O8 -0.05633 -0.04100 0.15012
O9 0.00232 -0.00133 -0.00617
O10 -0.00850 -0.00031 -0.01295
O11 0.00117 -0.00046 -0.00428
O12 -0.00870 0.00005 0.00704
O13 -0.00079 0.00029 -0.01317
Sc1 -0.00285 0.00106 0.00904
Sc2 -0.00902 0.00027 -0.01438
Pd1 0.00280 0.00095 -0.00285
Pd2 0.03997 0.03878 -0.06461
Th1 -0.00283 -0.00067 0.02748
Th2 0.00462 -0.00022 -0.02836
Th3 -0.00081 0.00014 0.01155
Th4 0.00961 0.00519 -0.03686

O8 moved by -0.00230 0.00000 0.01482; energy -78636.529132
O1 -0.00277 -0.00106 -0.00605
O2 -0.01219 -0.00595 0.00721
O3 0.00299 0.00388 0.00883
O4 0.00551 0.00151 0.02600
O5 -0.00316 0.00010 0.00444
O6 -0.00366 0.00562 -0.01472
O7 -0.01718 -0.00057 -0.00594
O8 0.06242 0.04456 -0.15418
O9 -0.00155 0.00212 0.00707
O10 0.00856 0.00037 0.01366
O11 -0.00123 0.00111 0.00510
O12 0.00846 0.00002 -0.00777
O13 0.00031 -0.00007 0.01395
Sc1 0.00177 -0.00276 -0.01131
Sc2 0.01024 -0.00198 0.01673
Pd1 -0.00278 -0.00055 0.00263
Pd2 -0.04369 -0.04110 0.06871
Th1 0.00351 0.00092 -0.02998
Th2 -0.00619 -0.00035 0.02954
Th3 0.00135 -0.00072 -0.01364
Th4 -0.01073 -0.00508 0.03973

O10 moved by 0.00000 -0.01500 0.00000; energy -78636.529138
O1 -0.00095 -0.00067 -0.00014
O2 -0.00063 0.00090 0.00022
O3 -0.00121 -0.00057 -0.00026
O4 -0.00029 0.00065 0.00027
O5 0.00010 -0.01164 -0.00009
O6 -0.00043 -0.00065 -0.00096
O7 0.00014 0.00035 0.00047
O8 -0.00028 0.00029 -0.00086
O9 -0.00302 -0.04808 0.00064
O10 0.01103 0.16087 -0.00107
O11 -0.00113 0.00109 0.00013
O12 0.00078 -0.02680 0.00046
O13 -0.00240 0.00771 0.00085
Sc1 0.00130 -0.01525 -0.00072
Sc2 0.00040 -0.00171 0.00099
Pd1 0.00332 -0.00178 -0.00125
Pd2 -0.00010 -0.00019 0.00005
Th1 0.00171 0.00006 -0.00181
Th2 0.00121 -0.01422 0.00247
Th3 -0.00951 -0.05019 -0.00070
Th4 -0.00007 -0.00018 0.00131

O10 moved by 0.00000 0.01500 0.00000; energy -78636.529142
O1 0.00108 0.00122 -0.00010
O2 0.00058 -0.00021 0.00023
O3 0.00117 -0.00087 0.00028
O4 0.00037 -0.00061 0.00007
O5 -0.00053 0.01167 -0.00026
O6 -0.00030 0.00143 0.00003
O7 0.00023 -0.00009 -0.00093
O8 0.00016 0.00036 -0.00010
O9 0.00383 0.04891 -0.00122
O10 -0.00667 -0.16027 0.00106
O11 0.00071 -0.00045 0.00044
O12 -0.00026 0.02685 -0.00004
O13 0.00144 -0.00752 0.00012
Sc1 -0.00255 0.01339 -0.00209
Sc2 0.00064 0.00004 0.00111
Pd1 -0.00321 0.00216 0.00094
Pd2 0.00007 0.00054 0.00020
Th1 -0.00052 0.00021 -0.00087
Th2 -0.00182 0.01369 -0.00005
Th3 0.00605 0.04909 -0.00006
Th4 -0.00047 0.00044 0.00125

O10 moved by -0.01461 0.00340 0.00000; energy -78636.528991
O1 0.00681 -0.00059 0.00315
O2 -0.00026 0.00210 0.00229
O3 -0.00249 0.00013 0.00102
O4 -0.01779 -0.00034 0.00090
O5 -0.05142 0.00232 0.01413
O6 0.00408 0.00117 -0.00722
O7 -0.00073 0.00039 0.01427
O8 -0.01638 0.00063 -0.01124
O9 0.02333 0.01167 -0.01136
O10 0.17856 -0.02850 -0.00175
O11 -0.01467 -0.00054 -0.01034
O12 0.02991 0.00555 -0.00356
O13 -0.04134 -0.00365 0.01817
Sc1 -0.03890 -0.00088 0.00471
Sc2 -0.00926 -0.00024 -0.00030
Pd1 -0.00245 0.00213 -0.00166
Pd2 0.00268 -0.00088 0.00021
Th1 0.03174 0.00086 0.00142
Th2 -0.03961 0.00298 -0.00801
Th3 -0.06069 0.00557 0.00536
Th4 0.01890 0.00009 -0.01022

O10 moved by 0.01461 -0.00340 0.00000; energy -78636.528990
O1 -0.00675 0.00118 -0.00344
O2 0.00014 -0.00145 -0.00192
O3 0.00256 -0.00152 -0.00101
O4 0.01809 0.00039 -0.00056
O5 0.05027 -0.00226 -0.01411
O6 -0.00497 -0.00040 0.00639
O7 0.00125 -0.00015 -0.01504
O8 0.01656 0.00000 0.01054
O9 -0.02231 -0.01071 0.01265
O10 -0.17926 0.02694 0.00012
O11 0.01466 0.00117 0.01113
O12 -0.03036 -0.00558 0.00250
O13 0.04183 0.00403 -0.01788
Sc1 0.03826 -0.00090 -0.00817
Sc2 0.01038 -0.00147 0.00257
Pd1 0.00233 -0.00182 0.00143
Pd2 -0.00271 0.00127 0.00001
Th1 -0.03100 -0.00061 -0.00388
Th2 0.04183 -0.00341 0.01250
Th3 0.05896 -0.00486 -0.00650
Th4 -0.01975 0.00017 0.01265

O10 moved by 0.00230 0.00000 -0.01482; energy -78636.528921
O1 -0.00772 0.00371 -0.01570
O2 0.00924 -0.00609 -0.00685
O3 -0.00547 -0.00197 -0.00318
O4 -0.00880 -0.00002 0.00726
O5 0.02175 0.00053 0.00292
O6 -0.00076 0.00281 -0.01512
O7 0.00376 0.00048 -0.00900
O8 -0.00622 0.00216 -0.01340
O9 -0.01971 -0.00801 -0.02360
O10 -0.03181 -0.00226 0.18782
O11 0.00345 0.00224 0.00980
O12 -0.00776 -0.00013 -0.02912
O13 0.02702 0.00111 0.01425
Sc1 0.01275 0.00640 -0.04671
Sc2 -0.00531 -0.00278 0.02691
Pd1 0.00996 0.00335 -0.00247
Pd2 -0.00007 -0.00425 0.00240
Th1 -0.00770 -0.00065 -0.01587
Th2 0.00222 -0.00104 -0.03237
Th3 0.01093 0.00330 -0.05858
Th4 0.00026 0.00111 0.02061

O10 moved by -0.00230 0.00000 0.01482; energy -78636.528964
O1 0.00751 -0.00304 0.01506
O2 -0.00905 0.00652 0.00717
O3 0.00546 0.00053 0.00316
O4 0.00907 0.00007 -0.00696
O5 -0.02173 -0.00049 -0.00348
O6 -0.00002 -0.00202 0.01415
O7 -0.00330 -0.00023 0.00792
O8 0.00635 -0.00149 0.01251
O9 0.02010 0.00870 0.02446
O10 0.02767 0.00256 -0.18121
O11 -0.00348 -0.00153 -0.00875
O12 0.00780 0.00020 0.02844
O13 -0.02737 -0.00087 -0.01306
Sc1 -0.01104 -0.00816 0.03788
Sc2 0.00652 0.00104 -0.02445
Pd1 -0.00982 -0.00304 0.00221
Pd2 -0.00006 0.00458 -0.00212
Th1 0.00833 0.00091 0.01301
Th2 -0.00097 0.00047 0.03550
Th3 -0.01084 -0.00388 0.05622
Th4 -0.00113 -0.00084 -0.01767

Sc1 moved by 0.00000 -0.01500 0.00000; energy -78636.529499
O1 0.00130 -0.00931 0.00465
O2 0.00925 0.00266 -0.00540
O3 0.00263 0.00093 0.00159
O4 0.00054 -0.00032 0.00098
O5 -0.00094 -0.00006 -0.00015
O6 0.00092 -0.00111 0.00015
O7 0.00100 -0.00010 -0.00001
O8 -0.00103 -0.00160 0.00146
O9 -0.02425 -0.05400 0.00322
O10 -0.00338 -0.01424 0.00736
O11 0.00055 0.00035 -0.00069
O12 -0.00053 -0.00084 0.00151
O13 0.00220 -0.01660 0.00103
Sc1 0.00647 0.11443 -0.01629
Sc2 -0.00189 -0.01415 -0.00277
Pd1 0.00764 -0.00655 -0.00044
Pd2 -0.00050 0.00766 -0.00043
Th1 -0.00051 -0.00558 0.00428
Th2 -0.00167 0.00216 -0.00578
Th3 0.00041 -0.00373 0.00514
Th4 0.00180 0.00002 0.00057

Sc1 moved by 0.00000 0.01500 0.00000; energy -78636.529499
O1 -0.00139 0.00974 -0.00491
O2 -0.00847 -0.00378 0.00521
O3 -0.00242 -0.00213 -0.00160
O4 -0.00023 0.00036 -0.00053
O5 0.00069 0.00009 -0.00014
O6 -0.00168 0.00184 -0.00102
O7 -0.00054 0.00033 -0.00082
O8 0.00110 0.00220 -0.00208
O9 0.02144 0.05206 -0.00184
O10 0.00325 0.01441 -0.00635
O11 -0.00045 0.00028 0.00143
O12 0.00033 0.00091 -0.00221
O13 -0.00223 0.01677 0.00006
Sc1 -0.00441 -0.11104 0.01354
Sc2 0.00312 0.01241 0.00442
Pd1 -0.00815 0.00634 0.00003
Pd2 0.00049 -0.00721 0.00060
Th1 0.00112 0.00578 -0.00655
Th2 0.00110 -0.00277 0.00726
Th3 -0.00009 0.00316 -0.00639
Th4 -0.00257 0.00024 0.00191

Sc1 moved by -0.01461 0.00340 0.00000; energy -78636.528784
O1 -0.01778 -0.00150 -0.00440
O2 -0.01320 0.01170 -0.01727
O3 0.01418 -0.00113 -0.00110
O4 0.00381 0.00042 0.01326
O5 0.01099 -0.00003 0.00222
O6 -0.00337 -0.00125 -0.00590
O7 -0.00006 -0.00085 0.00151
O8 0.01124 0.00390 -0.00138
O9 -0.03590 -0.00476 0.00089
O10 -0.03754 0.00516 0.00535
O11 0.02466 -0.00456 -0.00498
O12 -0.00975 0.00034 -0.00811
O13 -0.03331 0.00477 -0.00657
Sc1 0.20867 -0.02134 0.01723
Sc2 0.03407 0.00457 0.00995
Pd1 -0.04621 0.01031 -0.00099
Pd2 -0.02123 -0.00141 0.00535
Th1 -0.07242 -0.00077 -0.00596
Th2 0.02874 -0.00120 -0.01490
Th3 -0.02141 -0.00161 0.03105
Th4 -0.02419 -0.00076 -0.01526

Sc1 moved by 0.01461 -0.00340 0.00000; energy -78636.528763
O1 0.01660 0.00244 0.00230
O2 0.01451 -0.01231 0.01725
O3 -0.01427 -0.00033 0.00116
O4 -0.00358 -0.00037 -0.01310
O5 -0.01142 0.00006 -0.00262
O6 0.00262 0.00201 0.00504
O7 0.00047 0.00112 -0.00231
O8 -0.01115 -0.00326 0.00057
O9 0.03583 0.00634 0.00043
O10 0.03725 -0.00508 -0.00308
O11 -0.02498 0.00523 0.00579
O12 0.00975 -0.00028 0.00745
O13 0.03643 -0.00431 0.00978
Sc1 -0.21202 0.01915 -0.02190
Sc2 -0.03324 -0.00633 -0.00752
Pd1 0.04560 -0.00951 0.00039
Pd2 0.02124 0.00183 -0.00507
Th1 0.07415 0.00093 0.00361
Th2 -0.02979 0.00062 0.01686
Th3 0.02230 0.00103 -0.03293
Th4 0.02367 0.00103 0.01788

Sc1 moved by 0.00230 0.00000 -0.01482; energy -78636.528773
O1 0.00665 -0.00209 -0.02430
O2 -0.01375 -0.00663 -0.02023
O3 -0.00447 -0.00037 -0.00435
O4 0.00652 -0.00009 0.00836
O5 -0.01313 -0.00026 0.00744
O6 -0.01201 0.00151 0.02643
O7 0.00137 -0.00058 0.01724
O8 0.00070 -0.00246 0.01015
O9 0.00582 0.01439 -0.04165
O10 0.01149 0.00053 -0.03843
O11 0.00674 -0.00359 -0.01256
O12 0.00001 0.00007 0.02617
O13 0.00691 0.00205 -0.02968
Sc1 -0.01609 -0.01643 0.20963
Sc2 0.00343 0.00231 -0.05606
Pd1 -0.00500 0.01019 0.01112
Pd2 0.01520 0.00028 -0.00664
Th1 -0.01170 -0.00142 0.02722
Th2 -0.02753 -0.00111 -0.06546
Th3 0.04813 0.00402 -0.02148
Th4 -0.00928 -0.00033 -0.02291

Sc1 moved by -0.00230 0.00000 0.01482; energy -78636.528712
O1 -0.00817 0.00309 0.02167
O2 0.01443 0.00648 0.01989
O3 0.00434 -0.00106 0.00424
O4 -0.00640 0.00014 -0.00791
O5 0.01308 0.00029 -0.00775
O6 0.01079 -0.00069 -0.02693
O7 -0.00079 0.00083 -0.01807
O8 -0.00055 0.00315 -0.01111
O9 -0.00503 -0.01350 0.04269
O10 -0.01399 -0.00022 0.04590
O11 -0.00671 0.00426 0.01346
O12 -0.00015 -0.00001 -0.02705
O13 -0.00644 -0.00171 0.03152
Sc1 0.01784 0.01472 -0.21747
Sc2 -0.00223 -0.00402 0.05787
Pd1 0.00523 -0.00981 -0.01110
Pd2 -0.01509 -0.00009 0.00700
Th1 0.01213 0.00165 -0.03010
Th2 0.02791 0.00056 0.06818
Th3 -0.04849 -0.00470 0.01945
Th4 0.00828 0.00061 0.02563

Pd1 moved by 0.00000 -0.01500 0.00000; energy -78636.528429
O1 0.03571 -0.06288 -0.04189
O2 0.00304 0.00029 -0.00420
O3 -0.05654 -0.08897 -0.03744
O4 0.00042 -0.00002 0.00308
O5 -0.00162 -0.00144 0.00487
O6 -0.00188 -0.00410 0.00374
O7 -0.00048 -0.00119 0.00404
O8 0.00065 0.00032 0.00043
O9 -0.05380 -0.05704 -0.03102
O10 0.00158 -0.00190 0.00383
O11 0.02827 -0.04850 -0.03468
O12 0.00113 -0.00034 0.00427
O13 -0.00240 -0.00067 0.00076
Sc1 0.00830 -0.00735 0.01035
Sc2 0.00044 0.00663 0.00095
Pd1 0.04121 0.25567 0.14983
Pd2 0.00208 0.01517 0.00081
Th1 -0.00163 -0.00249 0.00865
Th2 -0.00027 -0.00034 -0.00703
Th3 -0.00160 0.00174 -0.02082
Th4 -0.00260 -0.00259 -0.01854

Pd1 moved by 0.00000 0.01500 0.00000; energy -78636.528451
O1 -0.03381 0.06250 0.03933
O2 -0.00306 0.00030 0.00459
O3 0.05284 0.08533 0.03541
O4 -0.00018 0.00007 -0.00273
O5 0.00142 0.00149 -0.00523
O6 0.00120 0.00479 -0.00460
O7 0.00092 0.00141 -0.00492
O8 -0.00056 0.00031 -0.00129
O9 0.05675 0.05764 0.03344
O10 -0.00156 0.00204 -0.00312
O11 -0.02962 0.04895 0.03711
O12 -0.00125 0.00039 -0.00503
O13 0.00196 0.00091 0.00006
Sc1 -0.00904 0.00555 -0.01257
Sc2 0.00057 -0.00824 0.00134
Pd1 -0.04028 -0.25197 -0.14897
Pd2 -0.00219 -0.01452 -0.00063
Th1 0.00212 0.00280 -0.01117
Th2 -0.00016 -0.00025 0.00903
Th3 0.00207 -0.00239 0.01874
Th4 0.00186 0.00291 0.02120

Pd1 moved by -0.01461 0.00340 0.00000; energy -78636.527082
O1 -0.10001 0.03518 0.03448
O2 0.00916 -0.00045 0.00134
O3 -0.10178 -0.03370 -0.02182
O4 0.00217 0.00025 -0.00393
O5 -0.00659 -0.00083 -0.00688
O6 0.00828 -0.00008 0.00016
O7 -0.00467 0.00013 -0.00767
O8 -0.00011 0.00243 0.00210
O9 -0.10490 -0.02334 -0.02284
O10 -0.00200 0.00364 0.00912
O11 -0.08728 0.03868 0.03997
O12 0.00232 0.00020 -0.00105
O13 0.01063 0.00137 0.00124
Sc1 -0.04607 0.00797 -0.01548
Sc2 -0.02065 -0.00206 0.01274
Pd1 0.44196 -0.01674 -0.03185
Pd2 -0.01644 -0.00545 0.00008
Th1 -0.03626 -0.00538 0.02058
Th2 -0.01016 0.00009 -0.00286
Th3 0.03230 -0.00217 -0.00784
Th4 0.03011 0.00027 0.00041

Pd1 moved by 0.01461 -0.00340 0.00000; energy -78636.527060
O1 0.10569 -0.03800 -0.03993
O2 -0.00923 0.00101 -0.00102
O3 0.09745 0.02877 0.01975
O4 -0.00189 -0.00020 0.00430
O5 0.00639 0.00085 0.00655
O6 -0.00905 0.00099 -0.00114
O7 0.00510 0.00012 0.00689
O8 0.00038 -0.00174 -0.00297
O9 0.11158 0.02790 0.02718
O10 0.00201 -0.00362 -0.00829
O11 0.08339 -0.03542 -0.03429
O12 -0.00249 -0.00013 0.00023
O13 -0.01109 -0.00112 -0.00038
Sc1 0.04609 -0.01034 0.01348
Sc2 0.02202 0.00035 -0.01057
Pd1 -0.44592 0.01877 0.03031
Pd2 0.01611 0.00543 0.00005
Th1 0.03654 0.00547 -0.02296
Th2 0.00968 -0.00067 0.00485
Th3 -0.03173 0.00159 0.00614
Th4 -0.03104 -0.00004 0.00179

Pd1 moved by 0.00230 0.00000 -0.01482; energy -78636.528061
O1 0.07279 -0.04397 -0.08285
O2 -0.00111 0.00079 -0.00375
O3 -0.02095 -0.02981 -0.04719
O4 -0.00070 0.00001 0.00244
O5 0.00250 -0.00034 0.00176
O6 -0.00723 0.00142 0.00357
O7 0.00330 -0.00063 0.00141
O8 -0.00226 -0.00006 -0.00391
O9 -0.03106 -0.01908 -0.04634
O10 -0.00145 -0.00151 -0.00376
O11 0.05051 -0.03290 -0.06238
O12 -0.00037 0.00008 0.00187
O13 -0.00730 -0.00014 0.00020
Sc1 0.00575 -0.00236 0.01184
Sc2 0.00906 -0.00036 -0.00681
Pd1 -0.06899 0.14166 0.29696
Pd2 0.00263 -0.00019 -0.00267
Th1 0.01854 0.00496 -0.00234
Th2 0.00391 -0.00062 -0.00126
Th3 -0.01591 -0.00806 -0.03412
Th4 -0.01166 -0.00890 -0.02270

Pd1 moved by -0.00230 0.00000 0.01482; energy -78636.528043
O1 -0.06800 0.04110 0.07983
O2 0.00101 -0.00020 0.00414
O3 0.02078 0.02817 0.04789
O4 0.00089 0.00004 -0.00211
O5 -0.00277 0.00044 -0.00199
O6 0.00653 -0.00072 -0.00433
O7 -0.00271 0.00079 -0.00231
O8 0.00210 0.00068 0.00311
O9 0.03287 0.02033 0.04719
O10 0.00167 0.00165 0.00447
O11 -0.05546 0.03681 0.06745
O12 0.00031 -0.00004 -0.00255
O13 0.00677 0.00035 0.00056
Sc1 -0.00663 0.00053 -0.01389
Sc2 -0.00800 -0.00123 0.00888
Pd1 0.06836 -0.14117 -0.30031
Pd2 -0.00271 0.00058 0.00288
Th1 -0.01795 -0.00487 0.00012
Th2 -0.00435 0.00005 0.00314
Th3 0.01636 0.00789 0.03326
Th4 0.01093 0.00882 0.02457

Th1 moved by 0.00000 -0.01500 0.00000; energy -78636.529231
O1 -0.00045 0.00044 0.00100
O2 -0.00015 -0.00662 0.00109
O3 0.00190 -0.00440 -0.00038
O4 0.00029 -0.01524 -0.00137
O5 0.00039 -0.01422 -0.00097
O6 -0.00095 0.00051 -0.00084
O7 0.00024 -0.00037 -0.00090
O8 0.00060 0.00038 -0.00113
O9 0.00049 0.00081 0.00047
O10 0.00090 -0.00003 -0.00036
O11 0.00597 -0.05008 -0.00446
O12 0.00001 -0.00028 -0.00139
O13 -0.01249 -0.03323 0.00097
Sc1 -0.00300 -0.00662 -0.00326
Sc2 0.00155 -0.00095 0.00178
Pd1 -0.00606 -0.00265 0.00369
Pd2 0.00047 -0.00265 0.00913
Th1 0.01112 0.14841 -0.01384
Th2 -0.00110 -0.00787 0.00662
Th3 0.00141 -0.00614 0.00189
Th4 -0.00114 0.00082 0.00227

Th1 moved by 0.00000 0.01500 0.00000; energy -78636.529239
O1 0.00041 0.00024 -0.00113
O2 -0.00016 0.00745 -0.00091
O3 -0.00165 0.00306 0.00012
O4 -0.00032 0.01525 0.00209
O5 -0.00018 0.01430 0.00085
O6 0.00010 0.00029 -0.00009
O7 0.00029 0.00061 0.00007
O8 -0.00052 0.00027 0.00031
O9 0.00033 0.00005 0.00047
O10 -0.00059 0.00011 0.00099
O11 -0.00250 0.05091 0.00462
O12 -0.00021 0.00034 0.00055
O13 0.00880 0.03277 0.00043
Sc1 0.00138 0.00475 0.00053
Sc2 -0.00034 -0.00073 0.00054
Pd1 0.00631 0.00263 -0.00433
Pd2 -0.00050 0.00285 -0.00895
Th1 -0.01086 -0.14746 0.01061
Th2 0.00052 0.00729 -0.00371
Th3 -0.00048 0.00558 -0.00322
Th4 0.00014 -0.00056 0.00015

Th1 moved by -0.01461 0.00340 0.00000; energy -78636.528265
O1 0.01754 -0.00316 -0.00208
O2 -0.00827 -0.00240 0.01881
O3 -0.01443 0.00780 0.00489
O4 -0.03059 0.00361 -0.01293
O5 -0.01048 0.00235 0.02156
O6 0.00003 0.00393 -0.00457
O7 0.00554 -0.00044 0.00991
O8 -0.01774 -0.00336 -0.00608
O9 0.02417 0.00706 0.00077
O10 0.03148 0.00113 -0.00249
O11 -0.05545 0.00659 0.00263
O12 0.01923 -0.00009 0.00346
O13 -0.04627 -0.00316 0.00719
Sc1 -0.07370 -0.00027 -0.02396
Sc2 -0.02307 -0.00295 -0.01135
Pd1 -0.03535 -0.00099 0.01114
Pd2 0.03002 0.00298 -0.00838
Th1 0.27888 -0.02234 -0.03457
Th2 -0.04106 0.00126 0.05493
Th3 -0.08402 0.00184 -0.02936
Th4 0.03355 0.00060 0.00047

Th1 moved by 0.01461 -0.00340 0.00000; energy -78636.528269
O1 -0.01745 0.00371 0.00177
O2 0.00700 0.00314 -0.01943
O3 0.01477 -0.00913 -0.00549
O4 0.03065 -0.00358 0.01396
O5 0.01159 -0.00238 -0.02086
O6 -0.00094 -0.00308 0.00369
O7 -0.00504 0.00068 -0.01080
O8 0.01788 0.00399 0.00533
O9 -0.02319 -0.00620 0.00021
O10 -0.03144 -0.00107 0.00318
O11 0.05777 -0.00795 -0.00219
O12 -0.01946 0.00016 -0.00436
O13 0.04369 0.00430 -0.00599
Sc1 0.07223 -0.00126 0.02149
Sc2 0.02423 0.00126 0.01352
Pd1 0.03551 0.00146 -0.01157
Pd2 -0.02990 -0.00262 0.00864
Th1 -0.27927 0.02326 0.03128
Th2 0.04084 -0.00177 -0.05241
Th3 0.08520 -0.00258 0.02796
Th4 -0.03466 -0.00033 0.00207

Th1 moved by 0.00230 0.00000 -0.01482; energy -78636.528669
O1 0.00066 0.00162 0.00565
O2 0.00074 -0.00367 -0.01425
O3 0.00387 -0.00660 -0.01660
O4 0.00356 0.00007 -0.00944
O5 0.01606 0.00032 -0.00821
O6 0.00615 -0.00507 0.01842
O7 0.00542 -0.00038 0.01258
O8 -0.00656 -0.00463 0.02774
O9 -0.00754 -0.00601 -0.01441
O10 -0.00233 -0.00060 -0.01310
O11 0.01457 -0.00167 -0.03702
O12 -0.01458 0.00002 0.01639
O13 0.00567 0.00441 -0.05130
Sc1 0.00761 0.00465 0.03078
Sc2 -0.01279 0.00015 -0.02376
Pd1 0.03033 0.01042 0.00058
Pd2 -0.01022 0.01961 -0.02371
Th1 -0.07981 -0.01396 0.21466
Th2 0.06604 0.00175 -0.06284
Th3 -0.02087 0.00056 0.02441
Th4 -0.00598 -0.00100 -0.07658

Th1 moved by -0.00230 0.00000 0.01482; energy -78636.528616
O1 -0.00061 -0.00105 -0.00624
O2 -0.00166 0.00447 0.01345
O3 -0.00225 0.00529 0.01346
O4 -0.00488 -0.00002 0.01486
O5 -0.01572 -0.00030 0.00929
O6 -0.00676 0.00582 -0.01933
O7 -0.00505 0.00063 -0.01335
O8 0.00662 0.00535 -0.02866
O9 0.00818 0.00669 0.01523
O10 0.00247 0.00066 0.01404
O11 -0.01420 0.00215 0.03825
O12 0.01471 0.00003 -0.01712
O13 -0.00669 -0.00423 0.05228
Sc1 -0.00830 -0.00630 -0.03271
Sc2 0.01375 -0.00184 0.02617
Pd1 -0.02999 -0.00974 -0.00067
Pd2 0.00977 -0.01898 0.02315
Th1 0.08143 0.01358 -0.21967
Th2 -0.06761 -0.00235 0.06494
Th3 0.02096 -0.00114 -0.02699
Th4 0.00584 0.00129 0.07961

Th2 moved by 0.00000 -0.01500 0.00000; energy -78636.529128
O1 -0.00008 0.00031 0.00009
O2 0.00039 -0.00061 0.00018
O3 -0.00032 -0.00105 0.00017
O4 0.00122 -0.04098 0.00007
O5 -0.00040 0.00004 -0.00034
O6 0.00006 -0.01033 0.00019
O7 -0.00001 0.00022 -0.00018
O8 -0.00110 -0.00927 -0.00054
O9 0.00021 -0.00026 0.00030
O10 -0.00009 -0.01395 -0.00039
O11 -0.00058 0.00005 -0.00007
O12 0.00442 -0.04935 -0.00257
O13 -0.00018 -0.01417 0.00021
Sc1 -0.00089 0.00163 -0.00193
Sc2 0.00259 -0.00438 -0.00249
Pd1 0.00039 0.00012 -0.00041
Pd2 0.00141 0.00232 0.00836
Th1 0.00033 -0.00746 0.00023
Th2 -0.00789 0.16237 -0.00198
Th3 0.00162 -0.00954 0.00042
Th4 -0.00111 -0.00573 0.00066

Th2 moved by 0.00000 0.01500 0.00000; energy -78636.529116
O1 0.00003 0.00033 -0.00054
O2 -0.00042 0.00116 0.00016
O3 0.00035 -0.00040 -0.00015
O4 0.00238 0.04117 -0.00048
O5 -0.00008 -0.00001 0.00007
O6 -0.00100 0.01117 -0.00094
O7 0.00070 0.00001 -0.00073
O8 0.00141 0.00985 -0.00028
O9 0.00057 0.00106 0.00062
O10 -0.00017 0.01396 0.00112
O11 0.00049 0.00061 0.00097
O12 -0.00797 0.04995 0.00278
O13 -0.00002 0.01445 0.00040
Sc1 -0.00017 -0.00330 -0.00012
Sc2 -0.00172 0.00251 0.00567
Pd1 -0.00036 0.00021 0.00014
Pd2 -0.00149 -0.00181 -0.00822
Th1 0.00075 0.00770 -0.00386
Th2 0.00786 -0.16363 0.00397
Th3 -0.00184 0.00900 -0.00327
Th4 0.00071 0.00599 0.00266

Th2 moved by -0.01461 0.00340 0.00000; energy -78636.527559
O1 0.01172 0.00199 0.00185
O2 -0.01689 -0.00207 -0.00801
O3 -0.00100 0.00562 0.00015
O4 -0.05073 0.00777 -0.00068
O5 0.03574 -0.00008 -0.00709
O6 -0.03154 0.01042 0.00067
O7 0.03087 -0.00191 -0.00728
O8 -0.02772 -0.00514 0.00131
O9 0.00252 0.00291 0.01598
O10 -0.04180 0.00462 -0.00551
O11 0.02020 -0.00149 0.00266
O12 -0.06425 0.01990 0.00180
O13 -0.03367 0.00235 -0.01236
Sc1 0.02862 -0.00276 -0.02377
Sc2 -0.02167 -0.00026 0.04653
Pd1 -0.01001 0.00011 0.00245
Pd2 0.03116 0.00150 -0.01272
Th1 -0.04084 0.00101 0.05743
Th2 0.37125 -0.04521 0.01162
Th3 -0.10764 0.00022 -0.03321
Th4 -0.08430 0.00050 -0.03183

Th2 moved by 0.01461 -0.00340 0.00000; energy -78636.527564
O1 -0.01177 -0.00139 -0.00232
O2 0.01684 0.00266 0.00832
O3 0.00113 -0.00711 -0.00023
O4 0.05324 -0.00921 0.00049
O5 -0.03591 0.00012 0.00690
O6 0.03027 -0.00961 -0.00064
O7 -0.03045 0.00215 0.00628
O8 0.02981 0.00587 -0.00035
O9 -0.00175 -0.00213 -0.01492
O10 0.03898 -0.00465 0.00359
O11 -0.02021 0.00217 -0.00169
O12 0.06172 -0.01774 -0.00176
O13 0.03334 -0.00208 0.01263
Sc1 -0.02944 0.00106 0.02149
Sc2 0.02290 -0.00133 -0.04377
Pd1 0.01002 0.00021 -0.00273
Pd2 -0.03138 -0.00114 0.01303
Th1 0.04134 -0.00085 -0.06058
Th2 -0.36989 0.04393 -0.00936
Th3 0.10714 -0.00061 0.03045
Th4 0.08408 -0.00032 0.03517

Th2 moved by 0.00230 0.00000 -0.01482; energy -78636.528095
O1 -0.00540 -0.00118 0.01275
O2 -0.00100 0.00291 0.02959
O3 0.00932 -0.00256 0.01172
O4 0.00987 0.00065 -0.05553
O5 -0.00135 0.00008 -0.01177
O6 0.02195 -0.00564 -0.02748
O7 -0.00402 -0.00042 -0.00975
O8 -0.01348 -0.00132 -0.03178
O9 0.01161 0.00725 0.01336
O10 -0.00435 0.00103 -0.03512
O11 -0.01620 0.00348 0.01066
O12 0.01525 -0.00087 -0.05700
O13 -0.00072 -0.00084 -0.00955
Sc1 -0.02305 -0.00711 -0.06745
Sc2 0.03743 -0.00644 -0.02119
Pd1 -0.00417 -0.00776 -0.00363
Pd2 -0.01639 0.01933 -0.03304
Th1 0.06304 0.00537 -0.06592
Th2 -0.04806 -0.00188 0.29500
Th3 -0.01455 -0.00185 0.02858
Th4 -0.01572 -0.00225 0.02755

Th2 moved by -0.00230 0.00000 0.01482; energy -78636.528127
O1 0.00556 0.00176 -0.01302
O2 0.00100 -0.00240 -0.02907
O3 -0.00948 0.00116 -0.01170
O4 -0.00904 -0.00062 0.05571
O5 0.00112 -0.00005 0.01133
O6 -0.02518 0.00642 0.03067
O7 0.00454 0.00066 0.00906
O8 0.01504 0.00183 0.03222
O9 -0.01066 -0.00643 -0.01257
O10 0.00313 -0.00099 0.03442
O11 0.01587 -0.00279 -0.00989
O12 -0.01604 0.00088 0.05632
O13 0.00150 0.00113 0.00599
Sc1 0.02128 0.00536 0.06446
Sc2 -0.03701 0.00489 0.02319
Pd1 0.00421 0.00810 0.00335
Pd2 0.01683 -0.01920 0.03448
Th1 -0.06121 -0.00508 0.06332
Th2 0.04838 0.00160 -0.29275
Th3 0.01548 0.00127 -0.02992
Th4 0.01466 0.00252 -0.02562
```

The force constants are Φ(iα, jβ) = −ΔF(jβ)/Δu(iα), with the forces at rest taken off. In the first cell the force on O1 changes by -0.10686 eV/Å along its shift, so its spring that way is 0.10686/0.015 = 7.124 eV/Å² from this one sense. The two senses are averaged, and symmetry supplies the other atoms.

An exact Φ is symmetric, and each row sums to zero over the atoms, since moving the whole crystal costs nothing. The raw one is asymmetric by 0.00065 eV/Å² in root mean square and 0.007 at most, and its sums miss zero by up to 0.0006. Both faults were taken out. That repair, weighted by the masses and applied to a mode's eigenvector, measures the mode's noise, which is taken as no less than the root-mean-square asymmetry divided by the mode's mean mass, weighted by the squared displacements. For the lowest mode its size is 4.14e-05 eV/Å²/amu, which is worth 521.47 × √4.14e-05 = 3.4 cm⁻¹. A mode whose frequency is under its own noise can't be told from zero.

Each site's own block of Φ gives the springs that hold it when all other atoms stand still, and the frequencies at which it would rattle alone:

| Site | Atoms | Principal springs (eV/Å²) | Lone frequencies (cm⁻¹) |
| --- | --- | --- | --- |
| O1 | 2 | 6.03 9.19 15.90 | 320 395 520 |
| O3 | 1 | 8.14 11.85 19.69 | 372 449 578 |
| O4 | 2 | 7.72 8.31 11.44 | 362 376 441 |
| O6 | 2 | 6.87 9.68 19.84 | 342 406 581 |
| O7 | 2 | 7.08 9.65 12.63 | 347 405 463 |
| O8 | 2 | 7.37 9.53 16.27 | 354 402 526 |
| O10 | 2 | 10.52 12.38 12.62 | 423 459 463 |
| Sc1 | 2 | 7.34 13.57 15.66 | 211 286 308 |
| Pd1 | 2 | 8.29 27.63 32.19 | 146 266 287 |
| Th1 | 2 | 9.71 13.34 20.36 | 107 125 154 |
| Th2 | 2 | 10.84 19.85 25.34 | 113 153 172 |

### The modes

Where an element has no stable isotope, one isotope's mass is used: Th-232. Dividing Φ by the square roots of the two masses gives the dynamical matrix, whose eigenvalues are the squared frequencies. Three are the crystal's rigid translations, which leaves 60 optical modes. The matrix was first split by the point group's representations, so that each mode has a label however close two frequencies lie. By symmetry the optical modes are 30A + 30B, allowed in both Raman and infrared spectra.

For the highest mode the eigenvalue is 1.5354 eV/Å²/amu, and 521.47 × √1.5354 = 646.2 cm⁻¹. These are transverse frequencies, without the field of a long polar wave. The number of atoms that take part is the inverse of the sum of the squares of their shares of the kinetic energy.

| Mode | cm⁻¹ | THz | Symmetry | Allowed in | Atoms taking part | Kinetic energy and motion |
| --- | --- | --- | --- | --- | --- | --- |
| 1 | 85.9 | 2.57 | A | Raman and infrared | 5.1 | Th 83% |
| 2 | 89.0 | 2.67 | B | Raman and infrared | 3.9 | Th 80% |
| 3 | 92.1 | 2.76 | B | Raman and infrared | 5.5 | Th 78% |
| 4 | 93.6 | 2.81 | A | Raman and infrared | 4.7 | Th 84% |
| 5 | 99.1 | 2.97 | A | Raman and infrared | 5.0 | Th 89% |
| 6 | 105.6 | 3.16 | B | Raman and infrared | 5.9 | Th 73% |
| 7 | 111.5 | 3.34 | B | Raman and infrared | 7.2 | Th 47%, Pd 34% |
| 8 | 113.0 | 3.39 | A | Raman and infrared | 4.8 | Pd 57%, Th 31% |
| 9 | 115.2 | 3.45 | B | Raman and infrared | 5.2 | Pd 55%, Th 33% |
| 10 | 129.7 | 3.89 | A | Raman and infrared | 5.4 | Th 78% |
| 11 | 153.6 | 4.61 | B | Raman and infrared | 6.8 | Pd 46%, Th 37% |
| 12 | 154.6 | 4.63 | A | Raman and infrared | 10.4 | Th 28%, Pd 27%, Sc 23% |
| 13 | 162.7 | 4.88 | A | Raman and infrared | 6.9 | Sc 45%, Th 29%, Pd 16% |
| 14 | 168.2 | 5.04 | B | Raman and infrared | 5.9 | Th 72%, Pd 15% |
| 15 | 174.6 | 5.24 | A | Raman and infrared | 7.4 | Th 41%, Pd 36% |
| 16 | 204.3 | 6.12 | B | Raman and infrared | 4.0 | Sc 68%, Pd 19% |
| 17 | 205.3 | 6.16 | A | Raman and infrared | 5.1 | Pd 60%, Th 19% |
| 18 | 220.9 | 6.62 | B | Raman and infrared | 6.8 | Sc 49%, O 30%, Th 17% |
| 19 | 235.2 | 7.05 | A | Raman and infrared | 9.3 | O 41%, Sc 36%, Th 20% |
| 20 | 263.9 | 7.91 | B | Raman and infrared | 13.6 | O 69%, Sc 20% |
| 21 | 266.0 | 7.97 | A | Raman and infrared | 8.8 | O 69%, Sc 27%; stretches Sc–O |
| 22 | 282.0 | 8.45 | B | Raman and infrared | 11.0 | O 91% |
| 23 | 282.2 | 8.46 | A | Raman and infrared | 6.6 | Sc 51%, O 36% |
| 24 | 289.1 | 8.67 | A | Raman and infrared | 8.2 | O 73%, Sc 19% |
| 25 | 299.3 | 8.97 | A | Raman and infrared | 6.6 | O 94% |
| 26 | 300.3 | 9.00 | B | Raman and infrared | 10.2 | O 82%, Sc 15% |
| 27 | 303.2 | 9.09 | B | Raman and infrared | 10.1 | O 93% |
| 28 | 307.4 | 9.22 | B | Raman and infrared | 6.7 | Sc 50%, O 41% |
| 29 | 315.0 | 9.44 | B | Raman and infrared | 10.0 | O 89% |
| 30 | 318.9 | 9.56 | A | Raman and infrared | 11.1 | O 88% |
| 31 | 336.5 | 10.09 | A | Raman and infrared | 10.0 | O 84% |
| 32 | 347.2 | 10.41 | B | Raman and infrared | 10.8 | O 87% |
| 33 | 348.9 | 10.46 | A | Raman and infrared | 11.3 | O 80%, Sc 19%; stretches Sc–O |
| 34 | 354.9 | 10.64 | B | Raman and infrared | 11.3 | O 91% |
| 35 | 375.1 | 11.25 | B | Raman and infrared | 13.1 | O 84%; stretches Sc–O |
| 36 | 376.1 | 11.28 | B | Raman and infrared | 9.1 | O 94% |
| 37 | 383.4 | 11.50 | A | Raman and infrared | 10.8 | O 93% |
| 38 | 397.5 | 11.92 | B | Raman and infrared | 7.3 | O 99% |
| 39 | 403.4 | 12.09 | A | Raman and infrared | 6.8 | O 95% |
| 40 | 408.6 | 12.25 | A | Raman and infrared | 7.6 | O 97% |
| 41 | 417.5 | 12.52 | B | Raman and infrared | 11.5 | O 95% |
| 42 | 421.6 | 12.64 | A | Raman and infrared | 9.8 | O 98% |
| 43 | 435.7 | 13.06 | B | Raman and infrared | 11.3 | O 94% |
| 44 | 446.4 | 13.38 | A | Raman and infrared | 8.4 | O 96% |
| 45 | 450.5 | 13.50 | A | Raman and infrared | 7.5 | O 96% |
| 46 | 462.8 | 13.87 | B | Raman and infrared | 9.6 | O 95% |
| 47 | 468.1 | 14.03 | B | Raman and infrared | 6.1 | O 98% |
| 48 | 482.6 | 14.47 | A | Raman and infrared | 2.9 | O 92% |
| 49 | 485.3 | 14.55 | A | Raman and infrared | 8.9 | O 97% |
| 50 | 490.8 | 14.71 | A | Raman and infrared | 5.7 | O 97% |
| 51 | 494.6 | 14.83 | B | Raman and infrared | 8.3 | O 99% |
| 52 | 535.3 | 16.05 | A | Raman and infrared | 6.2 | O 92%; stretches Pd–O |
| 53 | 543.8 | 16.30 | B | Raman and infrared | 5.3 | O 93%; stretches Pd–O |
| 54 | 573.4 | 17.19 | A | Raman and infrared | 12.2 | O 87% |
| 55 | 581.9 | 17.45 | B | Raman and infrared | 7.0 | O 97% |
| 56 | 587.8 | 17.62 | B | Raman and infrared | 8.3 | O 95%; stretches Pd–O |
| 57 | 597.5 | 17.91 | A | Raman and infrared | 6.5 | O 96% |
| 58 | 615.0 | 18.44 | B | Raman and infrared | 2.9 | O 90%; stretches Pd–O |
| 59 | 634.3 | 19.01 | B | Raman and infrared | 5.3 | O 95%; stretches Pd–O and Sc–O |
| 60 | 646.2 | 19.37 | A | Raman and infrared | 4.6 | O 92%; stretches Pd–O and Sc–O |

The eigenvectors of the lowest and highest modes follow, weighted by mass and of unit length, with one partner of any degenerate set:

| Atom | 86 cm⁻¹ (A) | 89 cm⁻¹ (B) | 92 cm⁻¹ (B) | 634 cm⁻¹ (B) | 646 cm⁻¹ (A) |
| --- | --- | --- | --- | --- | --- |
| O1 | 0.000 -0.022 -0.048 | 0.028 -0.034 -0.001 | -0.008 0.111 0.002 | 0.086 -0.038 -0.193 | -0.266 0.073 0.112 |
| O2 | 0.000 -0.022 0.048 | 0.028 0.034 -0.001 | -0.008 -0.111 0.002 | 0.086 0.038 -0.193 | 0.266 0.073 -0.112 |
| O3 | 0.000 -0.054 0.000 | 0.009 0.000 -0.022 | 0.032 0.000 0.021 | 0.312 0.000 0.102 | 0.000 -0.057 0.000 |
| O4 | -0.001 -0.001 0.106 | -0.004 0.038 -0.007 | 0.012 -0.082 0.004 | 0.078 -0.002 0.045 | 0.041 -0.009 -0.006 |
| O5 | 0.001 -0.001 -0.106 | -0.004 -0.038 -0.007 | 0.012 0.082 0.004 | 0.078 0.002 0.045 | -0.041 -0.009 0.006 |
| O6 | -0.007 0.026 0.079 | 0.028 0.068 0.029 | -0.026 -0.102 0.001 | -0.430 0.309 -0.073 | 0.448 -0.326 0.078 |
| O7 | -0.032 -0.010 -0.087 | -0.012 0.034 0.004 | -0.001 0.082 -0.002 | 0.058 -0.014 0.012 | -0.157 0.012 -0.047 |
| O8 | -0.011 -0.017 0.039 | 0.000 0.091 0.001 | -0.024 0.003 0.022 | 0.143 0.049 -0.041 | 0.066 0.021 -0.002 |
| O9 | 0.007 0.026 -0.079 | 0.028 -0.068 0.029 | -0.026 0.102 0.001 | -0.430 -0.309 -0.073 | -0.448 -0.326 -0.078 |
| O10 | 0.041 0.025 -0.028 | -0.008 -0.034 0.038 | 0.014 0.069 -0.015 | -0.189 0.079 0.093 | -0.073 0.070 0.122 |
| O11 | 0.011 -0.017 -0.039 | 0.000 -0.091 0.001 | -0.024 -0.003 0.022 | 0.143 -0.049 -0.041 | -0.066 0.021 0.002 |
| O12 | -0.041 0.025 0.028 | -0.008 0.034 0.038 | 0.014 -0.069 -0.015 | -0.189 -0.079 0.093 | 0.073 0.070 -0.122 |
| O13 | 0.032 -0.010 0.087 | -0.012 -0.034 0.004 | -0.001 -0.082 -0.002 | 0.058 0.014 0.012 | 0.157 0.012 0.047 |
| Sc1 | 0.136 0.052 -0.037 | -0.014 -0.102 0.054 | 0.014 0.112 -0.028 | 0.109 0.052 0.027 | 0.045 0.057 -0.047 |
| Sc2 | -0.136 0.052 0.037 | -0.014 0.102 0.054 | 0.014 -0.112 -0.028 | 0.109 -0.052 0.027 | -0.045 0.057 0.047 |
| Pd1 | -0.009 -0.087 -0.133 | 0.072 -0.223 0.089 | -0.029 0.223 0.005 | -0.008 0.060 0.069 | 0.163 0.040 0.007 |
| Pd2 | 0.009 -0.087 0.133 | 0.072 0.223 0.089 | -0.029 -0.223 0.005 | -0.008 -0.060 0.069 | -0.163 0.040 -0.007 |
| Th1 | 0.100 -0.044 0.355 | -0.042 -0.552 -0.203 | -0.001 -0.347 0.016 | -0.041 0.001 -0.001 | -0.029 -0.003 0.001 |
| Th2 | -0.184 0.086 0.487 | -0.009 0.206 0.105 | 0.019 -0.520 -0.012 | 0.024 -0.002 -0.030 | -0.036 0.000 0.000 |
| Th3 | 0.184 0.086 -0.487 | -0.009 -0.206 0.105 | 0.019 0.520 -0.012 | 0.024 0.002 -0.030 | 0.036 0.000 0.000 |
| Th4 | -0.100 -0.044 -0.355 | -0.042 0.552 -0.203 | -0.001 0.347 0.016 | -0.041 -0.001 -0.001 | 0.029 -0.003 -0.001 |

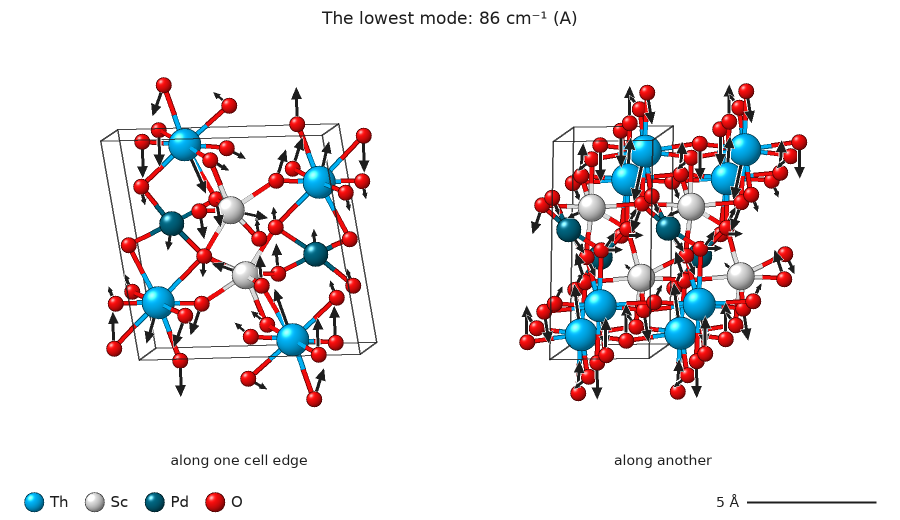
The lowest mode of polymorph F3 of Th4Sc2Pd2O13, at 86 cm⁻¹ (A). Its kinetic energy and motion: Th 83%. The arrows give the atoms' displacements, much enlarged and seen along two edges of the cell. Those under 15% of the largest are left out.

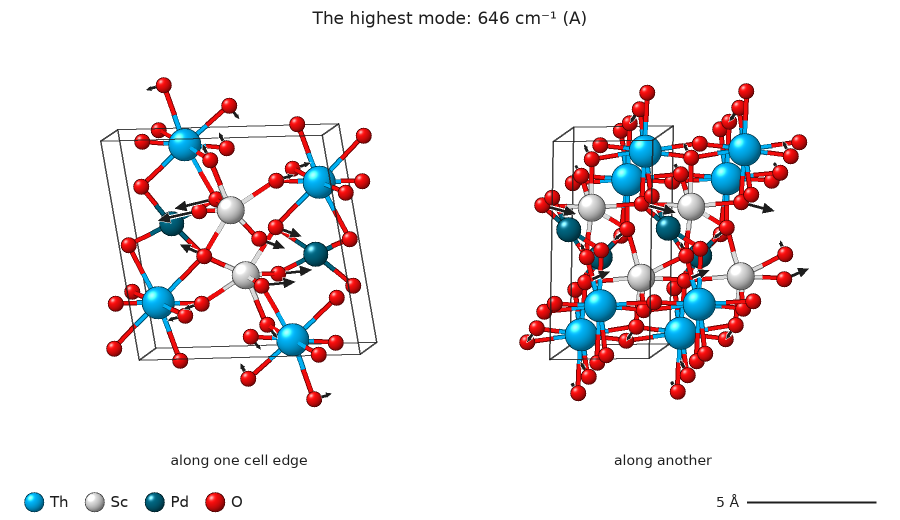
The highest mode of polymorph F3 of Th4Sc2Pd2O13, at 646 cm⁻¹ (A). Its kinetic energy and motion: O 92%; stretches Pd–O and Sc–O. The arrows give the atoms' displacements, much enlarged and seen along two edges of the cell. Those under 15% of the largest are left out.

### Convergence and error bars

To test the settings, a mode was frozen in, by 0.03 Å for the atom that moves most, in both senses. The table has its normal coordinate Q in Å √amu, and the returned forces projected on it, in eV/(Å √amu). The frequency is 521.47 times the root of (F₋ − F₊)/2Q.

| Mode | k-mesh | Cutoff (eV) | Q | F₊ | F₋ | cm⁻¹ |
| --- | --- | --- | --- | --- | --- | --- |
| 303 cm⁻¹ (B) | 6×3×3 | 500 | 0.29504 | -0.099857 | 0.099857 | 303.37 |
| 303 cm⁻¹ (B) | 9×4×4 | 500 | 0.29504 | -0.099856 | 0.099858 | 303.37 |
| 303 cm⁻¹ (B) | 6×3×3 | 650 | 0.29504 | -0.099816 | 0.099815 | 303.31 |
| 646 cm⁻¹ (A) | 6×3×3 | 500 | 0.21439 | -0.323344 | 0.335920 | 646.62 |
| 646 cm⁻¹ (A) | 9×4×4 | 500 | 0.21439 | -0.323344 | 0.335919 | 646.62 |
| 646 cm⁻¹ (A) | 6×3×3 | 650 | 0.21439 | -0.323346 | 0.335791 | 646.55 |

So the mode at 303 cm⁻¹ (B) moves by 0.00 for the finer mesh, 0.06 for the higher cutoff, 0.16 for freezing the mode in place of single atoms and 0.04 for the noise in the force constants, which add in quadrature to ±0.2 cm⁻¹.

So the mode at 646 cm⁻¹ (A) moves by 0.00 for the finer mesh, 0.06 for the higher cutoff, 0.46 for freezing the mode in place of single atoms and 0.03 for the noise in the force constants, which add in quadrature to ±0.5 cm⁻¹.

The error bars are numerical, and rounded up. They leave out the functional's own error, which is usually the larger, and all effects of temperature.

### Against the learned potential

The search for structures calculated the same modes in its learned interatomic potential, PET-OMat (pet-omat-s v1.0.0), an open potential that learned PBE, and returned the frequencies in the last column.

| Place | DFT (cm⁻¹) | Potential (cm⁻¹) |
| --- | --- | --- |
| 1 | 86 | 77 |
| 2 | 89 | 86 |
| 3 | 92 | 88 |
| 4 | 94 | 89 |
| 5 | 99 | 93 |
| 6 | 106 | 96 |
| 7 | 112 | 105 |
| 8 | 113 | 108 |
| 9 | 115 | 112 |
| 10 | 130 | 122 |
| 11 | 154 | 145 |
| 12 | 155 | 146 |
| 13 | 163 | 155 |
| 14 | 168 | 159 |
| 15 | 175 | 165 |
| 16 | 204 | 192 |
| 17 | 205 | 195 |
| 18 | 221 | 209 |
| 19 | 235 | 226 |
| 20 | 264 | 248 |
| 21 | 266 | 251 |
| 22 | 282 | 264 |
| 23 | 282 | 264 |
| 24 | 289 | 275 |
| 25 | 299 | 278 |
| 26 | 300 | 283 |
| 27 | 303 | 285 |
| 28 | 307 | 291 |
| 29 | 315 | 300 |
| 30 | 319 | 301 |
| 31 | 337 | 317 |
| 32 | 347 | 328 |
| 33 | 349 | 329 |
| 34 | 355 | 339 |
| 35 | 375 | 354 |
| 36 | 376 | 358 |
| 37 | 383 | 363 |
| 38 | 398 | 376 |
| 39 | 403 | 385 |
| 40 | 409 | 388 |
| 41 | 417 | 399 |
| 42 | 422 | 401 |
| 43 | 436 | 413 |
| 44 | 446 | 421 |
| 45 | 450 | 430 |
| 46 | 463 | 439 |
| 47 | 468 | 446 |
| 48 | 483 | 450 |
| 49 | 485 | 459 |
| 50 | 491 | 470 |
| 51 | 495 | 473 |
| 52 | 535 | 507 |
| 53 | 544 | 520 |
| 54 | 573 | 547 |
| 55 | 582 | 554 |
| 56 | 588 | 562 |
| 57 | 597 | 566 |
| 58 | 615 | 586 |
| 59 | 634 | 600 |
| 60 | 646 | 613 |

Paired in order of frequency, the learned potential's 60 optical modes differ from DFT's by 19 cm⁻¹ in root mean square, and by 34 at most. Above 100 cm⁻¹ the potential is 5.2% lower at the median. Its lowest is 77 cm⁻¹ and its highest 613. Each method is on its own relaxed cell.

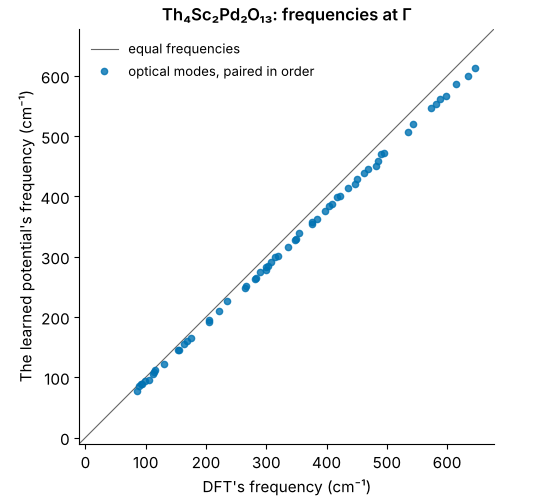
The optical frequencies at Γ of polymorph F3 of Th4Sc2Pd2O13, in the learned potential against DFT, paired in order of frequency and not by symmetry. An imaginary frequency is drawn as negative.

```
Our DFT code, r²SCAN+rVV10, a relaxation of the cell and the atoms: 21 atoms (C2 at rest), 6×3×3 k-points, 500 eV, 6 s on one NVIDIA H100 GPU
Our DFT code, r²SCAN+rVV10, the forces and stress at rest: 21 atoms (C2 at rest), 6×3×3 k-points, 500 eV, 4 s on one NVIDIA H100 GPU
Our DFT code, r²SCAN+rVV10, the forces of a displaced cell: 21 atoms (C2 at rest), 6×3×3 k-points, 500 eV, 4 s (median of 63 runs) on one NVIDIA H100 GPU
Our DFT code, r²SCAN+rVV10, the forces of a frozen mode: 21 atoms (C2 at rest), 6×3×3 k-points, 500 eV, 4 s (median of 4 runs) on one NVIDIA H100 GPU
Our DFT code, r²SCAN+rVV10, the forces of a frozen mode: 21 atoms (C2 at rest), 9×4×4 k-points, 500 eV, 4 s (median of 4 runs) on one NVIDIA H100 GPU
Our DFT code, r²SCAN+rVV10, the forces of a frozen mode: 21 atoms (C2 at rest), 6×3×3 k-points, 650 eV, 4 s (median of 4 runs) on one NVIDIA H100 GPU
```

### Limits

Only Γ was calculated, so these modes say nothing of distortions that enlarge the cell. They are harmonic, at 0 K.

## The vibrations under pressure: polymorph F3 of Th4Sc2Pd2O13

The state of this polymorph that was run is F3-1.

The modes are from r²SCAN+rVV10, in our DFT code.

Pressure shortens bonds and usually raises their frequencies, and a mode that falls instead may point to a coming distortion. The elastic constants and the atoms' shifts under strain, from strained cells, gave the cell and the atoms for a small pressure of each sign. Each of those cells then had its force constants calculated as the relaxed one had, by displacements of 0.015 Å in r²SCAN+rVV10, in our DFT code.

### The squeezed cell

Its vectors, as rows in Å, are:

```
 0.0000  -3.8784   0.0000
-8.3631   1.9392  -0.0053
 1.3201   0.0000  -8.5072
```

It returned this stress in GPa, positive in tension:

```
-2.0564   0.0000  -0.0034
 0.0000  -2.0556   0.0000
-0.0034   0.0000  -2.0511
```

So its pressure is +2.0555 GPa from the relaxed cell's -0.0011, at a volume -1.20% from it. The largest force left on an atom is 2.0 meV/Å. Its displaced cells returned these forces in eV/Å, with the shifts in Å:

```
at rest
O1 -0.00032 0.00006 0.00071
O2 0.00032 0.00006 -0.00071
O3 0.00002 0.00018 0.00000
O4 -0.00059 0.00054 -0.00167
O5 0.00059 0.00054 0.00166
O6 0.00155 0.00075 0.00051
O7 0.00097 -0.00074 -0.00105
O8 -0.00030 -0.00058 -0.00055
O9 -0.00156 0.00074 -0.00051
O10 0.00108 -0.00055 0.00040
O11 0.00029 -0.00059 0.00056
O12 -0.00107 -0.00054 -0.00040
O13 -0.00097 -0.00075 0.00105
Sc1 0.00111 -0.00005 -0.00169
Sc2 -0.00110 -0.00004 0.00168
Pd1 0.00051 -0.00038 0.00073
Pd2 -0.00052 -0.00038 -0.00074
Th1 -0.00073 0.00079 0.00057
Th2 -0.00137 0.00008 0.00055
Th3 0.00137 0.00008 -0.00055
Th4 0.00072 0.00079 -0.00057

O1 moved by 0.00000 -0.01500 0.00000
O1 -0.03768 0.10943 0.02640
O2 0.00091 -0.00453 -0.00173
O3 -0.00102 0.00549 0.00643
O4 -0.00221 0.00057 -0.00341
O5 0.00102 -0.00012 -0.00028
O6 0.01130 0.00068 -0.00342
O7 0.00605 -0.02207 0.00775
O8 -0.00160 -0.00020 0.00069
O9 0.00372 -0.01795 -0.00322
O10 -0.00001 -0.00155 0.00349
O11 0.00645 0.00628 -0.00502
O12 -0.00298 0.00003 0.00541
O13 0.00426 -0.00061 0.00276
Sc1 -0.00308 -0.00932 -0.00480
Sc2 -0.01504 0.00394 0.00678
Pd1 0.02412 -0.06367 -0.03884
Pd2 0.00027 -0.00032 -0.00123
Th1 -0.00435 0.00096 0.00142
Th2 0.00026 0.00008 -0.00058
Th3 0.00417 -0.00084 -0.00259
Th4 0.00545 -0.00625 0.00398

O1 moved by 0.00000 0.01500 0.00000
O1 0.03742 -0.11120 -0.02587
O2 -0.00013 0.00464 0.00046
O3 0.00101 -0.00512 -0.00650
O4 0.00110 0.00051 0.00010
O5 0.00012 0.00121 0.00359
O6 -0.00815 0.00077 0.00454
O7 -0.00438 0.02054 -0.01056
O8 0.00103 -0.00095 -0.00177
O9 -0.00695 0.01933 0.00294
O10 0.00217 0.00044 -0.00277
O11 -0.00595 -0.00766 0.00616
O12 0.00091 -0.00113 -0.00644
O13 -0.00624 -0.00090 -0.00071
Sc1 0.00533 0.00926 0.00130
Sc2 0.01373 -0.00259 -0.00399
Pd1 -0.02427 0.06381 0.04176
Pd2 -0.00132 -0.00042 -0.00026
Th1 0.00284 0.00064 -0.00027
Th2 -0.00311 0.00009 0.00174
Th3 -0.00138 0.00100 0.00169
Th4 -0.00379 0.00771 -0.00513

O1 moved by -0.01461 0.00339 -0.00001
O1 0.18356 -0.06328 -0.04949
O2 -0.01257 0.00057 -0.00536
O3 -0.00938 0.00175 0.00199
O4 -0.01006 0.00044 -0.00756
O5 0.00495 0.00125 -0.00247
O6 -0.04543 0.00755 0.02362
O7 0.01666 0.00711 -0.00778
O8 -0.01106 -0.00219 0.00030
O9 0.01547 0.00152 -0.01271
O10 0.00793 -0.00129 -0.00684
O11 -0.00694 0.00553 0.01303
O12 -0.00100 -0.00010 0.00726
O13 -0.01380 -0.00227 -0.00429
Sc1 -0.01451 0.00346 0.00313
Sc2 -0.01014 -0.01017 -0.01490
Pd1 -0.10468 0.05115 0.06882
Pd2 0.00920 -0.00346 -0.00003
Th1 0.01768 0.00032 0.00381
Th2 0.01024 0.00005 -0.00285
Th3 -0.01632 -0.00009 -0.00361
Th4 -0.00979 0.00216 -0.00408

O1 moved by 0.01461 -0.00339 0.00001
O1 -0.17997 0.05977 0.04607
O2 0.01331 -0.00049 0.00391
O3 0.00920 -0.00139 -0.00195
O4 0.00881 0.00065 0.00422
O5 -0.00368 -0.00014 0.00584
O6 0.04934 -0.00614 -0.02318
O7 -0.01439 -0.00860 0.00603
O8 0.01044 0.00102 -0.00139
O9 -0.01834 -0.00016 0.01124
O10 -0.00586 0.00019 0.00774
O11 0.00727 -0.00640 -0.01139
O12 -0.00119 -0.00100 -0.00794
O13 0.01179 0.00076 0.00639
Sc1 0.01769 -0.00377 -0.00500
Sc2 0.00875 0.01066 0.01794
Pd1 0.10019 -0.04851 -0.06223
Pd2 -0.01021 0.00269 -0.00148
Th1 -0.01900 0.00124 -0.00269
Th2 -0.01285 0.00012 0.00384
Th3 0.01892 0.00025 0.00228
Th4 0.00979 -0.00072 0.00171

O1 moved by 0.00230 0.00000 -0.01482
O1 -0.06883 0.02977 0.19666
O2 -0.00270 0.00120 0.00951
O3 0.00294 0.00641 0.01169
O4 -0.00558 0.00061 -0.01318
O5 0.00202 0.00070 -0.01274
O6 0.03767 -0.00367 -0.00602
O7 -0.00589 0.01092 -0.03197
O8 -0.01060 -0.00205 0.00341
O9 0.00716 -0.00131 -0.02067
O10 0.00343 -0.00034 -0.01343
O11 0.01476 -0.01193 -0.00610
O12 0.00114 -0.00059 -0.00831
O13 -0.01072 -0.00253 -0.00873
Sc1 0.00147 0.00416 -0.02575
Sc2 -0.01730 0.00766 -0.02021
Pd1 0.04337 -0.04546 -0.08444
Pd2 -0.00176 0.00449 -0.00485
Th1 -0.00513 0.00187 0.00578
Th2 -0.00098 0.00041 0.01431
Th3 -0.00440 0.00015 0.02826
Th4 0.01993 -0.00044 -0.01325

O1 moved by -0.00230 0.00000 0.01482
O1 0.07086 -0.03346 -0.19947
O2 0.00319 -0.00112 -0.01101
O3 -0.00283 -0.00613 -0.01175
O4 0.00437 0.00047 0.00982
O5 -0.00085 0.00040 0.01599
O6 -0.03420 0.00514 0.00721
O7 0.00771 -0.01211 0.02953
O8 0.00991 0.00087 -0.00446
O9 -0.01036 0.00303 0.01993
O10 -0.00127 -0.00076 0.01428
O11 -0.01452 0.01100 0.00731
O12 -0.00329 -0.00049 0.00761
O13 0.00904 0.00109 0.01096
Sc1 0.00238 -0.00478 0.02482
Sc2 0.01569 -0.00719 0.02288
Pd1 -0.04646 0.04787 0.08880
Pd2 0.00079 -0.00520 0.00330
Th1 0.00361 -0.00030 -0.00452
Th2 -0.00168 -0.00024 -0.01332
Th3 0.00708 0.00001 -0.02925
Th4 -0.01917 0.00189 0.01130

O3 moved by -0.01461 0.00339 -0.00001
O1 -0.01037 -0.00207 0.00056
O2 -0.00865 -0.00017 0.00224
O3 0.25834 -0.04575 0.07006
O4 0.00185 0.00028 0.00750
O5 0.00195 0.00104 0.01118
O6 -0.01337 0.01374 -0.01063
O7 -0.00570 -0.00010 -0.00100
O8 0.01727 -0.00028 0.00025
O9 -0.01333 -0.01566 -0.00886
O10 -0.00196 -0.00172 -0.00515
O11 0.01747 0.00545 -0.00129
O12 -0.00367 0.00058 -0.00652
O13 -0.00610 -0.00170 0.00162
Sc1 0.01612 0.00205 -0.00389
Sc2 0.01388 -0.00288 -0.00034
Pd1 -0.09993 -0.03434 -0.02865
Pd2 -0.13181 0.07809 -0.05020
Th1 -0.01763 0.00331 0.00459
Th2 -0.00410 -0.00017 0.00989
Th3 0.00179 0.00049 0.00841
Th4 -0.01205 -0.00018 0.00023

O3 moved by 0.01461 -0.00339 0.00001
O1 0.00995 0.00230 0.00088
O2 0.00911 0.00025 -0.00357
O3 -0.25386 0.03632 -0.06763
O4 -0.00302 0.00079 -0.01083
O5 -0.00078 0.00005 -0.00788
O6 0.01588 -0.01173 0.01118
O7 0.00760 -0.00137 -0.00111
O8 -0.01752 -0.00086 -0.00104
O9 0.01062 0.01764 0.00824
O10 0.00408 0.00064 0.00598
O11 -0.01728 -0.00660 0.00226
O12 0.00155 -0.00165 0.00566
O13 0.00421 0.00021 0.00048
Sc1 -0.01391 -0.00219 0.00048
Sc2 -0.01609 0.00271 0.00369
Pd1 0.10498 0.03640 0.03171
Pd2 0.12240 -0.07293 0.04447
Th1 0.01576 -0.00175 -0.00239
Th2 0.00116 0.00033 -0.00876
Th3 0.00109 -0.00032 -0.00949
Th4 0.01404 0.00176 -0.00236

O3 moved by 0.00230 0.00000 -0.01482
O1 0.00470 0.00663 0.01287
O2 0.00523 -0.00645 0.01122
O3 0.02934 0.00035 0.15501
O4 -0.00062 0.00040 -0.02485
O5 0.00076 0.00069 -0.02173
O6 -0.00539 0.00662 0.00714
O7 0.01165 -0.00267 -0.00291
O8 -0.01947 -0.00173 -0.01208
O9 -0.00859 -0.00514 0.00590
O10 0.00252 -0.00063 -0.00172
O11 -0.01837 0.00066 -0.01081
O12 0.00036 -0.00047 -0.00241
O13 0.00939 0.00110 -0.00087
Sc1 -0.00207 0.00121 -0.00576
Sc2 -0.00447 -0.00123 -0.00259
Pd1 -0.01143 -0.02858 -0.04555
Pd2 -0.01285 0.02746 -0.04660
Th1 0.00771 0.00025 -0.01544
Th2 -0.00078 0.00029 0.01079
Th3 0.00163 -0.00010 0.00998
Th4 0.01074 0.00136 -0.01962

O4 moved by 0.00000 -0.01500 0.00000
O1 -0.00050 0.00009 0.00071
O2 -0.00020 -0.00063 -0.00091
O3 -0.00038 -0.00037 -0.00014
O4 0.00375 0.12789 0.00074
O5 0.00009 0.01036 0.00183
O6 0.00150 0.00153 0.00051
O7 0.00079 -0.00023 -0.00101
O8 -0.00208 -0.02601 -0.00191
O9 -0.00172 0.00077 -0.00048
O10 0.00061 0.00009 0.00012
O11 -0.00004 -0.00020 0.00061
O12 -0.00078 -0.01248 -0.00087
O13 -0.00149 -0.02539 -0.00098
Sc1 0.00145 -0.00038 -0.00170
Sc2 -0.00093 -0.00013 0.00194
Pd1 0.00077 -0.00042 0.00075
Pd2 0.00070 -0.00185 -0.00014
Th1 -0.00060 -0.01421 0.00031
Th2 -0.00438 -0.04511 0.00166
Th3 0.00169 0.00014 -0.00062
Th4 0.00178 -0.01345 -0.00044

O4 moved by 0.00000 0.01500 0.00000
O1 -0.00030 0.00002 0.00061
O2 0.00091 0.00070 -0.00043
O3 0.00039 0.00068 0.00026
O4 -0.00090 -0.12667 -0.00513
O5 0.00048 -0.00927 0.00160
O6 0.00146 -0.00005 0.00087
O7 0.00101 -0.00124 -0.00109
O8 0.00193 0.02482 0.00179
O9 -0.00143 0.00070 -0.00056
O10 0.00114 -0.00120 0.00036
O11 0.00051 -0.00096 0.00053
O12 -0.00147 0.01141 0.00005
O13 -0.00046 0.02394 0.00199
Sc1 0.00083 0.00030 -0.00158
Sc2 -0.00110 0.00003 0.00137
Pd1 0.00030 -0.00034 0.00069
Pd2 -0.00173 0.00115 -0.00134
Th1 -0.00097 0.01579 0.00035
Th2 -0.00186 0.04514 0.00034
Th3 0.00144 0.00003 -0.00049
Th4 -0.00018 0.01502 -0.00021

O4 moved by -0.01461 0.00339 -0.00001
O1 -0.01008 -0.00156 -0.00569
O2 0.00489 -0.00023 0.00148
O3 0.00196 -0.00201 0.00046
O4 0.15983 -0.02678 -0.02379
O5 -0.05260 -0.00142 0.01463
O6 -0.00099 -0.00121 0.01424
O7 -0.01312 0.00056 -0.00133
O8 0.02410 0.00568 -0.00199
O9 -0.00422 -0.00030 -0.00244
O10 -0.01696 -0.00099 -0.01142
O11 -0.00304 0.00002 0.00299
O12 -0.05272 0.00184 0.01346
O13 0.01537 0.00540 -0.01611
Sc1 0.00491 0.00039 0.00532
Sc2 0.01018 0.00081 -0.00969
Pd1 0.00255 -0.00005 0.00023
Pd2 -0.00776 0.00143 0.00074
Th1 -0.03164 0.00448 0.00028
Th2 -0.05653 0.01010 0.00235
Th3 0.03743 0.00019 0.00391
Th4 -0.01156 0.00365 0.01237

O4 moved by 0.01461 -0.00339 0.00001
O1 0.00949 0.00169 0.00720
O2 -0.00419 0.00035 -0.00281
O3 -0.00202 0.00234 -0.00032
O4 -0.16086 0.02619 0.01914
O5 0.05512 0.00264 -0.01171
O6 0.00411 0.00266 -0.01318
O7 0.01506 -0.00205 -0.00072
O8 -0.02490 -0.00693 0.00065
O9 0.00112 0.00179 0.00138
O10 0.01920 -0.00010 0.01215
O11 0.00347 -0.00117 -0.00192
O12 0.04968 -0.00292 -0.01391
O13 -0.01704 -0.00676 0.01839
Sc1 -0.00285 -0.00050 -0.00871
Sc2 -0.01245 -0.00087 0.01288
Pd1 -0.00148 -0.00073 0.00121
Pd2 0.00667 -0.00219 -0.00224
Th1 0.03054 -0.00286 0.00004
Th2 0.05157 -0.00845 -0.00040
Th3 -0.03466 -0.00002 -0.00482
Th4 0.01441 -0.00209 -0.01230

O4 moved by 0.00230 0.00000 -0.01482
O1 -0.00511 -0.00142 -0.01079
O2 -0.00511 0.00206 -0.01622
O3 0.00929 0.00135 -0.02202
O4 -0.04823 0.00313 0.13660
O5 0.02235 0.00040 0.01989
O6 0.00206 0.00160 -0.00470
O7 -0.00633 0.00066 0.00337
O8 -0.00221 0.00256 -0.02638
O9 -0.00347 -0.00059 -0.00079
O10 0.00468 -0.00040 0.00953
O11 0.02014 -0.00335 -0.00152
O12 0.02117 -0.00060 0.00279
O13 -0.02441 -0.00433 -0.01460
Sc1 0.01418 0.00057 0.00765
Sc2 -0.00031 -0.00014 0.01152
Pd1 -0.00341 0.00241 0.00249
Pd2 -0.00508 -0.00561 -0.00014
Th1 -0.00840 -0.00091 -0.01784
Th2 0.00717 0.00062 -0.05545
Th3 -0.01154 0.00028 -0.01393
Th4 0.02258 0.00174 -0.00946

O4 moved by -0.00230 0.00000 0.01482
O1 0.00454 0.00154 0.01216
O2 0.00558 -0.00191 0.01461
O3 -0.00911 -0.00095 0.02172
O4 0.04479 -0.00196 -0.13599
O5 -0.02136 0.00069 -0.01622
O6 0.00106 -0.00007 0.00542
O7 0.00835 -0.00216 -0.00554
O8 0.00174 -0.00368 0.02539
O9 0.00036 0.00209 -0.00014
O10 -0.00242 -0.00068 -0.00844
O11 -0.01916 0.00215 0.00271
O12 -0.02295 -0.00049 -0.00387
O13 0.02193 0.00273 0.01677
Sc1 -0.01181 -0.00068 -0.01106
Sc2 -0.00196 0.00006 -0.00791
Pd1 0.00433 -0.00316 -0.00101
Pd2 0.00411 0.00478 -0.00130
Th1 0.00849 0.00247 0.01433
Th2 -0.01037 -0.00045 0.05625
Th3 0.01404 -0.00012 0.01256
Th4 -0.02017 -0.00017 0.00954

O6 moved by 0.00000 -0.01500 0.00000
O1 0.00666 -0.00015 -0.00257
O2 0.00401 -0.01854 0.00244
O3 0.01513 0.00894 0.00830
O4 -0.00244 0.00133 -0.00109
O5 0.00163 0.00058 0.00317
O6 -0.08946 0.18499 -0.02927
O7 0.00816 -0.00069 0.00225
O8 -0.00121 0.00223 -0.00601
O9 0.00180 0.00396 0.00171
O10 0.00176 -0.00158 0.00295
O11 0.00080 -0.00126 0.00238
O12 -0.00123 -0.04902 0.00685
O13 -0.00231 -0.00136 0.00215
Sc1 -0.00109 -0.00159 -0.00089
Sc2 0.01446 -0.05441 -0.00888
Pd1 -0.00093 -0.00482 0.00158
Pd2 0.04168 -0.05955 0.02671
Th1 0.00313 0.00088 -0.00434
Th2 0.00642 -0.01050 -0.00459
Th3 -0.00108 -0.00060 -0.00766
Th4 -0.00588 0.00115 0.00481

O6 moved by 0.00000 0.01500 0.00000
O1 -0.00737 -0.00005 0.00417
O2 -0.00290 0.01874 -0.00302
O3 -0.01501 -0.00840 -0.00827
O4 0.00116 -0.00025 -0.00222
O5 -0.00050 0.00051 0.00012
O6 0.09522 -0.18520 0.02914
O7 -0.00672 -0.00075 -0.00469
O8 0.00047 -0.00339 0.00483
O9 -0.00489 -0.00250 -0.00273
O10 0.00052 0.00049 -0.00212
O11 -0.00030 0.00011 -0.00130
O12 -0.00082 0.04813 -0.00950
O13 0.00035 -0.00013 0.00018
Sc1 0.00316 0.00147 -0.00245
Sc2 -0.02070 0.05627 0.01308
Pd1 0.00206 0.00399 -0.00012
Pd2 -0.04144 0.05838 -0.02692
Th1 -0.00451 0.00071 0.00554
Th2 -0.00943 0.01071 0.00553
Th3 0.00387 0.00075 0.00678
Th4 0.00778 0.00041 -0.00603

O6 moved by -0.01461 0.00339 -0.00001
O1 -0.04744 0.00962 0.03014
O2 0.01748 -0.00085 0.00992
O3 -0.01648 0.00375 -0.01066
O4 -0.00276 0.00038 -0.00168
O5 -0.00235 0.00068 -0.00099
O6 0.23174 -0.12988 0.02724
O7 -0.01412 -0.00100 -0.00799
O8 -0.00910 -0.00175 0.00245
O9 -0.00353 -0.00322 -0.00256
O10 0.00547 -0.00038 0.00038
O11 -0.00595 0.00345 0.00136
O12 0.02132 0.01376 -0.01843
O13 -0.00081 -0.00089 0.00736
Sc1 -0.00144 0.00149 -0.01405
Sc2 -0.04747 0.03539 0.00346
Pd1 0.00900 -0.00127 -0.00520
Pd2 -0.12875 0.06634 -0.05538
Th1 -0.00100 0.00026 0.00823
Th2 -0.03388 0.00303 0.02002
Th3 0.00389 0.00040 0.01214
Th4 0.02619 0.00068 -0.00575

O6 moved by 0.01461 -0.00339 0.00001
O1 0.04611 -0.00935 -0.02820
O2 -0.01715 0.00111 -0.01171
O3 0.01694 -0.00374 0.01098
O4 0.00151 0.00071 -0.00162
O5 0.00354 0.00041 0.00431
O6 -0.23636 0.13377 -0.03189
O7 0.01597 -0.00047 0.00587
O8 0.00856 0.00064 -0.00363
O9 0.00057 0.00476 0.00160
O10 -0.00329 -0.00071 0.00050
O11 0.00641 -0.00455 -0.00005
O12 -0.02328 -0.01476 0.01801
O13 -0.00117 -0.00060 -0.00526
Sc1 0.00345 -0.00160 0.01083
Sc2 0.04353 -0.03306 0.00045
Pd1 -0.00815 0.00035 0.00656
Pd2 0.13726 -0.07203 0.05953
Th1 -0.00020 0.00134 -0.00715
Th2 0.03173 -0.00285 -0.02044
Th3 -0.00136 -0.00025 -0.01337
Th4 -0.02461 0.00088 0.00468

O6 moved by 0.00230 0.00000 -0.01482
O1 0.02952 -0.00536 -0.00696
O2 -0.01519 0.00369 -0.02460
O3 -0.00772 0.00441 0.00635
O4 0.01381 0.00036 -0.00460
O5 -0.00090 0.00048 0.00141
O6 -0.01043 -0.01349 0.15198
O7 0.00136 -0.00091 0.00566
O8 0.00709 -0.00600 0.01455
O9 -0.00298 -0.00096 -0.00676
O10 -0.00667 -0.00101 -0.01570
O11 0.00287 -0.00242 -0.00606
O12 -0.01693 -0.00218 -0.02435
O13 0.00300 -0.00040 -0.02072
Sc1 -0.00423 0.00039 0.02713
Sc2 0.00627 -0.00586 -0.04047
Pd1 0.00092 0.00397 0.00583
Pd2 -0.01455 0.02329 -0.04456
Th1 -0.00505 0.00052 0.01804
Th2 0.00596 0.00048 -0.03450
Th3 0.01679 0.00020 0.01328
Th4 -0.00291 0.00080 -0.01495

O6 moved by -0.00230 0.00000 0.01482
O1 -0.03035 0.00548 0.00813
O2 0.01618 -0.00404 0.02359
O3 0.00784 -0.00410 -0.00645
O4 -0.01473 0.00073 0.00124
O5 0.00210 0.00061 0.00194
O6 0.01043 0.01591 -0.14620
O7 0.00069 -0.00057 -0.00760
O8 -0.00756 0.00481 -0.01544
O9 -0.00019 0.00241 0.00566
O10 0.00863 -0.00009 0.01633
O11 -0.00221 0.00122 0.00707
O12 0.01433 0.00108 0.02345
O13 -0.00484 -0.00110 0.02251
Sc1 0.00669 -0.00042 -0.03062
Sc2 -0.00835 0.00550 0.04344
Pd1 0.00005 -0.00464 -0.00436
Pd2 0.01383 -0.02422 0.04272
Th1 0.00336 0.00104 -0.01660
Th2 -0.00623 -0.00034 0.03192
Th3 -0.01388 -0.00003 -0.01432
Th4 0.00421 0.00078 0.01358

O7 moved by 0.00000 -0.01500 0.00000
O1 0.00295 -0.02117 0.01320
O2 0.00176 0.00017 0.00127
O3 0.00077 0.00092 -0.00164
O4 0.00072 0.00104 -0.00014
O5 0.00007 -0.02414 0.00458
O6 0.00124 0.00082 0.00030
O7 -0.01492 0.11797 -0.01299
O8 0.00113 -0.01081 0.00049
O9 -0.00129 0.00014 -0.00072
O10 0.00137 -0.00033 0.00082
O11 0.00020 -0.00103 0.00035
O12 0.00074 0.00723 -0.00095
O13 -0.00021 -0.00070 0.00164
Sc1 0.00003 -0.00024 -0.00257
Sc2 -0.00185 -0.01637 0.00001
Pd1 0.00012 -0.00175 -0.00004
Pd2 -0.00154 -0.00115 -0.00071
Th1 -0.00135 0.00030 0.00004
Th2 -0.00324 0.00022 -0.00029
Th3 0.00225 -0.01407 0.00038
Th4 0.01104 -0.03704 -0.00301

O7 moved by 0.00000 0.01500 0.00000
O1 -0.00329 0.02144 -0.01107
O2 -0.00128 -0.00011 -0.00287
O3 -0.00087 -0.00052 0.00193
O4 -0.00219 0.00004 -0.00344
O5 0.00111 0.02520 -0.00241
O6 0.00177 0.00076 0.00072
O7 0.02092 -0.12017 0.01035
O8 -0.00192 0.00962 -0.00156
O9 -0.00187 0.00137 -0.00011
O10 0.00068 -0.00078 0.00004
O11 0.00048 -0.00013 0.00083
O12 -0.00342 -0.00827 0.00032
O13 -0.00178 -0.00080 0.00044
Sc1 0.00220 0.00016 -0.00085
Sc2 -0.00011 0.01621 0.00374
Pd1 0.00087 0.00094 0.00153
Pd2 0.00064 0.00040 -0.00078
Th1 -0.00002 0.00128 0.00118
Th2 0.00090 -0.00005 0.00140
Th3 0.00028 0.01421 -0.00197
Th4 -0.01310 0.03923 0.00257

O7 moved by -0.01461 0.00339 -0.00001
O1 0.01558 0.00994 -0.00627
O2 -0.01157 -0.00507 -0.01253
O3 -0.00605 0.00323 0.00988
O4 -0.01496 0.00032 -0.01149
O5 0.01695 0.00667 -0.01937
O6 -0.01170 0.00794 -0.00119
O7 0.18942 -0.04605 0.00425
O8 -0.05293 -0.00435 0.00859
O9 -0.00178 0.00218 0.00346
O10 -0.00017 -0.00064 0.00364
O11 0.00468 -0.00103 0.00079
O12 -0.04418 -0.00053 0.01985
O13 -0.00409 -0.00152 -0.00057
Sc1 0.00139 0.00076 -0.00035
Sc2 -0.03529 0.00158 0.00317
Pd1 -0.00462 -0.00081 0.00318
Pd2 0.01009 0.00204 -0.00611
Th1 0.00470 0.00089 0.00669
Th2 0.03011 -0.00023 0.00144
Th3 -0.03247 0.00335 -0.00671
Th4 -0.05309 0.02135 -0.00036

O7 moved by 0.01461 -0.00339 0.00001
O1 -0.01642 -0.00985 0.00746
O2 0.01233 0.00523 0.01149
O3 0.00614 -0.00288 -0.00983
O4 0.01390 0.00076 0.00809
O5 -0.01546 -0.00548 0.02291
O6 0.01492 -0.00654 0.00220
O7 -0.18970 0.04266 -0.00937
O8 0.05149 0.00310 -0.00947
O9 -0.00141 -0.00068 -0.00434
O10 0.00212 -0.00046 -0.00291
O11 -0.00400 -0.00015 0.00041
O12 0.04307 -0.00048 -0.02134
O13 0.00216 0.00004 0.00263
Sc1 0.00102 -0.00087 -0.00303
Sc2 0.03721 -0.00183 0.00297
Pd1 0.00554 0.00000 -0.00177
Pd2 -0.01121 -0.00272 0.00455
Th1 -0.00641 0.00071 -0.00569
Th2 -0.03287 0.00040 -0.00011
Th3 0.03572 -0.00317 0.00500
Th4 0.05188 -0.01779 0.00011

O7 moved by 0.00230 0.00000 -0.01482
O1 -0.00775 0.00817 -0.03008
O2 -0.00285 -0.00086 -0.00959
O3 0.00127 0.00077 -0.00342
O4 0.00135 0.00060 0.00431
O5 -0.02001 0.00195 -0.01356
O6 -0.00263 0.00304 0.00644
O7 -0.02533 -0.00933 0.14534
O8 0.01670 -0.00083 0.00475
O9 0.00518 -0.00045 -0.02186
O10 0.01671 0.00013 -0.00632
O11 -0.00438 -0.00365 -0.01388
O12 0.02420 -0.00112 0.01336
O13 -0.00197 -0.00122 -0.00152
Sc1 0.00307 0.00029 0.01640
Sc2 -0.00440 -0.00004 -0.03077
Pd1 -0.00502 0.00422 0.00108
Pd2 -0.00124 -0.00109 0.00009
Th1 0.00918 0.00030 0.01447
Th2 -0.01323 0.00038 -0.01026
Th3 -0.00456 0.00023 -0.01373
Th4 0.01575 -0.00148 -0.05127

O7 moved by -0.00230 0.00000 0.01482
O1 0.00729 -0.00832 0.03165
O2 0.00352 0.00096 0.00801
O3 -0.00123 -0.00045 0.00323
O4 -0.00249 0.00048 -0.00748
O5 0.02071 -0.00082 0.01694
O6 0.00565 -0.00154 -0.00543
O7 0.02483 0.00825 -0.14331
O8 -0.01697 -0.00028 -0.00599
O9 -0.00814 0.00191 0.02053
O10 -0.01423 -0.00121 0.00713
O11 0.00478 0.00246 0.01481
O12 -0.02625 0.00003 -0.01379
O13 0.00007 -0.00028 0.00363
Sc1 -0.00098 -0.00038 -0.01963
Sc2 0.00349 -0.00008 0.03470
Pd1 0.00611 -0.00492 0.00042
Pd2 0.00017 0.00027 -0.00151
Th1 -0.01046 0.00127 -0.01325
Th2 0.01027 -0.00021 0.01112
Th3 0.00855 -0.00012 0.00855
Th4 -0.01468 0.00300 0.04965

O8 moved by 0.00000 -0.01500 0.00000
O1 -0.00175 0.00046 -0.00087
O2 -0.00747 0.00707 0.00970
O3 -0.00300 -0.01378 -0.00133
O4 -0.00027 -0.02482 0.00107
O5 -0.00005 0.00092 0.00412
O6 0.00101 0.00355 -0.00511
O7 -0.00506 -0.01100 -0.00229
O8 0.04357 0.15532 -0.03907
O9 -0.00547 0.00006 0.00071
O10 0.00152 -0.00057 0.00239
O11 0.00063 -0.00030 0.00139
O12 -0.00029 0.00024 -0.00227
O13 -0.00046 -0.00120 0.00426
Sc1 0.00437 -0.00188 -0.00402
Sc2 0.00387 -0.00002 0.00643
Pd1 0.00277 -0.00040 0.00069
Pd2 -0.02961 -0.05051 0.03304
Th1 -0.00456 0.00084 -0.00500
Th2 -0.00930 -0.00929 -0.00226
Th3 0.00319 -0.00020 -0.00339
Th4 0.00638 -0.05452 0.00179

O8 moved by 0.00000 0.01500 0.00000
O1 0.00136 -0.00029 0.00257
O2 0.00802 -0.00687 -0.01110
O3 0.00289 0.01420 0.00200
O4 -0.00143 0.02600 -0.00542
O5 0.00135 0.00016 -0.00123
O6 0.00215 -0.00207 0.00600
O7 0.00731 0.00944 0.00019
O8 -0.04710 -0.15633 0.03767
O9 0.00242 0.00143 -0.00175
O10 0.00090 -0.00052 -0.00142
O11 -0.00006 -0.00087 -0.00030
O12 -0.00165 -0.00134 0.00146
O13 -0.00156 -0.00030 -0.00209
Sc1 -0.00224 0.00179 0.00060
Sc2 -0.00641 -0.00007 -0.00313
Pd1 -0.00179 -0.00039 0.00081
Pd2 0.02762 0.04960 -0.03311
Th1 0.00328 0.00074 0.00634
Th2 0.00655 0.00955 0.00309
Th3 -0.00079 0.00036 0.00241
Th4 -0.00081 0.05579 -0.00361

O8 moved by -0.01461 0.00339 -0.00001
O1 -0.01100 -0.00130 -0.01070
O2 -0.00364 -0.00767 0.01059
O3 0.01812 0.00323 -0.01562
O4 0.02347 0.00431 -0.00046
O5 -0.00260 0.00073 0.01988
O6 -0.00743 -0.00077 0.00770
O7 -0.04903 0.00306 0.00769
O8 0.19021 0.01000 -0.02142
O9 -0.00673 0.00035 0.00075
O10 -0.01573 -0.00071 -0.00904
O11 0.00451 -0.00098 0.00216
O12 -0.01634 0.00011 0.00122
O13 0.00327 -0.00051 -0.00358
Sc1 0.01158 -0.00051 0.00125
Sc2 0.02285 -0.00045 0.01110
Pd1 -0.00010 0.00021 -0.00161
Pd2 -0.07640 -0.01957 0.03518
Th1 -0.01788 0.00134 -0.00751
Th2 -0.03128 0.00089 -0.02011
Th3 0.02119 0.00066 -0.01245
Th4 -0.05703 0.00758 0.00496

O8 moved by 0.01461 -0.00339 0.00001
O1 0.01037 0.00143 0.01217
O2 0.00427 0.00755 -0.01179
O3 -0.01800 -0.00302 0.01554
O4 -0.02435 -0.00325 -0.00253
O5 0.00375 0.00036 -0.01662
O6 0.01035 0.00214 -0.00647
O7 0.05190 -0.00452 -0.00998
O8 -0.19014 -0.00789 0.02048
O9 0.00360 0.00112 -0.00182
O10 0.01779 -0.00038 0.00974
O11 -0.00395 -0.00018 -0.00108
O12 0.01415 -0.00120 -0.00200
O13 -0.00511 -0.00098 0.00557
Sc1 -0.00934 0.00044 -0.00458
Sc2 -0.02515 0.00037 -0.00789
Pd1 0.00120 -0.00101 0.00300
Pd2 0.07345 0.01757 -0.03459
Th1 0.01643 0.00024 0.00866
Th2 0.02648 -0.00088 0.01914
Th3 -0.01843 -0.00050 0.01152
Th4 0.06072 -0.00740 -0.00650

O8 moved by 0.00230 0.00000 -0.01482
O1 0.00252 0.00147 0.00663
O2 0.01211 0.00638 -0.00785
O3 -0.00331 -0.00505 -0.00895
O4 -0.00619 -0.00098 -0.02829
O5 0.00362 0.00046 -0.00296
O6 0.00482 -0.00442 0.01484
O7 0.01844 0.00004 0.00452
O8 -0.05893 -0.04397 0.15421
O9 0.00052 -0.00099 -0.00713
O10 -0.00749 -0.00086 -0.01309
O11 0.00148 -0.00137 -0.00415
O12 -0.00984 -0.00056 0.00706
O13 -0.00151 -0.00053 -0.01270
Sc1 -0.00122 0.00165 0.00846
Sc2 -0.01078 0.00107 -0.01400
Pd1 0.00331 0.00031 -0.00220
Pd2 0.04213 0.04029 -0.06791
Th1 -0.00391 0.00002 0.02968
Th2 0.00225 0.00022 -0.02984
Th3 0.00035 0.00051 0.01230
Th4 0.01164 0.00634 -0.03863

O8 moved by -0.00230 0.00000 0.01482
O1 -0.00322 -0.00137 -0.00531
O2 -0.01190 -0.00657 0.00637
O3 0.00330 0.00552 0.00909
O4 0.00487 0.00206 0.02458
O5 -0.00242 0.00063 0.00643
O6 -0.00169 0.00604 -0.01388
O7 -0.01667 -0.00152 -0.00645
O8 0.06450 0.04581 -0.15865
O9 -0.00367 0.00247 0.00614
O10 0.00958 -0.00024 0.01383
O11 -0.00084 0.00019 0.00524
O12 0.00758 -0.00052 -0.00782
O13 -0.00045 -0.00096 0.01473
Sc1 0.00350 -0.00173 -0.01181
Sc2 0.00867 -0.00116 0.01742
Pd1 -0.00229 -0.00102 0.00370
Pd2 -0.04697 -0.04384 0.07036
Th1 0.00234 0.00156 -0.02837
Th2 -0.00613 -0.00004 0.03009
Th3 0.00246 -0.00034 -0.01346
Th4 -0.01054 -0.00494 0.03774

O10 moved by 0.00000 -0.01500 0.00000
O1 -0.00125 -0.00096 0.00083
O2 -0.00030 0.00068 -0.00071
O3 -0.00119 0.00031 -0.00025
O4 -0.00097 0.00119 -0.00157
O5 0.00081 -0.01140 0.00176
O6 0.00151 -0.00029 0.00001
O7 0.00088 -0.00051 -0.00019
O8 -0.00058 -0.00061 -0.00097
O9 -0.00493 -0.04782 -0.00012
O10 0.01169 0.16459 -0.00106
O11 -0.00073 0.00020 0.00030
O12 -0.00029 -0.02740 0.00043
O13 -0.00300 0.00698 0.00142
Sc1 0.00293 -0.01445 -0.00125
Sc2 -0.00122 -0.00090 0.00152
Pd1 0.00378 -0.00236 -0.00043
Pd2 -0.00060 -0.00073 -0.00083
Th1 0.00053 0.00074 0.00010
Th2 -0.00004 -0.01362 0.00190
Th3 -0.00804 -0.05410 -0.00030
Th4 0.00101 0.00046 -0.00062

O10 moved by 0.00000 0.01500 0.00000
O1 0.00073 0.00104 0.00072
O2 0.00090 -0.00048 -0.00063
O3 0.00117 0.00003 0.00027
O4 -0.00036 -0.00011 -0.00176
O5 0.00016 0.01249 0.00155
O6 0.00166 0.00178 0.00096
O7 0.00096 -0.00096 -0.00154
O8 -0.00024 -0.00055 -0.00028
O9 0.00183 0.04933 -0.00237
O10 -0.00512 -0.16518 0.00103
O11 0.00099 -0.00138 0.00053
O12 -0.00120 0.02630 -0.00002
O13 0.00055 -0.00852 0.00081
Sc1 -0.00083 0.01422 -0.00261
Sc2 -0.00107 0.00086 0.00165
Pd1 -0.00268 0.00162 0.00184
Pd2 -0.00041 -0.00003 -0.00066
Th1 -0.00158 0.00085 0.00102
Th2 -0.00285 0.01384 -0.00041
Th3 0.00669 0.05378 0.00052
Th4 0.00071 0.00110 -0.00063

O10 moved by -0.01461 0.00339 -0.00001
O1 0.00657 -0.00078 0.00408
O2 0.00006 0.00184 0.00142
O3 -0.00251 0.00105 0.00104
O4 -0.01864 0.00014 -0.00099
O5 -0.05107 0.00292 0.01564
O6 0.00605 0.00158 -0.00620
O7 -0.00008 -0.00047 0.01391
O8 -0.01691 -0.00029 -0.01142
O9 0.02157 0.01199 -0.01252
O10 0.18417 -0.03047 -0.00231
O11 -0.01455 -0.00144 -0.01037
O12 0.02910 0.00504 -0.00348
O13 -0.04323 -0.00445 0.01888
Sc1 -0.03775 -0.00006 0.00504
Sc2 -0.01112 0.00056 0.00014
Pd1 -0.00200 0.00152 -0.00085
Pd2 0.00225 -0.00145 -0.00068
Th1 0.03115 0.00149 0.00345
Th2 -0.04148 0.00330 -0.00936
Th3 -0.06181 0.00718 0.00664
Th4 0.02025 0.00080 -0.01208

O10 moved by 0.01461 -0.00339 0.00001
O1 -0.00716 0.00089 -0.00257
O2 0.00047 -0.00167 -0.00285
O3 0.00260 -0.00067 -0.00104
O4 0.01752 0.00095 -0.00233
O5 0.05132 -0.00180 -0.01196
O6 -0.00304 -0.00010 0.00729
O7 0.00206 -0.00104 -0.01594
O8 0.01639 -0.00090 0.01044
O9 -0.02446 -0.01035 0.01192
O10 -0.18282 0.02766 0.00070
O11 0.01523 0.00024 0.01143
O12 -0.03157 -0.00621 0.00240
O13 0.04228 0.00311 -0.01734
Sc1 0.04048 -0.00009 -0.00960
Sc2 0.00890 -0.00064 0.00320
Pd1 0.00287 -0.00233 0.00235
Pd2 -0.00327 0.00072 -0.00083
Th1 -0.03266 0.00008 -0.00210
Th2 0.04143 -0.00298 0.01296
Th3 0.06229 -0.00563 -0.00683
Th4 -0.01886 0.00076 0.01070

O10 moved by 0.00230 0.00000 -0.01482
O1 -0.00815 0.00336 -0.01484
O2 0.00954 -0.00618 -0.00762
O3 -0.00547 -0.00113 -0.00314
O4 -0.00971 0.00046 0.00534
O5 0.02254 0.00106 0.00484
O6 0.00138 0.00316 -0.01439
O7 0.00455 -0.00041 -0.00975
O8 -0.00674 0.00127 -0.01372
O9 -0.02187 -0.00742 -0.02512
O10 -0.03223 -0.00275 0.19211
O11 0.00391 0.00138 0.01001
O12 -0.00870 -0.00069 -0.02964
O13 0.02661 0.00021 0.01516
Sc1 0.01581 0.00708 -0.05002
Sc2 -0.00707 -0.00194 0.02776
Pd1 0.01047 0.00275 -0.00177
Pd2 -0.00067 -0.00472 0.00152
Th1 -0.00905 -0.00001 -0.01405
Th2 0.00041 -0.00064 -0.03347
Th3 0.01299 0.00343 -0.05811
Th4 0.00144 0.00175 0.01888

O10 moved by -0.00230 0.00000 0.01482
O1 0.00727 -0.00317 0.01599
O2 -0.00871 0.00613 0.00616
O3 0.00547 0.00146 0.00312
O4 0.00856 0.00062 -0.00869
O5 -0.02110 0.00004 -0.00174
O6 0.00174 -0.00166 0.01533
O7 -0.00262 -0.00107 0.00739
O8 0.00617 -0.00240 0.01255
O9 0.01834 0.00880 0.02407
O10 0.02996 0.00187 -0.18532
O11 -0.00324 -0.00251 -0.00868
O12 0.00672 -0.00039 0.02894
O13 -0.02844 -0.00169 -0.01271
Sc1 -0.01062 -0.00721 0.03995
Sc2 0.00494 0.00184 -0.02423
Pd1 -0.00933 -0.00355 0.00323
Pd2 -0.00045 0.00393 -0.00297
Th1 0.00742 0.00159 0.01498
Th2 -0.00141 0.00082 0.03569
Th3 -0.01062 -0.00327 0.05666
Th4 -0.00005 -0.00017 -0.01974

Sc1 moved by 0.00000 -0.01500 0.00000
O1 0.00119 -0.00932 0.00555
O2 0.01069 0.00242 -0.00698
O3 0.00264 0.00178 0.00162
O4 -0.00018 0.00019 -0.00091
O5 -0.00026 0.00046 0.00165
O6 0.00280 -0.00082 0.00112
O7 0.00176 -0.00095 -0.00058
O8 -0.00124 -0.00244 0.00113
O9 -0.02574 -0.05590 0.00202
O10 -0.00237 -0.01484 0.00724
O11 0.00081 -0.00057 -0.00055
O12 -0.00153 -0.00142 0.00149
O13 0.00127 -0.01707 0.00146
Sc1 0.00626 0.11765 -0.01543
Sc2 -0.00351 -0.01410 -0.00228
Pd1 0.00840 -0.00687 0.00062
Pd2 -0.00111 0.00711 -0.00117
Th1 -0.00158 -0.00502 0.00599
Th2 -0.00277 0.00254 -0.00597
Th3 0.00166 -0.00348 0.00533
Th4 0.00279 0.00066 -0.00134

Sc1 moved by 0.00000 0.01500 0.00000
O1 -0.00191 0.00927 -0.00397
O2 -0.00921 -0.00410 0.00499
O3 -0.00240 -0.00120 -0.00163
O4 -0.00094 0.00088 -0.00230
O5 0.00142 0.00062 0.00171
O6 0.00034 0.00225 -0.00008
O7 0.00018 -0.00055 -0.00151
O8 0.00060 0.00123 -0.00201
O9 0.01891 0.05479 -0.00256
O10 0.00426 0.01384 -0.00619
O11 -0.00002 -0.00063 0.00157
O12 -0.00070 0.00034 -0.00221
O13 -0.00280 0.01551 0.00086
Sc1 -0.00081 -0.11270 0.01164
Sc2 0.00141 0.01399 0.00495
Pd1 -0.00792 0.00553 0.00069
Pd2 0.00010 -0.00776 -0.00038
Th1 -0.00007 0.00654 -0.00445
Th2 -0.00007 -0.00240 0.00651
Th3 0.00093 0.00366 -0.00565
Th4 -0.00131 0.00091 0.00001

Sc1 moved by -0.01461 0.00339 -0.00001
O1 -0.01834 -0.00177 -0.00436
O2 -0.01397 0.01271 -0.01779
O3 0.01440 -0.00024 -0.00124
O4 0.00327 0.00092 0.01152
O5 0.01200 0.00048 0.00421
O6 -0.00163 -0.00099 -0.00543
O7 0.00071 -0.00174 0.00087
O8 0.01111 0.00305 -0.00147
O9 -0.03852 -0.00344 -0.00008
O10 -0.03708 0.00452 0.00661
O11 0.02526 -0.00560 -0.00491
O12 -0.01094 -0.00027 -0.00822
O13 -0.03604 0.00389 -0.00737
Sc1 0.21652 -0.02288 0.01806
Sc2 0.03356 0.00550 0.01022
Pd1 -0.04667 0.00994 -0.00021
Pd2 -0.02218 -0.00188 0.00456
Th1 -0.07481 -0.00015 -0.00418
Th2 0.02786 -0.00082 -0.01536
Th3 -0.02083 -0.00109 0.03204
Th4 -0.02370 -0.00012 -0.01748

Sc1 moved by 0.01461 -0.00339 0.00001
O1 0.01645 0.00222 0.00400
O2 0.01592 -0.01385 0.01598
O3 -0.01447 0.00055 0.00129
O4 -0.00446 0.00017 -0.01503
O5 -0.01102 0.00061 -0.00096
O6 0.00479 0.00245 0.00648
O7 0.00118 0.00028 -0.00293
O8 -0.01173 -0.00422 0.00039
O9 0.03448 0.00577 -0.00051
O10 0.03881 -0.00562 -0.00427
O11 -0.02489 0.00444 0.00600
O12 0.00892 -0.00082 0.00753
O13 0.03776 -0.00516 0.01194
Sc1 -0.21647 0.02231 -0.02390
Sc2 -0.03606 -0.00563 -0.00669
Pd1 0.04703 -0.01025 0.00132
Pd2 0.02120 0.00119 -0.00601
Th1 0.07432 0.00163 0.00564
Th2 -0.03118 0.00099 0.01639
Th3 0.02399 0.00126 -0.03298
Th4 0.02544 0.00170 0.01630

Sc1 moved by 0.00230 0.00000 -0.01482
O1 0.00500 -0.00211 -0.02470
O2 -0.01275 -0.00784 -0.02212
O3 -0.00455 0.00056 -0.00442
O4 0.00583 0.00044 0.00673
O5 -0.01249 0.00027 0.00922
O6 -0.01067 0.00186 0.02858
O7 0.00219 -0.00142 0.01684
O8 0.00038 -0.00335 0.00999
O9 0.00402 0.01432 -0.04265
O10 0.01344 -0.00005 -0.04106
O11 0.00714 -0.00452 -0.01257
O12 -0.00108 -0.00049 0.02647
O13 0.00498 0.00101 -0.02970
Sc1 -0.01360 -0.01394 0.21530
Sc2 0.00133 0.00316 -0.05678
Pd1 -0.00447 0.00955 0.01181
Pd2 0.01518 -0.00058 -0.00751
Th1 -0.01319 -0.00075 0.02943
Th2 -0.02826 -0.00067 -0.06685
Th3 0.04995 0.00419 -0.02115
Th4 -0.00836 0.00039 -0.02486

Sc1 moved by -0.00230 0.00000 0.01482
O1 -0.00724 0.00262 0.02384
O2 0.01407 0.00722 0.02002
O3 0.00444 -0.00021 0.00430
O4 -0.00712 0.00065 -0.00995
O5 0.01385 0.00082 -0.00587
O6 0.01333 -0.00033 -0.02714
O7 -0.00013 -0.00005 -0.01893
O8 -0.00093 0.00223 -0.01122
O9 -0.00713 -0.01275 0.04180
O10 -0.01403 -0.00081 0.04876
O11 -0.00641 0.00336 0.01374
O12 -0.00107 -0.00059 -0.02738
O13 -0.00594 -0.00240 0.03284
Sc1 0.01882 0.01389 -0.22448
Sc2 -0.00347 -0.00323 0.05964
Pd1 0.00571 -0.01027 -0.01008
Pd2 -0.01604 -0.00035 0.00614
Th1 0.01135 0.00230 -0.02852
Th2 0.02638 0.00087 0.06864
Th3 -0.04805 -0.00411 0.02005
Th4 0.00961 0.00120 0.02378

Pd1 moved by 0.00000 -0.01500 0.00000
O1 0.03701 -0.06419 -0.04197
O2 0.00346 0.00010 -0.00511
O3 -0.05875 -0.08970 -0.03822
O4 -0.00025 0.00050 0.00122
O5 -0.00090 -0.00095 0.00666
O6 -0.00025 -0.00372 0.00460
O7 0.00023 -0.00210 0.00344
O8 0.00032 -0.00060 0.00020
O9 -0.05770 -0.05830 -0.03265
O10 0.00254 -0.00250 0.00380
O11 0.03033 -0.05075 -0.03639
O12 0.00012 -0.00090 0.00417
O13 -0.00321 -0.00152 0.00138
Sc1 0.01022 -0.00628 0.00976
Sc2 -0.00131 0.00745 0.00178
Pd1 0.04281 0.26070 0.15569
Pd2 0.00188 0.01456 0.00018
Th1 -0.00286 -0.00194 0.01066
Th2 -0.00140 0.00004 -0.00741
Th3 -0.00055 0.00212 -0.02074
Th4 -0.00172 -0.00201 -0.02107

Pd1 moved by 0.00000 0.01500 0.00000
O1 -0.03572 0.06329 0.04115
O2 -0.00284 0.00000 0.00371
O3 0.05496 0.08777 0.03615
O4 -0.00093 0.00058 -0.00453
O5 0.00212 0.00206 -0.00338
O6 0.00346 0.00510 -0.00355
O7 0.00169 0.00058 -0.00559
O8 -0.00093 -0.00059 -0.00134
O9 0.05683 0.05962 0.03322
O10 -0.00049 0.00147 -0.00305
O11 -0.03105 0.04936 0.03916
O12 -0.00226 -0.00020 -0.00496
O13 0.00130 0.00004 0.00070
Sc1 -0.00760 0.00612 -0.01306
Sc2 -0.00101 -0.00742 0.00159
Pd1 -0.04086 -0.25806 -0.15313
Pd2 -0.00297 -0.01502 -0.00173
Th1 0.00110 0.00357 -0.00938
Th2 -0.00131 0.00013 0.00848
Th3 0.00329 -0.00202 0.01959
Th4 0.00323 0.00364 0.01993

Pd1 moved by -0.01461 0.00339 -0.00001
O1 -0.10262 0.03629 0.03672
O2 0.00947 -0.00074 0.00053
O3 -0.10410 -0.03467 -0.02246
O4 0.00142 0.00078 -0.00578
O5 -0.00598 -0.00031 -0.00508
O6 0.01021 0.00035 0.00126
O7 -0.00404 -0.00081 -0.00833
O8 -0.00050 0.00166 0.00199
O9 -0.10920 -0.02455 -0.02456
O10 -0.00104 0.00302 0.00914
O11 -0.08998 0.03996 0.04285
O12 0.00137 -0.00037 -0.00114
O13 0.00994 0.00051 0.00191
Sc1 -0.04530 0.00898 -0.01611
Sc2 -0.02277 -0.00113 0.01360
Pd1 0.45443 -0.01731 -0.03400
Pd2 -0.01741 -0.00627 -0.00089
Th1 -0.03803 -0.00479 0.02295
Th2 -0.01136 0.00046 -0.00339
Th3 0.03375 -0.00191 -0.00749
Th4 0.03176 0.00085 -0.00175

Pd1 moved by 0.01461 -0.00339 0.00001
O1 0.10771 -0.03967 -0.04048
O2 -0.00889 0.00083 -0.00201
O3 0.09973 0.03141 0.02039
O4 -0.00256 0.00030 0.00249
O5 0.00720 0.00138 0.00840
O6 -0.00709 0.00127 -0.00033
O7 0.00594 -0.00068 0.00628
O8 0.00007 -0.00278 -0.00313
O9 0.11206 0.02990 0.02703
O10 0.00308 -0.00417 -0.00829
O11 0.08668 -0.03841 -0.03673
O12 -0.00357 -0.00071 0.00029
O13 -0.01188 -0.00197 0.00022
Sc1 0.04871 -0.00973 0.01303
Sc2 0.02082 0.00105 -0.01036
Pd1 -0.45742 0.01819 0.03410
Pd2 0.01608 0.00513 -0.00072
Th1 0.03605 0.00620 -0.02152
Th2 0.00862 -0.00029 0.00445
Th3 -0.03092 0.00208 0.00671
Th4 -0.03043 0.00069 0.00014

Pd1 moved by 0.00230 0.00000 -0.01482
O1 0.07461 -0.04525 -0.08296
O2 -0.00066 0.00066 -0.00472
O3 -0.02124 -0.02900 -0.04710
O4 -0.00143 0.00053 0.00056
O5 0.00331 0.00018 0.00344
O6 -0.00547 0.00177 0.00451
O7 0.00418 -0.00151 0.00059
O8 -0.00276 -0.00101 -0.00428
O9 -0.03365 -0.01916 -0.04703
O10 -0.00048 -0.00213 -0.00391
O11 0.05365 -0.03599 -0.06466
O12 -0.00141 -0.00048 0.00185
O13 -0.00804 -0.00096 0.00083
Sc1 0.00754 -0.00139 0.01115
Sc2 0.00758 0.00031 -0.00633
Pd1 -0.07241 0.14588 0.30444
Pd2 0.00216 -0.00094 -0.00336
Th1 0.01789 0.00591 -0.00077
Th2 0.00286 -0.00025 -0.00161
Th3 -0.01516 -0.00821 -0.03466
Th4 -0.01105 -0.00894 -0.02601

Pd1 moved by -0.00230 0.00000 0.01482
O1 -0.07042 0.04185 0.08170
O2 0.00120 -0.00055 0.00332
O3 0.02113 0.02916 0.04784
O4 0.00020 0.00055 -0.00389
O5 -0.00217 0.00099 0.00000
O6 0.00867 -0.00036 -0.00335
O7 -0.00211 -0.00007 -0.00276
O8 0.00190 -0.00019 0.00321
O9 0.03151 0.02107 0.04594
O10 0.00274 0.00110 0.00466
O11 -0.05806 0.03820 0.07009
O12 -0.00067 -0.00062 -0.00256
O13 0.00603 -0.00055 0.00119
Sc1 -0.00505 0.00119 -0.01428
Sc2 -0.00985 -0.00028 0.00946
Pd1 0.07287 -0.14655 -0.30610
Pd2 -0.00322 0.00021 0.00184
Th1 -0.01955 -0.00450 0.00236
Th2 -0.00557 0.00043 0.00256
Th3 0.01788 0.00881 0.03478
Th4 0.01256 0.01012 0.02400

Th1 moved by 0.00000 -0.01500 0.00000
O1 -0.00079 0.00026 0.00186
O2 0.00032 -0.00681 0.00040
O3 0.00192 -0.00324 -0.00041
O4 -0.00044 -0.01448 -0.00314
O5 0.00117 -0.01367 0.00085
O6 0.00099 0.00084 0.00014
O7 0.00099 -0.00124 -0.00154
O8 0.00026 -0.00053 -0.00124
O9 -0.00153 0.00114 -0.00049
O10 0.00188 -0.00060 -0.00037
O11 0.00729 -0.05569 -0.00473
O12 -0.00105 -0.00086 -0.00140
O13 -0.01392 -0.03925 0.00188
Sc1 -0.00139 -0.00590 -0.00379
Sc2 -0.00010 -0.00015 0.00226
Pd1 -0.00565 -0.00333 0.00484
Pd2 0.00006 -0.00329 0.00895
Th1 0.00953 0.15890 -0.01312
Th2 -0.00223 -0.00768 0.00624
Th3 0.00275 -0.00594 0.00256
Th4 -0.00004 0.00152 0.00024

Th1 moved by 0.00000 0.01500 0.00000
O1 0.00009 -0.00006 -0.00020
O2 0.00003 0.00715 -0.00200
O3 -0.00167 0.00367 0.00016
O4 -0.00101 0.01552 0.00019
O5 0.00047 0.01480 0.00268
O6 0.00206 0.00067 0.00084
O7 0.00102 -0.00026 -0.00056
O8 -0.00089 -0.00063 0.00014
O9 -0.00157 0.00040 -0.00047
O10 0.00046 -0.00049 0.00103
O11 -0.00294 0.05465 0.00510
O12 -0.00116 -0.00022 0.00053
O13 0.00856 0.03705 0.00082
Sc1 0.00312 0.00566 -0.00001
Sc2 -0.00202 0.00010 0.00114
Pd1 0.00691 0.00218 -0.00375
Pd2 -0.00108 0.00237 -0.01051
Th1 -0.01150 -0.15656 0.01370
Th2 -0.00062 0.00786 -0.00424
Th3 0.00046 0.00613 -0.00295
Th4 0.00129 0.00004 -0.00164

Th1 moved by -0.01461 0.00339 -0.00001
O1 0.01735 -0.00350 -0.00108
O2 -0.00914 -0.00280 0.01638
O3 -0.01510 0.00886 0.00651
O4 -0.03178 0.00410 -0.01411
O5 -0.01155 0.00278 0.02151
O6 0.00208 0.00447 -0.00347
O7 0.00640 -0.00128 0.00956
O8 -0.01845 -0.00442 -0.00621
O9 0.02239 0.00734 -0.00027
O10 0.03302 0.00049 -0.00262
O11 -0.05767 0.00732 0.00335
O12 0.01844 -0.00061 0.00354
O13 -0.04928 -0.00339 0.00838
Sc1 -0.07327 0.00062 -0.02502
Sc2 -0.02541 -0.00200 -0.01112
Pd1 -0.03549 -0.00162 0.01230
Pd2 0.02998 0.00268 -0.00985
Th1 0.28965 -0.02426 -0.03223
Th2 -0.04271 0.00156 0.05527
Th3 -0.08470 0.00242 -0.02931
Th4 0.03527 0.00127 -0.00152

Th1 moved by 0.01461 -0.00339 0.00001
O1 -0.01791 0.00358 0.00256
O2 0.00845 0.00305 -0.01887
O3 0.01547 -0.00842 -0.00714
O4 0.03043 -0.00304 0.01148
O5 0.01415 -0.00174 -0.01706
O6 0.00090 -0.00292 0.00450
O7 -0.00442 -0.00021 -0.01172
O8 0.01789 0.00324 0.00519
O9 -0.02532 -0.00579 -0.00065
O10 -0.03095 -0.00160 0.00334
O11 0.06076 -0.01062 -0.00268
O12 -0.02069 -0.00047 -0.00446
O13 0.04517 0.00287 -0.00590
Sc1 0.07515 -0.00053 0.02147
Sc2 0.02324 0.00193 0.01436
Pd1 0.03665 0.00099 -0.01102
Pd2 -0.03084 -0.00344 0.00837
Th1 -0.29238 0.02657 0.03277
Th2 0.04022 -0.00132 -0.05368
Th3 0.08818 -0.00242 0.02886
Th4 -0.03414 0.00030 0.00025

Th1 moved by 0.00230 0.00000 -0.01482
O1 0.00043 0.00143 0.00654
O2 -0.00067 -0.00363 -0.01669
O3 0.00567 -0.00581 -0.01988
O4 0.00365 0.00050 -0.01307
O5 0.01541 0.00080 -0.00818
O6 0.00823 -0.00474 0.01949
O7 0.00621 -0.00121 0.01213
O8 -0.00700 -0.00555 0.02788
O9 -0.00943 -0.00572 -0.01546
O10 -0.00126 -0.00116 -0.01312
O11 0.01612 -0.00279 -0.03673
O12 -0.01559 -0.00053 0.01655
O13 0.00573 0.00383 -0.05063
Sc1 0.00930 0.00526 0.03062
Sc2 -0.01467 0.00096 -0.02327
Pd1 0.03143 0.00999 0.00112
Pd2 -0.01118 0.01965 -0.02597
Th1 -0.08276 -0.01441 0.22796
Th2 0.06564 0.00237 -0.06462
Th3 -0.02024 0.00101 0.02523
Th4 -0.00500 -0.00024 -0.07990

Th1 moved by -0.00230 0.00000 0.01482
O1 -0.00103 -0.00134 -0.00534
O2 0.00033 0.00396 0.01408
O3 -0.00392 0.00625 0.01657
O4 -0.00642 0.00059 0.01494
O5 -0.01360 0.00028 0.01296
O6 -0.00494 0.00619 -0.01850
O7 -0.00436 -0.00028 -0.01418
O8 0.00636 0.00446 -0.02907
O9 0.00615 0.00709 0.01438
O10 0.00343 0.00006 0.01409
O11 -0.01505 0.00145 0.03824
O12 0.01370 -0.00056 -0.01730
O13 -0.00823 -0.00537 0.05285
Sc1 -0.00661 -0.00529 -0.03361
Sc2 0.01229 -0.00101 0.02676
Pd1 -0.03008 -0.01042 0.00051
Pd2 0.00972 -0.02012 0.02361
Th1 0.08206 0.01532 -0.22906
Th2 -0.06950 -0.00223 0.06579
Th3 0.02259 -0.00083 -0.02688
Th4 0.00713 0.00183 0.07914

Th2 moved by 0.00000 -0.01500 0.00000
O1 -0.00040 0.00008 0.00099
O2 0.00070 -0.00089 -0.00074
O3 -0.00031 -0.00018 0.00016
O4 0.00022 -0.04451 -0.00166
O5 0.00034 0.00060 0.00148
O6 0.00204 -0.00984 0.00107
O7 0.00079 -0.00062 -0.00083
O8 -0.00147 -0.01003 -0.00062
O9 -0.00175 0.00007 -0.00064
O10 0.00093 -0.01430 -0.00034
O11 -0.00022 -0.00086 0.00007
O12 0.00307 -0.05424 -0.00236
O13 -0.00091 -0.01486 0.00075
Sc1 0.00080 0.00245 -0.00239
Sc2 0.00080 -0.00369 -0.00175
Pd1 0.00089 -0.00044 0.00044
Pd2 0.00103 0.00177 0.00806
Th1 -0.00091 -0.00699 0.00236
Th2 -0.00809 0.17105 -0.00350
Th3 0.00261 -0.00931 0.00078
Th4 -0.00015 -0.00525 -0.00134

Th2 moved by 0.00000 0.01500 0.00000
O1 -0.00032 0.00009 0.00035
O2 -0.00008 0.00095 -0.00071
O3 0.00037 0.00050 -0.00013
O4 0.00213 0.04576 -0.00244
O5 0.00059 0.00049 0.00192
O6 0.00092 0.01138 0.00007
O7 0.00138 -0.00088 -0.00135
O8 0.00107 0.00880 -0.00048
O9 -0.00139 0.00141 -0.00034
O10 0.00084 0.01316 0.00112
O11 0.00083 -0.00030 0.00110
O12 -0.00882 0.05366 0.00258
O13 -0.00076 0.01342 0.00112
Sc1 0.00150 -0.00250 -0.00073
Sc2 -0.00327 0.00345 0.00602
Pd1 0.00014 -0.00034 0.00101
Pd2 -0.00209 -0.00237 -0.00964
Th1 -0.00026 0.00855 -0.00220
Th2 0.00580 -0.17155 0.00456
Th3 -0.00057 0.00951 -0.00270
Th4 0.00201 0.00681 0.00087

Th2 moved by -0.01461 0.00339 -0.00001
O1 0.01158 0.00171 0.00279
O2 -0.01678 -0.00244 -0.00901
O3 -0.00098 0.00665 0.00017
O4 -0.05355 0.00875 -0.00183
O5 0.03673 0.00042 -0.00524
O6 -0.02982 0.01086 0.00201
O7 0.03204 -0.00280 -0.00797
O8 -0.02968 -0.00614 -0.00026
O9 0.00053 0.00330 0.01506
O10 -0.04155 0.00387 -0.00632
O11 0.02071 -0.00245 0.00285
O12 -0.06735 0.01990 0.00231
O13 -0.03476 0.00151 -0.01094
Sc1 0.03058 -0.00192 -0.02392
Sc2 -0.02385 0.00047 0.04762
Pd1 -0.00959 -0.00043 0.00339
Pd2 0.03094 0.00104 -0.01407
Th1 -0.04245 0.00171 0.05991
Th2 0.37977 -0.04574 0.01151
Th3 -0.10760 0.00076 -0.03361
Th4 -0.08491 0.00099 -0.03445

Th2 moved by 0.01461 -0.00339 0.00001
O1 -0.01229 -0.00158 -0.00147
O2 0.01737 0.00255 0.00753
O3 0.00113 -0.00636 -0.00026
O4 0.05470 -0.00920 -0.00203
O5 -0.03549 0.00069 0.00870
O6 0.03244 -0.00936 -0.00007
O7 -0.03015 0.00130 0.00570
O8 0.03112 0.00505 0.00103
O9 -0.00368 -0.00183 -0.01590
O10 0.04076 -0.00507 0.00440
O11 -0.02003 0.00130 -0.00160
O12 0.06276 -0.01883 -0.00226
O13 0.03294 -0.00296 0.01246
Sc1 -0.02802 0.00184 0.02057
Sc2 0.02175 -0.00043 -0.04378
Pd1 0.01059 -0.00036 -0.00194
Pd2 -0.03215 -0.00179 0.01264
Th1 0.04070 -0.00023 -0.05927
Th2 -0.38075 0.04520 -0.01022
Th3 0.10935 -0.00040 0.03176
Th4 0.08696 0.00050 0.03400

Th2 moved by 0.00230 0.00000 -0.01482
O1 -0.00579 -0.00135 0.01366
O2 -0.00050 0.00255 0.02888
O3 0.00937 -0.00165 0.01179
O4 0.00983 0.00137 -0.05737
O5 -0.00067 0.00062 -0.00985
O6 0.02459 -0.00548 -0.02780
O7 -0.00329 -0.00127 -0.01051
O8 -0.01522 -0.00209 -0.03296
O9 0.00947 0.00751 0.01256
O10 -0.00415 0.00036 -0.03578
O11 -0.01584 0.00260 0.01107
O12 0.01539 -0.00129 -0.05697
O13 -0.00063 -0.00173 -0.01142
Sc1 -0.02130 -0.00602 -0.06897
Sc2 0.03631 -0.00534 -0.02081
Pd1 -0.00370 -0.00823 -0.00267
Pd2 -0.01709 0.01913 -0.03488
Th1 0.06286 0.00611 -0.06531
Th2 -0.05075 -0.00267 0.30243
Th3 -0.01415 -0.00139 0.02881
Th4 -0.01474 -0.00176 0.02606

Th2 moved by -0.00230 0.00000 0.01482
O1 0.00530 0.00146 -0.01214
O2 0.00115 -0.00253 -0.03015
O3 -0.00952 0.00202 -0.01177
O4 -0.01042 -0.00031 0.05391
O5 0.00185 0.00047 0.01306
O6 -0.02398 0.00696 0.03298
O7 0.00528 -0.00022 0.00855
O8 0.01612 0.00078 0.03314
O9 -0.01243 -0.00600 -0.01367
O10 0.00493 -0.00149 0.03508
O11 0.01620 -0.00374 -0.01004
O12 -0.01820 0.00016 0.05624
O13 0.00000 0.00029 0.00894
Sc1 0.02288 0.00589 0.06490
Sc2 -0.03922 0.00541 0.02388
Pd1 0.00473 0.00746 0.00411
Pd2 0.01656 -0.02014 0.03464
Th1 -0.06326 -0.00449 0.06651
Th2 0.04876 0.00317 -0.30104
Th3 0.01735 0.00156 -0.02921
Th4 0.01591 0.00333 -0.02794
```

### The stretched cell

Its vectors, as rows in Å, are:

```
 0.0000  -3.9136   0.0000
-8.4036   1.9568   0.0034
 1.3355   0.0000  -8.5953
```

It returned this stress in GPa, positive in tension:

```
 1.9502   0.0000  -0.0034
 0.0000   1.9510   0.0000
-0.0034   0.0000   1.9553
```

So its pressure is -1.9510 GPa from the relaxed cell's -0.0011, at a volume +1.20% from it. The largest force left on an atom is 2.2 meV/Å. Its displaced cells returned these forces in eV/Å, with the shifts in Å:

```
at rest
O1 -0.00037 -0.00007 0.00069
O2 0.00036 -0.00008 -0.00069
O3 -0.00001 0.00032 0.00000
O4 -0.00053 0.00053 -0.00154
O5 0.00053 0.00053 0.00154
O6 0.00155 0.00089 0.00048
O7 0.00092 -0.00071 -0.00102
O8 -0.00037 -0.00054 -0.00053
O9 -0.00154 0.00089 -0.00048
O10 0.00110 -0.00054 0.00044
O11 0.00037 -0.00052 0.00053
O12 -0.00111 -0.00054 -0.00044
O13 -0.00092 -0.00071 0.00102
Sc1 0.00119 -0.00005 -0.00188
Sc2 -0.00120 -0.00005 0.00187
Pd1 0.00038 -0.00052 0.00052
Pd2 -0.00038 -0.00052 -0.00052
Th1 -0.00073 0.00074 0.00052
Th2 -0.00134 0.00010 0.00061
Th3 0.00134 0.00010 -0.00061
Th4 0.00073 0.00074 -0.00052

O1 moved by 0.00000 -0.01500 0.00000
O1 -0.03632 0.10438 0.02595
O2 0.00118 -0.00491 -0.00182
O3 -0.00108 0.00561 0.00613
O4 -0.00209 0.00056 -0.00311
O5 0.00103 -0.00011 -0.00022
O6 0.01030 0.00126 -0.00344
O7 0.00617 -0.02067 0.00835
O8 -0.00160 -0.00020 0.00058
O9 0.00337 -0.01583 -0.00422
O10 -0.00006 -0.00144 0.00374
O11 0.00608 0.00643 -0.00437
O12 -0.00302 -0.00001 0.00566
O13 0.00441 -0.00046 0.00280
Sc1 -0.00307 -0.00977 -0.00547
Sc2 -0.01252 0.00373 0.00540
Pd1 0.02160 -0.06175 -0.03741
Pd2 0.00032 -0.00056 -0.00082
Th1 -0.00417 0.00079 0.00130
Th2 0.00038 0.00008 -0.00064
Th3 0.00387 -0.00075 -0.00291
Th4 0.00518 -0.00640 0.00453

O1 moved by 0.00000 0.01500 0.00000
O1 0.03601 -0.10620 -0.02547
O2 -0.00032 0.00475 0.00058
O3 0.00103 -0.00495 -0.00619
O4 0.00108 0.00050 0.00005
O5 -0.00001 0.00117 0.00328
O6 -0.00713 0.00047 0.00447
O7 -0.00456 0.01920 -0.01103
O8 0.00088 -0.00087 -0.00162
O9 -0.00657 0.01751 0.00390
O10 0.00227 0.00035 -0.00293
O11 -0.00541 -0.00766 0.00546
O12 0.00086 -0.00107 -0.00675
O13 -0.00628 -0.00097 -0.00079
Sc1 0.00550 0.00970 0.00163
Sc2 0.01088 -0.00255 -0.00213
Pd1 -0.02196 0.06153 0.03985
Pd2 -0.00109 -0.00046 -0.00023
Th1 0.00266 0.00071 -0.00024
Th2 -0.00315 0.00012 0.00191
Th3 -0.00115 0.00095 0.00188
Th4 -0.00356 0.00776 -0.00563

O1 moved by -0.01461 0.00340 0.00001
O1 0.17007 -0.06095 -0.05055
O2 -0.01312 0.00027 -0.00518
O3 -0.00945 0.00160 0.00183
O4 -0.00927 0.00046 -0.00683
O5 0.00480 0.00123 -0.00227
O6 -0.04030 0.00756 0.02162
O7 0.01605 0.00662 -0.00740
O8 -0.01064 -0.00205 0.00019
O9 0.01537 0.00160 -0.01193
O10 0.00778 -0.00134 -0.00666
O11 -0.00686 0.00554 0.01274
O12 -0.00102 -0.00007 0.00718
O13 -0.01321 -0.00230 -0.00401
Sc1 -0.01408 0.00310 0.00562
Sc2 -0.00912 -0.00797 -0.01540
Pd1 -0.10023 0.04745 0.06467
Pd2 0.00934 -0.00340 -0.00009
Th1 0.01736 0.00031 0.00356
Th2 0.00985 0.00004 -0.00270
Th3 -0.01584 -0.00012 -0.00390
Th4 -0.00751 0.00242 -0.00048

O1 moved by 0.01461 -0.00340 -0.00001
O1 -0.16670 0.05735 0.04719
O2 0.01396 -0.00046 0.00378
O3 0.00922 -0.00095 -0.00179
O4 0.00813 0.00061 0.00375
O5 -0.00366 -0.00015 0.00540
O6 0.04408 -0.00586 -0.02117
O7 -0.01391 -0.00807 0.00570
O8 0.00988 0.00097 -0.00125
O9 -0.01821 0.00004 0.01055
O10 -0.00566 0.00027 0.00764
O11 0.00738 -0.00630 -0.01119
O12 -0.00124 -0.00101 -0.00795
O13 0.01130 0.00087 0.00606
Sc1 0.01739 -0.00343 -0.00799
Sc2 0.00753 0.00845 0.01883
Pd1 0.09565 -0.04526 -0.05869
Pd2 -0.01008 0.00235 -0.00097
Th1 -0.01870 0.00116 -0.00253
Th2 -0.01242 0.00016 0.00382
Th3 0.01840 0.00032 0.00247
Th4 0.00765 -0.00106 -0.00166

O1 moved by 0.00230 0.00000 -0.01482
O1 -0.06787 0.02907 0.18547
O2 -0.00242 0.00120 0.00964
O3 0.00293 0.00666 0.01157
O4 -0.00505 0.00059 -0.01271
O5 0.00200 0.00074 -0.01277
O6 0.03494 -0.00384 -0.00625
O7 -0.00572 0.01134 -0.03149
O8 -0.01044 -0.00196 0.00320
O9 0.00750 -0.00201 -0.01980
O10 0.00336 -0.00047 -0.01335
O11 0.01446 -0.01154 -0.00605
O12 0.00105 -0.00065 -0.00861
O13 -0.01014 -0.00258 -0.00815
Sc1 0.00313 0.00419 -0.02351
Sc2 -0.01816 0.00594 -0.01792
Pd1 0.04021 -0.04330 -0.08250
Pd2 -0.00180 0.00428 -0.00446
Th1 -0.00529 0.00188 0.00574
Th2 -0.00098 0.00042 0.01430
Th3 -0.00423 0.00015 0.02791
Th4 0.02247 -0.00011 -0.01027

O1 moved by -0.00230 0.00000 0.01482
O1 0.06975 -0.03289 -0.18817
O2 0.00300 -0.00140 -0.01110
O3 -0.00287 -0.00610 -0.01161
O4 0.00395 0.00047 0.00961
O5 -0.00095 0.00034 0.01579
O6 -0.03149 0.00559 0.00735
O7 0.00745 -0.01246 0.02912
O8 0.00960 0.00086 -0.00421
O9 -0.01067 0.00403 0.01911
O10 -0.00116 -0.00061 0.01427
O11 -0.01405 0.01073 0.00720
O12 -0.00327 -0.00041 0.00782
O13 0.00855 0.00123 0.01032
Sc1 0.00076 -0.00485 0.02213
Sc2 0.01636 -0.00548 0.02093
Pd1 -0.04345 0.04531 0.08642
Pd2 0.00111 -0.00527 0.00336
Th1 0.00377 -0.00042 -0.00456
Th2 -0.00163 -0.00022 -0.01320
Th3 0.00687 0.00006 -0.02903
Th4 -0.02161 0.00147 0.00844

O3 moved by -0.01461 0.00340 0.00001
O1 -0.01041 -0.00225 0.00051
O2 -0.00873 -0.00027 0.00228
O3 0.24601 -0.04373 0.07275
O4 0.00168 0.00030 0.00713
O5 0.00168 0.00099 0.01064
O6 -0.01285 0.01356 -0.01048
O7 -0.00558 -0.00007 -0.00087
O8 0.01645 -0.00018 0.00039
O9 -0.01296 -0.01521 -0.00879
O10 -0.00188 -0.00173 -0.00511
O11 0.01688 0.00490 -0.00053
O12 -0.00367 0.00060 -0.00652
O13 -0.00590 -0.00162 0.00165
Sc1 0.01579 0.00204 -0.00395
Sc2 0.01337 -0.00291 -0.00005
Pd1 -0.09552 -0.03095 -0.02749
Pd2 -0.12505 0.07291 -0.04822
Th1 -0.01620 0.00336 0.00138
Th2 -0.00402 -0.00016 0.00986
Th3 0.00170 0.00050 0.00822
Th4 -0.01081 -0.00009 -0.00281

O3 moved by 0.01461 -0.00340 -0.00001
O1 0.00989 0.00220 0.00088
O2 0.00927 0.00008 -0.00356
O3 -0.24180 0.03515 -0.07035
O4 -0.00274 0.00076 -0.01021
O5 -0.00063 0.00007 -0.00758
O6 0.01538 -0.01129 0.01097
O7 0.00738 -0.00135 -0.00117
O8 -0.01687 -0.00088 -0.00117
O9 0.01027 0.01746 0.00821
O10 0.00405 0.00067 0.00601
O11 -0.01650 -0.00593 0.00145
O12 0.00148 -0.00166 0.00559
O13 0.00410 0.00021 0.00040
Sc1 -0.01341 -0.00218 0.00017
Sc2 -0.01578 0.00273 0.00379
Pd1 0.10018 0.03258 0.03011
Pd2 0.11628 -0.06835 0.04302
Th1 0.01433 -0.00190 0.00065
Th2 0.00114 0.00035 -0.00861
Th3 0.00112 -0.00029 -0.00942
Th4 0.01281 0.00155 0.00082

O3 moved by 0.00230 0.00000 -0.01482
O1 0.00445 0.00620 0.01268
O2 0.00508 -0.00631 0.01108
O3 0.03411 0.00046 0.14090
O4 -0.00032 0.00043 -0.02383
O5 0.00094 0.00064 -0.02095
O6 -0.00553 0.00665 0.00684
O7 0.01108 -0.00267 -0.00284
O8 -0.01883 -0.00058 -0.01158
O9 -0.00871 -0.00488 0.00566
O10 0.00248 -0.00063 -0.00175
O11 -0.01759 -0.00036 -0.01035
O12 0.00026 -0.00045 -0.00252
O13 0.00894 0.00117 -0.00086
Sc1 -0.00167 0.00115 -0.00580
Sc2 -0.00424 -0.00118 -0.00224
Pd1 -0.01082 -0.02784 -0.04584
Pd2 -0.01200 0.02649 -0.04653
Th1 0.00437 0.00023 -0.00942
Th2 -0.00077 0.00033 0.01072
Th3 0.00158 -0.00011 0.00977
Th4 0.00719 0.00126 -0.01316

O4 moved by 0.00000 -0.01500 0.00000
O1 -0.00052 -0.00005 0.00069
O2 -0.00016 -0.00074 -0.00094
O3 -0.00038 -0.00020 -0.00009
O4 0.00294 0.11850 0.00133
O5 0.00011 0.01033 0.00167
O6 0.00154 0.00166 0.00040
O7 0.00078 -0.00026 -0.00099
O8 -0.00213 -0.02492 -0.00185
O9 -0.00169 0.00092 -0.00045
O10 0.00071 0.00007 0.00024
O11 0.00005 -0.00020 0.00057
O12 -0.00079 -0.01190 -0.00091
O13 -0.00161 -0.02503 -0.00116
Sc1 0.00157 -0.00037 -0.00190
Sc2 -0.00108 -0.00012 0.00214
Pd1 0.00061 -0.00057 0.00052
Pd2 0.00081 -0.00192 0.00005
Th1 -0.00065 -0.01474 0.00041
Th2 -0.00339 -0.03704 0.00141
Th3 0.00160 0.00010 -0.00065
Th4 0.00162 -0.01353 -0.00049

O4 moved by 0.00000 0.01500 0.00000
O1 -0.00038 -0.00011 0.00059
O2 0.00096 0.00054 -0.00036
O3 0.00033 0.00079 0.00022
O4 -0.00033 -0.11735 -0.00537
O5 0.00034 -0.00926 0.00151
O6 0.00143 0.00011 0.00092
O7 0.00093 -0.00115 -0.00106
O8 0.00181 0.02382 0.00170
O9 -0.00143 0.00083 -0.00054
O10 0.00109 -0.00116 0.00032
O11 0.00058 -0.00083 0.00050
O12 -0.00152 0.01084 0.00001
O13 -0.00025 0.02366 0.00217
Sc1 0.00087 0.00030 -0.00175
Sc2 -0.00116 0.00001 0.00155
Pd1 0.00020 -0.00047 0.00051
Pd2 -0.00157 0.00094 -0.00108
Th1 -0.00088 0.01622 0.00012
Th2 -0.00249 0.03716 0.00066
Th3 0.00146 0.00011 -0.00058
Th4 0.00001 0.01500 -0.00005

O4 moved by -0.01461 0.00340 0.00001
O1 -0.00939 -0.00162 -0.00511
O2 0.00487 -0.00044 0.00155
O3 0.00171 -0.00185 0.00068
O4 0.15072 -0.02539 -0.02476
O5 -0.05168 -0.00151 0.01332
O6 -0.00082 -0.00095 0.01371
O7 -0.01246 0.00060 -0.00140
O8 0.02284 0.00538 -0.00197
O9 -0.00417 -0.00015 -0.00241
O10 -0.01670 -0.00102 -0.01098
O11 -0.00314 0.00008 0.00298
O12 -0.05204 0.00173 0.01336
O13 0.01522 0.00534 -0.01540
Sc1 0.00466 0.00040 0.00504
Sc2 0.00949 0.00075 -0.00946
Pd1 0.00248 -0.00026 0.00008
Pd2 -0.00741 0.00130 0.00079
Th1 -0.03064 0.00459 -0.00123
Th2 -0.05226 0.00898 0.00187
Th3 0.03683 0.00030 0.00382
Th4 -0.00814 0.00375 0.01552

O4 moved by 0.01461 -0.00340 -0.00001
O1 0.00869 0.00147 0.00658
O2 -0.00409 0.00029 -0.00285
O3 -0.00181 0.00246 -0.00055
O4 -0.15156 0.02490 0.02051
O5 0.05403 0.00271 -0.01060
O6 0.00395 0.00269 -0.01271
O7 0.01430 -0.00202 -0.00059
O8 -0.02377 -0.00654 0.00068
O9 0.00111 0.00193 0.00139
O10 0.01899 -0.00005 0.01179
O11 0.00374 -0.00111 -0.00198
O12 0.04894 -0.00282 -0.01389
O13 -0.01680 -0.00662 0.01762
Sc1 -0.00242 -0.00051 -0.00881
Sc2 -0.01195 -0.00082 0.01305
Pd1 -0.00168 -0.00080 0.00095
Pd2 0.00660 -0.00232 -0.00185
Th1 0.02954 -0.00307 0.00147
Th2 0.04747 -0.00739 0.00015
Th3 -0.03412 -0.00009 -0.00485
Th4 0.01085 -0.00229 -0.01552

O4 moved by 0.00230 0.00000 -0.01482
O1 -0.00465 -0.00140 -0.01046
O2 -0.00471 0.00174 -0.01606
O3 0.00881 0.00166 -0.02122
O4 -0.04756 0.00363 0.12634
O5 0.02092 0.00043 0.02001
O6 0.00208 0.00182 -0.00476
O7 -0.00603 0.00066 0.00315
O8 -0.00235 0.00258 -0.02559
O9 -0.00353 -0.00052 -0.00066
O10 0.00480 -0.00037 0.00971
O11 0.02003 -0.00315 -0.00126
O12 0.02168 -0.00056 0.00267
O13 -0.02394 -0.00472 -0.01398
Sc1 0.01416 0.00070 0.00704
Sc2 -0.00061 -0.00019 0.01177
Pd1 -0.00348 0.00234 0.00239
Pd2 -0.00490 -0.00581 0.00043
Th1 -0.00992 -0.00110 -0.01410
Th2 0.00503 0.00029 -0.05543
Th3 -0.01155 0.00026 -0.01418
Th4 0.02572 0.00167 -0.00581

O4 moved by -0.00230 0.00000 0.01482
O1 0.00397 0.00125 0.01179
O2 0.00527 -0.00188 0.01450
O3 -0.00868 -0.00098 0.02094
O4 0.04449 -0.00248 -0.12567
O5 -0.02007 0.00063 -0.01660
O6 0.00104 -0.00001 0.00543
O7 0.00795 -0.00210 -0.00526
O8 0.00171 -0.00362 0.02460
O9 0.00046 0.00230 -0.00023
O10 -0.00249 -0.00069 -0.00854
O11 -0.01890 0.00208 0.00239
O12 -0.02354 -0.00053 -0.00383
O13 0.02158 0.00320 0.01611
Sc1 -0.01163 -0.00081 -0.01083
Sc2 -0.00185 0.00009 -0.00777
Pd1 0.00414 -0.00337 -0.00132
Pd2 0.00421 0.00471 -0.00143
Th1 0.00995 0.00256 0.01071
Th2 -0.00820 -0.00010 0.05640
Th3 0.01398 -0.00006 0.01269
Th4 -0.02343 -0.00020 0.00591

O6 moved by 0.00000 -0.01500 0.00000
O1 0.00656 0.00017 -0.00290
O2 0.00367 -0.01671 0.00324
O3 0.01480 0.00903 0.00815
O4 -0.00227 0.00131 -0.00087
O5 0.00156 0.00058 0.00311
O6 -0.08573 0.17476 -0.02864
O7 0.00851 -0.00079 0.00256
O8 -0.00103 0.00221 -0.00582
O9 0.00180 0.00415 0.00181
O10 0.00168 -0.00158 0.00298
O11 0.00092 -0.00112 0.00233
O12 -0.00130 -0.04885 0.00731
O13 -0.00217 -0.00126 0.00208
Sc1 -0.00079 -0.00149 -0.00105
Sc2 0.01529 -0.04962 -0.00929
Pd1 -0.00124 -0.00503 0.00135
Pd2 0.03782 -0.05644 0.02542
Th1 0.00275 0.00088 -0.00440
Th2 0.00619 -0.01076 -0.00422
Th3 -0.00103 -0.00056 -0.00787
Th4 -0.00601 0.00111 0.00472

O6 moved by 0.00000 0.01500 0.00000
O1 -0.00740 -0.00062 0.00448
O2 -0.00249 0.01663 -0.00383
O3 -0.01474 -0.00821 -0.00811
O4 0.00111 -0.00024 -0.00219
O5 -0.00056 0.00049 -0.00007
O6 0.09143 -0.17509 0.02852
O7 -0.00717 -0.00059 -0.00493
O8 0.00014 -0.00328 0.00467
O9 -0.00487 -0.00240 -0.00279
O10 0.00065 0.00051 -0.00207
O11 -0.00025 0.00010 -0.00131
O12 -0.00083 0.04796 -0.00998
O13 0.00031 -0.00015 0.00019
Sc1 0.00305 0.00137 -0.00269
Sc2 -0.02148 0.05181 0.01394
Pd1 0.00210 0.00392 -0.00031
Pd2 -0.03745 0.05507 -0.02527
Th1 -0.00414 0.00061 0.00549
Th2 -0.00909 0.01101 0.00523
Th3 0.00375 0.00074 0.00686
Th4 0.00790 0.00034 -0.00584

O6 moved by -0.01461 0.00340 0.00001
O1 -0.04245 0.00839 0.02825
O2 0.01745 -0.00107 0.01008
O3 -0.01602 0.00356 -0.01071
O4 -0.00256 0.00042 -0.00153
O5 -0.00238 0.00065 -0.00120
O6 0.21909 -0.12402 0.02718
O7 -0.01447 -0.00109 -0.00780
O8 -0.00931 -0.00165 0.00245
O9 -0.00384 -0.00307 -0.00280
O10 0.00549 -0.00035 0.00007
O11 -0.00549 0.00312 0.00107
O12 0.02087 0.01385 -0.01823
O13 -0.00080 -0.00083 0.00710
Sc1 -0.00095 0.00160 -0.01306
Sc2 -0.04672 0.03527 0.00368
Pd1 0.00907 -0.00079 -0.00501
Pd2 -0.12237 0.06180 -0.05276
Th1 -0.00112 0.00021 0.00790
Th2 -0.03332 0.00306 0.01869
Th3 0.00390 0.00042 0.01247
Th4 0.02592 0.00051 -0.00584

O6 moved by 0.01461 -0.00340 -0.00001
O1 0.04113 -0.00841 -0.02642
O2 -0.01701 0.00106 -0.01182
O3 0.01642 -0.00324 0.01103
O4 0.00143 0.00066 -0.00151
O5 0.00344 0.00042 0.00428
O6 -0.22349 0.12792 -0.03170
O7 0.01621 -0.00032 0.00574
O8 0.00861 0.00062 -0.00358
O9 0.00090 0.00490 0.00189
O10 -0.00326 -0.00072 0.00089
O11 0.00612 -0.00410 0.00016
O12 -0.02290 -0.01485 0.01772
O13 -0.00108 -0.00058 -0.00505
Sc1 0.00315 -0.00170 0.00942
Sc2 0.04266 -0.03303 0.00061
Pd1 -0.00846 -0.00039 0.00596
Pd2 0.13072 -0.06741 0.05721
Th1 -0.00010 0.00128 -0.00691
Th2 0.03123 -0.00285 -0.01897
Th3 -0.00143 -0.00022 -0.01381
Th4 -0.02430 0.00095 0.00485

O6 moved by 0.00230 0.00000 -0.01482
O1 0.02666 -0.00532 -0.00716
O2 -0.01464 0.00446 -0.02372
O3 -0.00769 0.00429 0.00612
O4 0.01330 0.00027 -0.00460
O5 -0.00096 0.00047 0.00142
O6 -0.00842 -0.01326 0.14953
O7 0.00155 -0.00086 0.00571
O8 0.00688 -0.00580 0.01430
O9 -0.00317 -0.00089 -0.00671
O10 -0.00678 -0.00104 -0.01521
O11 0.00301 -0.00233 -0.00599
O12 -0.01657 -0.00179 -0.02328
O13 0.00300 -0.00030 -0.01991
Sc1 -0.00325 0.00035 0.02461
Sc2 0.00612 -0.00652 -0.04012
Pd1 0.00052 0.00391 0.00555
Pd2 -0.01337 0.02230 -0.04486
Th1 -0.00529 0.00041 0.01775
Th2 0.00509 0.00064 -0.03165
Th3 0.01669 0.00026 0.01285
Th4 -0.00269 0.00075 -0.01464

O6 moved by -0.00230 0.00000 0.01482
O1 -0.02759 0.00518 0.00833
O2 0.01570 -0.00509 0.02273
O3 0.00775 -0.00370 -0.00620
O4 -0.01413 0.00080 0.00149
O5 0.00204 0.00060 0.00169
O6 0.00845 0.01603 -0.14407
O7 0.00041 -0.00056 -0.00760
O8 -0.00750 0.00471 -0.01516
O9 0.00003 0.00263 0.00566
O10 0.00879 -0.00004 0.01591
O11 -0.00219 0.00126 0.00695
O12 0.01392 0.00072 0.02230
O13 -0.00475 -0.00112 0.02165
Sc1 0.00586 -0.00038 -0.02845
Sc2 -0.00840 0.00611 0.04347
Pd1 0.00018 -0.00487 -0.00451
Pd2 0.01303 -0.02357 0.04353
Th1 0.00361 0.00105 -0.01642
Th2 -0.00539 -0.00045 0.02934
Th3 -0.01385 -0.00005 -0.01401
Th4 0.00400 0.00073 0.01337

O7 moved by 0.00000 -0.01500 0.00000
O1 0.00268 -0.01994 0.01351
O2 0.00185 0.00014 0.00140
O3 0.00073 0.00095 -0.00167
O4 0.00078 0.00098 -0.00003
O5 0.00006 -0.02382 0.00492
O6 0.00109 0.00083 0.00027
O7 -0.01434 0.10711 -0.01361
O8 0.00114 -0.01019 0.00035
O9 -0.00131 0.00034 -0.00077
O10 0.00136 -0.00033 0.00089
O11 0.00022 -0.00097 0.00038
O12 0.00088 0.00697 -0.00105
O13 -0.00014 -0.00061 0.00163
Sc1 0.00016 -0.00026 -0.00279
Sc2 -0.00179 -0.01717 -0.00013
Pd1 0.00014 -0.00180 -0.00021
Pd2 -0.00141 -0.00130 -0.00040
Th1 -0.00140 0.00025 -0.00009
Th2 -0.00319 0.00018 -0.00027
Th3 0.00235 -0.01438 0.00029
Th4 0.01009 -0.02698 -0.00261

O7 moved by 0.00000 0.01500 0.00000
O1 -0.00314 0.01993 -0.01148
O2 -0.00128 -0.00036 -0.00294
O3 -0.00087 -0.00027 0.00196
O4 -0.00212 0.00009 -0.00328
O5 0.00100 0.02486 -0.00295
O6 0.00194 0.00103 0.00070
O7 0.01980 -0.10921 0.01112
O8 -0.00207 0.00909 -0.00140
O9 -0.00182 0.00145 -0.00002
O10 0.00074 -0.00075 0.00004
O11 0.00062 -0.00006 0.00073
O12 -0.00362 -0.00799 0.00034
O13 -0.00175 -0.00081 0.00040
Sc1 0.00223 0.00019 -0.00100
Sc2 -0.00033 0.01697 0.00428
Pd1 0.00059 0.00072 0.00128
Pd2 0.00078 0.00028 -0.00065
Th1 0.00003 0.00124 0.00122
Th2 0.00090 0.00001 0.00150
Th3 0.00014 0.01455 -0.00203
Th4 -0.01180 0.02905 0.00220

O7 moved by -0.01461 0.00340 0.00001
O1 0.01507 0.00966 -0.00622
O2 -0.01099 -0.00532 -0.01192
O3 -0.00590 0.00335 0.00941
O4 -0.01421 0.00036 -0.01092
O5 0.01664 0.00676 -0.01921
O6 -0.01185 0.00849 -0.00103
O7 0.17749 -0.04268 0.00395
O8 -0.05261 -0.00428 0.00822
O9 -0.00177 0.00223 0.00347
O10 0.00000 -0.00064 0.00360
O11 0.00462 -0.00093 0.00070
O12 -0.04207 -0.00021 0.01950
O13 -0.00390 -0.00151 -0.00057
Sc1 0.00140 0.00072 -0.00071
Sc2 -0.03132 0.00134 0.00637
Pd1 -0.00455 -0.00091 0.00273
Pd2 0.01016 0.00176 -0.00591
Th1 0.00447 0.00083 0.00650
Th2 0.02925 -0.00031 0.00139
Th3 -0.03183 0.00348 -0.00819
Th4 -0.04814 0.01780 -0.00119

O7 moved by 0.01461 -0.00340 -0.00001
O1 -0.01601 -0.00982 0.00737
O2 0.01181 0.00521 0.01090
O3 0.00594 -0.00272 -0.00935
O4 0.01325 0.00071 0.00777
O5 -0.01528 -0.00560 0.02251
O6 0.01508 -0.00683 0.00197
O7 -0.17779 0.03962 -0.00875
O8 0.05104 0.00313 -0.00908
O9 -0.00138 -0.00045 -0.00431
O10 0.00200 -0.00044 -0.00278
O11 -0.00378 -0.00012 0.00044
O12 0.04080 -0.00081 -0.02105
O13 0.00207 0.00010 0.00259
Sc1 0.00117 -0.00084 -0.00305
Sc2 0.03290 -0.00166 -0.00004
Pd1 0.00521 -0.00017 -0.00173
Pd2 -0.01100 -0.00271 0.00480
Th1 -0.00617 0.00066 -0.00560
Th2 -0.03195 0.00053 0.00005
Th3 0.03504 -0.00327 0.00636
Th4 0.04704 -0.01452 0.00098

O7 moved by 0.00230 0.00000 -0.01482
O1 -0.00727 0.00854 -0.02960
O2 -0.00258 -0.00104 -0.00901
O3 0.00129 0.00083 -0.00329
O4 0.00120 0.00058 0.00409
O5 -0.01935 0.00209 -0.01298
O6 -0.00236 0.00339 0.00644
O7 -0.02394 -0.01011 0.13684
O8 0.01632 -0.00080 0.00505
O9 0.00492 -0.00025 -0.02103
O10 0.01617 0.00020 -0.00613
O11 -0.00409 -0.00349 -0.01356
O12 0.02369 -0.00127 0.01279
O13 -0.00193 -0.00120 -0.00150
Sc1 0.00318 0.00019 0.01579
Sc2 -0.00216 -0.00039 -0.02929
Pd1 -0.00515 0.00402 0.00127
Pd2 -0.00115 -0.00122 0.00031
Th1 0.00867 0.00027 0.01398
Th2 -0.01295 0.00046 -0.00991
Th3 -0.00630 0.00006 -0.00892
Th4 0.01377 -0.00085 -0.05135

O7 moved by -0.00230 0.00000 0.01482
O1 0.00669 -0.00897 0.03113
O2 0.00333 0.00086 0.00748
O3 -0.00130 -0.00023 0.00312
O4 -0.00223 0.00049 -0.00702
O5 0.01994 -0.00099 0.01614
O6 0.00538 -0.00161 -0.00549
O7 0.02359 0.00910 -0.13509
O8 -0.01674 -0.00022 -0.00625
O9 -0.00786 0.00200 0.01974
O10 -0.01366 -0.00126 0.00702
O11 0.00466 0.00243 0.01444
O12 -0.02580 0.00019 -0.01330
O13 0.00012 -0.00022 0.00356
Sc1 -0.00093 -0.00027 -0.01940
Sc2 0.00094 0.00025 0.03356
Pd1 0.00597 -0.00499 -0.00019
Pd2 0.00037 0.00013 -0.00129
Th1 -0.00996 0.00120 -0.01286
Th2 0.01007 -0.00025 0.01090
Th3 0.01011 0.00008 0.00391
Th4 -0.01271 0.00227 0.04987

O8 moved by 0.00000 -0.01500 0.00000
O1 -0.00172 0.00028 -0.00083
O2 -0.00738 0.00702 0.00938
O3 -0.00268 -0.01236 -0.00019
O4 -0.00034 -0.02379 0.00119
O5 -0.00010 0.00085 0.00386
O6 0.00106 0.00362 -0.00498
O7 -0.00497 -0.01039 -0.00225
O8 0.03792 0.14117 -0.03568
O9 -0.00507 0.00028 0.00077
O10 0.00156 -0.00058 0.00241
O11 0.00070 -0.00026 0.00137
O12 -0.00029 0.00020 -0.00217
O13 -0.00044 -0.00116 0.00413
Sc1 0.00431 -0.00199 -0.00426
Sc2 0.00351 -0.00001 0.00656
Pd1 0.00237 -0.00052 0.00052
Pd2 -0.02565 -0.04806 0.02933
Th1 -0.00425 0.00080 -0.00497
Th2 -0.00917 -0.00955 -0.00248
Th3 0.00306 -0.00018 -0.00339
Th4 0.00753 -0.04537 0.00167

O8 moved by 0.00000 0.01500 0.00000
O1 0.00122 -0.00038 0.00248
O2 0.00804 -0.00708 -0.01075
O3 0.00252 0.01306 0.00082
O4 -0.00122 0.02495 -0.00523
O5 0.00127 0.00022 -0.00122
O6 0.00211 -0.00187 0.00582
O7 0.00712 0.00889 0.00021
O8 -0.04138 -0.14197 0.03436
O9 0.00205 0.00150 -0.00176
O10 0.00090 -0.00049 -0.00136
O11 0.00003 -0.00078 -0.00034
O12 -0.00173 -0.00129 0.00129
O13 -0.00148 -0.00026 -0.00202
Sc1 -0.00202 0.00190 0.00045
Sc2 -0.00625 -0.00009 -0.00288
Pd1 -0.00165 -0.00054 0.00056
Pd2 0.02405 0.04687 -0.02906
Th1 0.00296 0.00068 0.00621
Th2 0.00645 0.00985 0.00341
Th3 -0.00071 0.00038 0.00229
Th4 -0.00229 0.04646 -0.00330

O8 moved by -0.01461 0.00340 0.00001
O1 -0.01058 -0.00135 -0.01042
O2 -0.00371 -0.00739 0.01028
O3 0.01730 0.00320 -0.01527
O4 0.02237 0.00413 -0.00054
O5 -0.00282 0.00072 0.01958
O6 -0.00751 -0.00036 0.00748
O7 -0.04871 0.00305 0.00747
O8 0.17928 0.00753 -0.01959
O9 -0.00641 0.00045 0.00089
O10 -0.01536 -0.00079 -0.00860
O11 0.00444 -0.00091 0.00219
O12 -0.01597 0.00024 0.00099
O13 0.00316 -0.00040 -0.00339
Sc1 0.01119 -0.00076 0.00091
Sc2 0.02234 -0.00063 0.01113
Pd1 -0.00012 0.00004 -0.00153
Pd2 -0.07189 -0.01689 0.03145
Th1 -0.01723 0.00126 -0.00730
Th2 -0.02799 0.00102 -0.01665
Th3 0.02083 0.00069 -0.01260
Th4 -0.05262 0.00716 0.00353

O8 moved by 0.01461 -0.00340 -0.00001
O1 0.00984 0.00120 0.01185
O2 0.00443 0.00701 -0.01145
O3 -0.01722 -0.00268 0.01521
O4 -0.02316 -0.00309 -0.00222
O5 0.00385 0.00035 -0.01655
O6 0.01044 0.00202 -0.00631
O7 0.05146 -0.00445 -0.00968
O8 -0.17942 -0.00554 0.01862
O9 0.00331 0.00131 -0.00191
O10 0.01747 -0.00029 0.00938
O11 -0.00371 -0.00013 -0.00117
O12 0.01370 -0.00132 -0.00185
O13 -0.00490 -0.00100 0.00534
Sc1 -0.00879 0.00069 -0.00462
Sc2 -0.02483 0.00055 -0.00753
Pd1 0.00096 -0.00110 0.00250
Pd2 0.06928 0.01472 -0.03054
Th1 0.01578 0.00023 0.00836
Th2 0.02337 -0.00097 0.01594
Th3 -0.01813 -0.00048 0.01155
Th4 0.05624 -0.00701 -0.00492

O8 moved by 0.00230 0.00000 -0.01482
O1 0.00225 0.00119 0.00631
O2 0.01208 0.00552 -0.00770
O3 -0.00277 -0.00352 -0.00849
O4 -0.00597 -0.00092 -0.02732
O5 0.00361 0.00047 -0.00276
O6 0.00486 -0.00414 0.01457
O7 0.01792 -0.00009 0.00480
O8 -0.05457 -0.03985 0.14592
O9 0.00021 -0.00083 -0.00708
O10 -0.00746 -0.00091 -0.01274
O11 0.00164 -0.00131 -0.00417
O12 -0.00962 -0.00049 0.00695
O13 -0.00150 -0.00056 -0.01241
Sc1 -0.00104 0.00207 0.00835
Sc2 -0.01069 0.00108 -0.01349
Pd1 0.00315 0.00034 -0.00199
Pd2 0.03703 0.03608 -0.06287
Th1 -0.00401 -0.00009 0.02905
Th2 0.00471 0.00011 -0.02775
Th3 0.00027 0.00054 0.01168
Th4 0.00988 0.00533 -0.03884

O8 moved by -0.00230 0.00000 0.01482
O1 -0.00304 -0.00137 -0.00503
O2 -0.01177 -0.00597 0.00628
O3 0.00271 0.00422 0.00862
O4 0.00477 0.00199 0.02390
O5 -0.00253 0.00061 0.00598
O6 -0.00173 0.00604 -0.01368
O7 -0.01626 -0.00133 -0.00667
O8 0.05962 0.04159 -0.15010
O9 -0.00333 0.00259 0.00613
O10 0.00959 -0.00017 0.01356
O11 -0.00085 0.00026 0.00520
O12 0.00729 -0.00058 -0.00779
O13 -0.00036 -0.00085 0.01439
Sc1 0.00349 -0.00215 -0.01208
Sc2 0.00838 -0.00118 0.01730
Pd1 -0.00240 -0.00133 0.00307
Pd2 -0.04135 -0.03968 0.06559
Th1 0.00244 0.00157 -0.02784
Th2 -0.00846 0.00010 0.02813
Th3 0.00248 -0.00033 -0.01296
Th4 -0.00872 -0.00401 0.03798

O10 moved by 0.00000 -0.01500 0.00000
O1 -0.00135 -0.00099 0.00066
O2 -0.00026 0.00049 -0.00062
O3 -0.00123 0.00047 -0.00027
O4 -0.00096 0.00114 -0.00143
O5 0.00074 -0.01083 0.00160
O6 0.00153 -0.00017 -0.00006
O7 0.00082 -0.00050 -0.00011
O8 -0.00075 -0.00058 -0.00102
O9 -0.00500 -0.04750 -0.00047
O10 0.01237 0.15611 -0.00102
O11 -0.00076 0.00022 0.00020
O12 -0.00020 -0.02733 0.00042
O13 -0.00322 0.00675 0.00151
Sc1 0.00311 -0.01442 -0.00145
Sc2 -0.00140 -0.00089 0.00173
Pd1 0.00372 -0.00246 -0.00055
Pd2 -0.00045 -0.00089 -0.00058
Th1 0.00063 0.00066 0.00004
Th2 0.00023 -0.01405 0.00217
Th3 -0.00870 -0.04564 -0.00023
Th4 0.00111 0.00043 -0.00052

O10 moved by 0.00000 0.01500 0.00000
O1 0.00072 0.00079 0.00084
O2 0.00095 -0.00057 -0.00068
O3 0.00116 0.00015 0.00029
O4 -0.00026 -0.00008 -0.00165
O5 0.00012 0.01190 0.00147
O6 0.00164 0.00193 0.00097
O7 0.00093 -0.00091 -0.00157
O8 -0.00021 -0.00049 -0.00019
O9 0.00193 0.04931 -0.00194
O10 -0.00612 -0.15661 0.00116
O11 0.00120 -0.00127 0.00059
O12 -0.00137 0.02624 -0.00012
O13 0.00089 -0.00821 0.00067
Sc1 -0.00082 0.01419 -0.00282
Sc2 -0.00109 0.00084 0.00184
Pd1 -0.00287 0.00145 0.00155
Pd2 -0.00029 -0.00014 -0.00046
Th1 -0.00170 0.00084 0.00099
Th2 -0.00303 0.01431 -0.00056
Th3 0.00760 0.04529 0.00025
Th4 0.00061 0.00104 -0.00064

O10 moved by -0.01461 0.00340 0.00001
O1 0.00634 -0.00102 0.00399
O2 0.00011 0.00172 0.00138
O3 -0.00248 0.00113 0.00100
O4 -0.01831 0.00021 -0.00075
O5 -0.05040 0.00277 0.01616
O6 0.00600 0.00162 -0.00635
O7 0.00003 -0.00047 0.01341
O8 -0.01662 -0.00021 -0.01132
O9 0.02118 0.01217 -0.01207
O10 0.17513 -0.02776 -0.00116
O11 -0.01403 -0.00141 -0.01007
O12 0.02866 0.00492 -0.00369
O13 -0.04092 -0.00452 0.01869
Sc1 -0.03660 -0.00005 0.00315
Sc2 -0.01085 0.00058 0.00053
Pd1 -0.00203 0.00148 -0.00095
Pd2 0.00226 -0.00156 -0.00041
Th1 0.03009 0.00151 0.00314
Th2 -0.03996 0.00344 -0.00753
Th3 -0.05742 0.00479 0.00497
Th4 0.01980 0.00064 -0.01211

O10 moved by 0.01461 -0.00340 -0.00001
O1 -0.00704 0.00086 -0.00253
O2 0.00050 -0.00183 -0.00276
O3 0.00252 -0.00047 -0.00098
O4 0.01730 0.00086 -0.00232
O5 0.05055 -0.00167 -0.01272
O6 -0.00299 0.00014 0.00737
O7 0.00186 -0.00097 -0.01538
O8 0.01595 -0.00088 0.01037
O9 -0.02405 -0.01025 0.01151
O10 -0.17375 0.02515 -0.00033
O11 0.01487 0.00034 0.01108
O12 -0.03120 -0.00609 0.00253
O13 0.03999 0.00326 -0.01718
Sc1 0.03950 -0.00010 -0.00804
Sc2 0.00843 -0.00068 0.00321
Pd1 0.00264 -0.00257 0.00203
Pd2 -0.00300 0.00056 -0.00065
Th1 -0.03161 -0.00003 -0.00190
Th2 0.03998 -0.00308 0.01118
Th3 0.05795 -0.00338 -0.00532
Th4 -0.01840 0.00083 0.01083

O10 moved by 0.00230 0.00000 -0.01482
O1 -0.00800 0.00344 -0.01478
O2 0.00962 -0.00660 -0.00784
O3 -0.00548 -0.00090 -0.00320
O4 -0.00926 0.00052 0.00565
O5 0.02231 0.00105 0.00453
O6 0.00101 0.00331 -0.01399
O7 0.00440 -0.00034 -0.00950
O8 -0.00648 0.00129 -0.01334
O9 -0.02144 -0.00775 -0.02397
O10 -0.02940 -0.00291 0.18363
O11 0.00377 0.00132 0.00984
O12 -0.00888 -0.00071 -0.02868
O13 0.02600 0.00033 0.01457
Sc1 0.01317 0.00731 -0.04468
Sc2 -0.00699 -0.00198 0.02733
Pd1 0.01031 0.00269 -0.00165
Pd2 -0.00032 -0.00502 0.00178
Th1 -0.00861 -0.00003 -0.01393
Th2 0.00178 -0.00067 -0.03216
Th3 0.01113 0.00391 -0.05815
Th4 0.00133 0.00173 0.01857

O10 moved by -0.00230 0.00000 0.01482
O1 0.00702 -0.00351 0.01589
O2 -0.00869 0.00626 0.00641
O3 0.00544 0.00151 0.00319
O4 0.00821 0.00054 -0.00875
O5 -0.02101 0.00003 -0.00168
O6 0.00211 -0.00153 0.01487
O7 -0.00256 -0.00108 0.00721
O8 0.00575 -0.00234 0.01221
O9 0.01796 0.00940 0.02299
O10 0.02750 0.00208 -0.17708
O11 -0.00294 -0.00232 -0.00857
O12 0.00682 -0.00036 0.02788
O13 -0.02773 -0.00173 -0.01218
Sc1 -0.00803 -0.00744 0.03457
Sc2 0.00465 0.00186 -0.02341
Pd1 -0.00944 -0.00377 0.00270
Pd2 -0.00051 0.00396 -0.00278
Th1 0.00699 0.00151 0.01478
Th2 -0.00277 0.00088 0.03445
Th3 -0.00886 -0.00371 0.05662
Th4 0.00006 -0.00025 -0.01934

Sc1 moved by 0.00000 -0.01500 0.00000
O1 0.00064 -0.00988 0.00546
O2 0.00844 0.00224 -0.00556
O3 0.00263 0.00199 0.00157
O4 -0.00012 0.00019 -0.00066
O5 -0.00027 0.00047 0.00158
O6 0.00293 -0.00057 0.00107
O7 0.00167 -0.00094 -0.00067
O8 -0.00159 -0.00250 0.00152
O9 -0.02658 -0.05128 0.00257
O10 -0.00233 -0.01480 0.00750
O11 0.00107 -0.00049 -0.00057
O12 -0.00160 -0.00140 0.00146
O13 0.00174 -0.01779 0.00186
Sc1 0.01006 0.11289 -0.01837
Sc2 -0.00370 -0.01265 -0.00197
Pd1 0.00773 -0.00747 0.00000
Pd2 -0.00072 0.00692 -0.00119
Th1 -0.00170 -0.00487 0.00630
Th2 -0.00280 0.00254 -0.00645
Th3 0.00139 -0.00321 0.00581
Th4 0.00306 0.00064 -0.00127

Sc1 moved by 0.00000 0.01500 0.00000
O1 -0.00153 0.00958 -0.00401
O2 -0.00697 -0.00404 0.00362
O3 -0.00244 -0.00115 -0.00157
O4 -0.00089 0.00087 -0.00231
O5 0.00131 0.00060 0.00154
O6 0.00021 0.00229 -0.00009
O7 0.00017 -0.00049 -0.00137
O8 0.00080 0.00139 -0.00238
O9 0.01999 0.05016 -0.00300
O10 0.00427 0.01382 -0.00640
O11 -0.00011 -0.00058 0.00153
O12 -0.00070 0.00033 -0.00228
O13 -0.00312 0.01634 0.00045
Sc1 -0.00453 -0.10783 0.01414
Sc2 0.00140 0.01252 0.00513
Pd1 -0.00752 0.00589 0.00089
Pd2 0.00001 -0.00788 0.00008
Th1 0.00005 0.00630 -0.00487
Th2 0.00003 -0.00236 0.00713
Th3 0.00113 0.00343 -0.00626
Th4 -0.00158 0.00083 0.00004

Sc1 moved by -0.01461 0.00340 0.00001
O1 -0.01791 -0.00186 -0.00264
O2 -0.01172 0.01003 -0.01856
O3 0.01397 -0.00011 -0.00097
O4 0.00300 0.00095 0.01146
O5 0.01135 0.00050 0.00377
O6 -0.00122 -0.00068 -0.00452
O7 0.00061 -0.00165 0.00092
O8 0.01059 0.00299 -0.00154
O9 -0.03720 -0.00516 -0.00002
O10 -0.03596 0.00463 0.00418
O11 0.02482 -0.00528 -0.00481
O12 -0.01063 -0.00019 -0.00806
O13 -0.03199 0.00399 -0.00455
Sc1 0.20423 -0.01823 0.01521
Sc2 0.03119 0.00526 0.01090
Pd1 -0.04487 0.00941 -0.00027
Pd2 -0.02116 -0.00218 0.00463
Th1 -0.07229 -0.00011 -0.00399
Th2 0.02738 -0.00081 -0.01530
Th3 -0.01977 -0.00136 0.03094
Th4 -0.02244 -0.00013 -0.01679

Sc1 moved by 0.01461 -0.00340 -0.00001
O1 0.01600 0.00207 0.00234
O2 0.01375 -0.01135 0.01677
O3 -0.01407 0.00071 0.00103
O4 -0.00408 0.00011 -0.01471
O5 -0.01048 0.00056 -0.00076
O6 0.00437 0.00241 0.00551
O7 0.00118 0.00026 -0.00292
O8 -0.01136 -0.00406 0.00049
O9 0.03330 0.00764 -0.00051
O10 0.03775 -0.00569 -0.00184
O11 -0.02429 0.00425 0.00583
O12 0.00852 -0.00089 0.00729
O13 0.03366 -0.00516 0.00887
Sc1 -0.20407 0.01764 -0.02122
Sc2 -0.03388 -0.00540 -0.00702
Pd1 0.04503 -0.01001 0.00099
Pd2 0.02047 0.00120 -0.00564
Th1 0.07176 0.00149 0.00534
Th2 -0.03063 0.00102 0.01646
Th3 0.02287 0.00156 -0.03202
Th4 0.02418 0.00162 0.01571

Sc1 moved by 0.00230 0.00000 -0.01482
O1 0.00760 -0.00271 -0.02208
O2 -0.01407 -0.00597 -0.02010
O3 -0.00440 0.00062 -0.00428
O4 0.00585 0.00041 0.00645
O5 -0.01242 0.00025 0.00920
O6 -0.00946 0.00201 0.02622
O7 0.00198 -0.00143 0.01641
O8 0.00023 -0.00333 0.01006
O9 0.00370 0.01522 -0.04252
O10 0.01161 -0.00004 -0.03575
O11 0.00710 -0.00443 -0.01232
O12 -0.00095 -0.00050 0.02580
O13 0.00737 0.00141 -0.02846
Sc1 -0.01510 -0.01723 0.20268
Sc2 0.00205 0.00307 -0.05412
Pd1 -0.00463 0.00958 0.01193
Pd2 0.01440 -0.00013 -0.00729
Th1 -0.01248 -0.00083 0.02876
Th2 -0.02902 -0.00079 -0.06494
Th3 0.04856 0.00462 -0.02095
Th4 -0.00794 0.00021 -0.02471

Sc1 moved by -0.00230 0.00000 0.01482
O1 -0.00982 0.00298 0.02122
O2 0.01548 0.00506 0.01798
O3 0.00425 0.00000 0.00418
O4 -0.00703 0.00066 -0.00941
O5 0.01366 0.00082 -0.00610
O6 0.01217 -0.00020 -0.02490
O7 -0.00003 0.00002 -0.01845
O8 -0.00094 0.00230 -0.01125
O9 -0.00681 -0.01336 0.04169
O10 -0.01194 -0.00078 0.04315
O11 -0.00622 0.00340 0.01344
O12 -0.00128 -0.00057 -0.02679
O13 -0.00832 -0.00271 0.03148
Sc1 0.02023 0.01713 -0.21175
Sc2 -0.00438 -0.00316 0.05742
Pd1 0.00560 -0.01058 -0.01062
Pd2 -0.01500 -0.00107 0.00635
Th1 0.01067 0.00228 -0.02793
Th2 0.02720 0.00103 0.06685
Th3 -0.04671 -0.00451 0.01973
Th4 0.00920 0.00128 0.02371

Pd1 moved by 0.00000 -0.01500 0.00000
O1 0.03374 -0.06218 -0.04004
O2 0.00332 -0.00013 -0.00506
O3 -0.05436 -0.08635 -0.03665
O4 -0.00027 0.00048 0.00140
O5 -0.00098 -0.00089 0.00661
O6 0.00036 -0.00364 0.00474
O7 0.00025 -0.00198 0.00341
O8 0.00021 -0.00054 0.00039
O9 -0.05382 -0.05498 -0.03123
O10 0.00267 -0.00246 0.00394
O11 0.02704 -0.04809 -0.03278
O12 0.00007 -0.00092 0.00430
O13 -0.00301 -0.00149 0.00137
Sc1 0.00980 -0.00677 0.00967
Sc2 -0.00125 0.00740 0.00141
Pd1 0.04045 0.24952 0.14558
Pd2 0.00144 0.01451 -0.00006
Th1 -0.00263 -0.00176 0.01039
Th2 -0.00139 0.00006 -0.00752
Th3 -0.00042 0.00212 -0.02005
Th4 -0.00125 -0.00192 -0.01980

Pd1 moved by 0.00000 0.01500 0.00000
O1 -0.03265 0.06109 0.03928
O2 -0.00260 -0.00003 0.00369
O3 0.05074 0.08482 0.03467
O4 -0.00080 0.00058 -0.00446
O5 0.00207 0.00197 -0.00356
O6 0.00286 0.00531 -0.00375
O7 0.00158 0.00053 -0.00550
O8 -0.00097 -0.00056 -0.00148
O9 0.05279 0.05652 0.03176
O10 -0.00058 0.00145 -0.00311
O11 -0.02747 0.04684 0.03536
O12 -0.00229 -0.00017 -0.00516
O13 0.00120 0.00009 0.00066
Sc1 -0.00702 0.00659 -0.01334
Sc2 -0.00127 -0.00740 0.00235
Pd1 -0.03881 -0.24728 -0.14339
Pd2 -0.00227 -0.01526 -0.00105
Th1 0.00088 0.00329 -0.00920
Th2 -0.00125 0.00014 0.00871
Th3 0.00309 -0.00197 0.01877
Th4 0.00277 0.00344 0.01876

Pd1 moved by -0.01461 0.00340 0.00001
O1 -0.09812 0.03350 0.03403
O2 0.00954 -0.00077 0.00038
O3 -0.09946 -0.03085 -0.02116
O4 0.00155 0.00074 -0.00561
O5 -0.00584 -0.00031 -0.00514
O6 0.01023 0.00034 0.00094
O7 -0.00388 -0.00065 -0.00825
O8 -0.00051 0.00143 0.00196
O9 -0.10451 -0.02133 -0.02298
O10 -0.00091 0.00309 0.00915
O11 -0.08388 0.03573 0.03741
O12 0.00121 -0.00037 -0.00103
O13 0.00989 0.00055 0.00181
Sc1 -0.04338 0.00858 -0.01610
Sc2 -0.02198 -0.00137 0.01317
Pd1 0.43051 -0.01747 -0.02834
Pd2 -0.01635 -0.00589 -0.00047
Th1 -0.03675 -0.00470 0.02197
Th2 -0.01119 0.00048 -0.00321
Th3 0.03308 -0.00166 -0.00733
Th4 0.03074 0.00093 -0.00120

Pd1 moved by 0.01461 -0.00340 -0.00001
O1 0.10296 -0.03698 -0.03764
O2 -0.00887 0.00058 -0.00181
O3 0.09517 0.02809 0.01912
O4 -0.00258 0.00032 0.00257
O5 0.00694 0.00136 0.00823
O6 -0.00711 0.00156 -0.00007
O7 0.00568 -0.00077 0.00626
O8 -0.00008 -0.00247 -0.00306
O9 0.10720 0.02676 0.02544
O10 0.00300 -0.00422 -0.00822
O11 0.08096 -0.03428 -0.03168
O12 -0.00348 -0.00070 0.00011
O13 -0.01172 -0.00194 0.00026
Sc1 0.04689 -0.00931 0.01264
Sc2 0.01982 0.00127 -0.00953
Pd1 -0.43371 0.01813 0.02818
Pd2 0.01532 0.00448 -0.00068
Th1 0.03479 0.00602 -0.02065
Th2 0.00851 -0.00028 0.00439
Th3 -0.03030 0.00187 0.00645
Th4 -0.02940 0.00050 -0.00030

Pd1 moved by 0.00230 0.00000 -0.01482
O1 0.07027 -0.04331 -0.08097
O2 -0.00086 0.00032 -0.00455
O3 -0.02064 -0.02867 -0.04725
O4 -0.00133 0.00051 0.00079
O5 0.00304 0.00020 0.00363
O6 -0.00509 0.00192 0.00451
O7 0.00385 -0.00146 0.00099
O8 -0.00254 -0.00088 -0.00380
O9 -0.03233 -0.01814 -0.04749
O10 -0.00036 -0.00205 -0.00353
O11 0.04821 -0.03165 -0.05991
O12 -0.00138 -0.00050 0.00182
O13 -0.00798 -0.00101 0.00081
Sc1 0.00740 -0.00172 0.01126
Sc2 0.00713 0.00058 -0.00604
Pd1 -0.06486 0.13631 0.29121
Pd2 0.00226 -0.00070 -0.00348
Th1 0.01696 0.00529 -0.00016
Th2 0.00272 -0.00022 -0.00179
Th3 -0.01443 -0.00717 -0.03277
Th4 -0.01005 -0.00767 -0.02329

Pd1 moved by -0.00230 0.00000 0.01482
O1 -0.06631 0.03976 0.07972
O2 0.00150 -0.00049 0.00319
O3 0.02039 0.02905 0.04794
O4 0.00022 0.00056 -0.00387
O5 -0.00202 0.00094 -0.00044
O6 0.00830 -0.00023 -0.00342
O7 -0.00188 -0.00005 -0.00309
O8 0.00153 -0.00022 0.00275
O9 0.03029 0.02038 0.04651
O10 0.00265 0.00104 0.00435
O11 -0.05216 0.03374 0.06512
O12 -0.00077 -0.00060 -0.00261
O13 0.00607 -0.00042 0.00116
Sc1 -0.00475 0.00151 -0.01477
Sc2 -0.00960 -0.00057 0.00957
Pd1 0.06487 -0.13715 -0.29323
Pd2 -0.00304 -0.00030 0.00241
Th1 -0.01861 -0.00397 0.00163
Th2 -0.00536 0.00043 0.00287
Th3 0.01708 0.00776 0.03267
Th4 0.01158 0.00884 0.02152

Th1 moved by 0.00000 -0.01500 0.00000
O1 -0.00083 0.00000 0.00191
O2 0.00007 -0.00704 -0.00001
O3 0.00188 -0.00363 -0.00039
O4 -0.00034 -0.01497 -0.00314
O5 0.00097 -0.01371 0.00074
O6 0.00101 0.00103 0.00005
O7 0.00093 -0.00121 -0.00150
O8 0.00015 -0.00048 -0.00129
O9 -0.00139 0.00130 -0.00045
O10 0.00196 -0.00062 -0.00029
O11 0.00550 -0.04634 -0.00398
O12 -0.00099 -0.00084 -0.00145
O13 -0.01250 -0.02908 0.00130
Sc1 -0.00116 -0.00571 -0.00398
Sc2 -0.00024 -0.00013 0.00257
Pd1 -0.00560 -0.00323 0.00407
Pd2 0.00004 -0.00327 0.00786
Th1 0.01039 0.13942 -0.01079
Th2 -0.00220 -0.00729 0.00613
Th3 0.00231 -0.00558 0.00210
Th4 0.00002 0.00138 0.00052

Th1 moved by 0.00000 0.01500 0.00000
O1 0.00002 -0.00007 -0.00029
O2 0.00035 0.00711 -0.00157
O3 -0.00166 0.00435 0.00012
O4 -0.00100 0.01599 0.00046
O5 0.00053 0.01482 0.00257
O6 0.00205 0.00076 0.00087
O7 0.00099 -0.00023 -0.00054
O8 -0.00093 -0.00060 0.00022
O9 -0.00167 0.00053 -0.00047
O10 0.00042 -0.00044 0.00103
O11 -0.00134 0.04551 0.00441
O12 -0.00132 -0.00023 0.00050
O13 0.00762 0.02699 0.00126
Sc1 0.00309 0.00546 -0.00018
Sc2 -0.00208 0.00006 0.00121
Pd1 0.00659 0.00183 -0.00340
Pd2 -0.00078 0.00209 -0.00896
Th1 -0.01240 -0.13732 0.01127
Th2 -0.00057 0.00750 -0.00404
Th3 0.00082 0.00581 -0.00263
Th4 0.00124 0.00009 -0.00182

Th1 moved by -0.01461 0.00340 0.00001
O1 0.01701 -0.00343 -0.00132
O2 -0.00679 -0.00266 0.01938
O3 -0.01379 0.00868 0.00336
O4 -0.03077 0.00415 -0.01527
O5 -0.00820 0.00295 0.02499
O6 0.00188 0.00424 -0.00378
O7 0.00611 -0.00130 0.00904
O8 -0.01780 -0.00407 -0.00620
O9 0.02206 0.00760 -0.00008
O10 0.03199 0.00061 -0.00230
O11 -0.05254 0.00416 0.00220
O12 0.01796 -0.00071 0.00332
O13 -0.04477 -0.00458 0.00726
Sc1 -0.07071 0.00046 -0.02417
Sc2 -0.02417 -0.00228 -0.01031
Pd1 -0.03435 -0.00159 0.01150
Pd2 0.02922 0.00205 -0.00847
Th1 0.26636 -0.01924 -0.03305
Th2 -0.04166 0.00172 0.05373
Th3 -0.08115 0.00205 -0.02853
Th4 0.03409 0.00119 -0.00130

Th1 moved by 0.01461 -0.00340 -0.00001
O1 -0.01769 0.00324 0.00275
O2 0.00632 0.00264 -0.02167
O3 0.01409 -0.00796 -0.00392
O4 0.02951 -0.00310 0.01288
O5 0.01052 -0.00195 -0.02097
O6 0.00111 -0.00241 0.00474
O7 -0.00423 -0.00013 -0.01113
O8 0.01709 0.00298 0.00521
O9 -0.02496 -0.00578 -0.00080
O10 -0.02988 -0.00170 0.00310
O11 0.05565 -0.00712 -0.00151
O12 -0.02029 -0.00036 -0.00432
O13 0.04087 0.00401 -0.00487
Sc1 0.07278 -0.00037 0.02025
Sc2 0.02180 0.00220 0.01395
Pd1 0.03523 0.00068 -0.01061
Pd2 -0.02982 -0.00307 0.00744
Th1 -0.26892 0.02135 0.03344
Th2 0.03923 -0.00144 -0.05204
Th3 0.08451 -0.00199 0.02793
Th4 -0.03295 0.00029 0.00013

Th1 moved by 0.00230 0.00000 -0.01482
O1 0.00020 0.00120 0.00652
O2 0.00274 -0.00433 -0.01361
O3 0.00215 -0.00554 -0.01345
O4 0.00213 0.00066 -0.00939
O5 0.01795 0.00087 -0.00479
O6 0.00798 -0.00455 0.01923
O7 0.00606 -0.00125 0.01178
O8 -0.00689 -0.00548 0.02736
O9 -0.00955 -0.00546 -0.01523
O10 -0.00135 -0.00119 -0.01300
O11 0.01385 -0.00232 -0.03709
O12 -0.01563 -0.00056 0.01617
O13 0.00423 0.00332 -0.05072
Sc1 0.00937 0.00564 0.02968
Sc2 -0.01434 0.00097 -0.02297
Pd1 0.03011 0.00959 0.00155
Pd2 -0.01015 0.01835 -0.02310
Th1 -0.07909 -0.01221 0.20559
Th2 0.06421 0.00190 -0.06196
Th3 -0.01928 0.00089 0.02446
Th4 -0.00471 -0.00051 -0.07704

Th1 moved by -0.00230 0.00000 0.01482
O1 -0.00090 -0.00137 -0.00536
O2 -0.00287 0.00436 0.01108
O3 -0.00067 0.00628 0.01050
O4 -0.00472 0.00040 0.01128
O5 -0.01638 0.00018 0.00924
O6 -0.00469 0.00628 -0.01829
O7 -0.00430 -0.00017 -0.01377
O8 0.00609 0.00446 -0.02852
O9 0.00630 0.00711 0.01420
O10 0.00357 0.00011 0.01405
O11 -0.01263 0.00110 0.03851
O12 0.01365 -0.00052 -0.01700
O13 -0.00662 -0.00479 0.05293
Sc1 -0.00653 -0.00567 -0.03308
Sc2 0.01177 -0.00103 0.02684
Pd1 -0.02905 -0.01030 -0.00033
Pd2 0.00900 -0.01914 0.02132
Th1 0.07854 0.01309 -0.20698
Th2 -0.06796 -0.00171 0.06324
Th3 0.02157 -0.00067 -0.02623
Th4 0.00680 0.00200 0.07635

Th2 moved by 0.00000 -0.01500 0.00000
O1 -0.00048 -0.00007 0.00096
O2 0.00078 -0.00096 -0.00068
O3 -0.00033 -0.00001 0.00019
O4 0.00083 -0.03651 -0.00173
O5 0.00020 0.00053 0.00138
O6 0.00198 -0.00997 0.00118
O7 0.00062 -0.00063 -0.00076
O8 -0.00151 -0.01027 -0.00071
O9 -0.00173 0.00023 -0.00065
O10 0.00095 -0.01474 -0.00036
O11 -0.00015 -0.00080 0.00003
O12 0.00366 -0.04573 -0.00283
O13 -0.00088 -0.01514 0.00090
Sc1 0.00086 0.00243 -0.00273
Sc2 0.00095 -0.00345 -0.00195
Pd1 0.00077 -0.00056 0.00025
Pd2 0.00095 0.00161 0.00719
Th1 -0.00068 -0.00666 0.00185
Th2 -0.00984 0.15468 -0.00137
Th3 0.00286 -0.00901 0.00093
Th4 0.00018 -0.00496 -0.00111

Th2 moved by 0.00000 0.01500 0.00000
O1 -0.00034 -0.00003 0.00034
O2 -0.00008 0.00074 -0.00073
O3 0.00034 0.00061 -0.00016
O4 0.00131 0.03771 -0.00205
O5 0.00061 0.00054 0.00177
O6 0.00098 0.01180 -0.00007
O7 0.00144 -0.00080 -0.00135
O8 0.00097 0.00913 -0.00034
O9 -0.00137 0.00153 -0.00028
O10 0.00086 0.01361 0.00120
O11 0.00092 -0.00024 0.00108
O12 -0.00914 0.04523 0.00290
O13 -0.00069 0.01379 0.00091
Sc1 0.00160 -0.00247 -0.00078
Sc2 -0.00360 0.00319 0.00658
Pd1 0.00000 -0.00049 0.00079
Pd2 -0.00174 -0.00249 -0.00833
Th1 -0.00049 0.00812 -0.00177
Th2 0.00761 -0.15516 0.00255
Th3 -0.00087 0.00926 -0.00296
Th4 0.00167 0.00643 0.00070

Th2 moved by -0.01461 0.00340 0.00001
O1 0.01115 0.00165 0.00268
O2 -0.01631 -0.00234 -0.00878
O3 -0.00103 0.00651 0.00014
O4 -0.04934 0.00780 -0.00304
O5 0.03609 0.00048 -0.00541
O6 -0.02936 0.01081 0.00120
O7 0.03113 -0.00273 -0.00782
O8 -0.02658 -0.00591 0.00259
O9 0.00061 0.00335 0.01502
O10 -0.03998 0.00421 -0.00462
O11 0.02046 -0.00229 0.00271
O12 -0.06328 0.01874 0.00124
O13 -0.03402 0.00151 -0.01250
Sc1 0.03012 -0.00196 -0.02487
Sc2 -0.02295 0.00064 0.04672
Pd1 -0.00957 -0.00059 0.00303
Pd2 0.03052 0.00072 -0.01290
Th1 -0.04148 0.00157 0.05871
Th2 0.36072 -0.04388 0.01085
Th3 -0.10545 0.00045 -0.03197
Th4 -0.08149 0.00126 -0.03298

Th2 moved by 0.01461 -0.00340 -0.00001
O1 -0.01196 -0.00180 -0.00139
O2 0.01698 0.00217 0.00734
O3 0.00113 -0.00594 -0.00021
O4 0.05049 -0.00817 -0.00054
O5 -0.03498 0.00060 0.00863
O6 0.03198 -0.00902 0.00066
O7 -0.02933 0.00129 0.00562
O8 0.02776 0.00491 -0.00194
O9 -0.00372 -0.00159 -0.01581
O10 0.03924 -0.00539 0.00285
O11 -0.01962 0.00126 -0.00153
O12 0.05869 -0.01777 -0.00133
O13 0.03231 -0.00289 0.01400
Sc1 -0.02741 0.00189 0.02112
Sc2 0.02065 -0.00061 -0.04251
Pd1 0.01032 -0.00048 -0.00200
Pd2 -0.03145 -0.00175 0.01192
Th1 0.03974 -0.00019 -0.05815
Th2 -0.36150 0.04340 -0.00936
Th3 0.10716 -0.00006 0.03003
Th4 0.08350 0.00013 0.03259

Th2 moved by 0.00230 0.00000 -0.01482
O1 -0.00572 -0.00161 0.01359
O2 -0.00080 0.00263 0.02854
O3 0.00926 -0.00155 0.01165
O4 0.00856 0.00097 -0.05720
O5 -0.00068 0.00058 -0.01015
O6 0.02320 -0.00497 -0.02529
O7 -0.00333 -0.00127 -0.01023
O8 -0.01256 -0.00232 -0.03088
O9 0.00984 0.00781 0.01228
O10 -0.00249 0.00055 -0.03440
O11 -0.01578 0.00259 0.01049
O12 0.01307 -0.00158 -0.05706
O13 -0.00220 -0.00165 -0.00654
Sc1 -0.02134 -0.00656 -0.06719
Sc2 0.03513 -0.00591 -0.02031
Pd1 -0.00378 -0.00853 -0.00309
Pd2 -0.01654 0.01829 -0.03276
Th1 0.06099 0.00591 -0.06280
Th2 -0.04767 -0.00036 0.28685
Th3 -0.01272 -0.00153 0.02919
Th4 -0.01446 -0.00148 0.02530

Th2 moved by -0.00230 0.00000 0.01482
O1 0.00511 0.00145 -0.01212
O2 0.00154 -0.00288 -0.02977
O3 -0.00944 0.00220 -0.01162
O4 -0.00905 0.00008 0.05395
O5 0.00174 0.00049 0.01313
O6 -0.02248 0.00672 0.03024
O7 0.00522 -0.00015 0.00833
O8 0.01322 0.00111 0.03106
O9 -0.01277 -0.00601 -0.01335
O10 0.00338 -0.00166 0.03384
O11 0.01631 -0.00361 -0.00951
O12 -0.01596 0.00045 0.05630
O13 0.00154 0.00030 0.00434
Sc1 0.02311 0.00643 0.06277
Sc2 -0.03822 0.00598 0.02378
Pd1 0.00455 0.00749 0.00411
Pd2 0.01626 -0.01954 0.03287
Th1 -0.06143 -0.00440 0.06391
Th2 0.04582 0.00084 -0.28547
Th3 0.01587 0.00174 -0.02975
Th4 0.01566 0.00296 -0.02706
```

### The modes' shifts

Each relaxed mode's eigenvector was applied to the two cells' dynamical matrices, which gives its frequency in each to first order and keeps the modes paired. The bulk modulus from the two cells is 4.0065/0.02400 = 166.9 GPa. For the highest mode the slope is (654.18 − 638.16)/4.0065 = 4.00 cm⁻¹ per GPa, and its Grüneisen parameter, the modulus times the slope over the frequency, is 166.9 × 4.00/646.2 = 1.03. An error bar is half the difference between the slopes from squeezing and from stretching, so it holds both the noise and the curvature.

| cm⁻¹ | Symmetry | Squeezed | Stretched | Slope (cm⁻¹ per GPa) | Grüneisen parameter | Kinetic energy and motion |
| --- | --- | --- | --- | --- | --- | --- |
| 85.86 | A | 88.12 | 83.67 | 1.11 ± 0.01 | 2.16 | Th 83% |
| 89.04 | B | 90.02 | 88.12 | 0.47 ± 0.01 | 0.89 | Th 80% |
| 92.08 | B | 92.88 | 91.34 | 0.38 ± 0.01 | 0.70 | Th 78% |
| 93.65 | A | 96.16 | 91.20 | 1.24 ± 0.02 | 2.21 | Th 84% |
| 99.13 | A | 101.13 | 97.15 | 0.99 ± 0.02 | 1.67 | Th 89% |
| 105.56 | B | 109.36 | 101.79 | 1.89 ± 0.05 | 2.99 | Th 73% |
| 111.54 | B | 113.68 | 109.50 | 1.04 ± 0.01 | 1.56 | Th 47%, Pd 34% |
| 113.04 | A | 114.39 | 111.70 | 0.67 ± 0.02 | 0.99 | Pd 57%, Th 31% |
| 115.23 | B | 116.70 | 113.81 | 0.72 ± 0.01 | 1.05 | Pd 55%, Th 33% |
| 129.69 | A | 133.15 | 126.30 | 1.71 ± 0.03 | 2.20 | Th 78% |
| 153.61 | B | 156.22 | 151.13 | 1.27 ± 0.01 | 1.38 | Pd 46%, Th 37% |
| 154.55 | A | 156.42 | 152.78 | 0.91 ± 0.01 | 0.98 | Th 28%, Pd 27%, Sc 23% |
| 162.70 | A | 164.18 | 161.27 | 0.73 ± 0.01 | 0.75 | Sc 45%, Th 29%, Pd 16% |
| 168.22 | B | 171.14 | 165.37 | 1.44 ± 0.02 | 1.43 | Th 72%, Pd 15% |
| 174.65 | A | 177.53 | 171.84 | 1.42 ± 0.02 | 1.36 | Th 41%, Pd 36% |
| 204.27 | B | 207.51 | 201.11 | 1.60 ± 0.03 | 1.31 | Sc 68%, Pd 19% |
| 205.32 | A | 208.53 | 202.22 | 1.58 ± 0.02 | 1.28 | Pd 60%, Th 19% |
| 220.94 | B | 225.04 | 216.92 | 2.03 ± 0.04 | 1.53 | Sc 49%, O 30%, Th 17% |
| 235.22 | A | 236.66 | 233.81 | 0.71 ± 0.01 | 0.50 | O 41%, Sc 36%, Th 20% |
| 263.94 | B | 270.02 | 258.11 | 2.97 ± 0.02 | 1.88 | O 69%, Sc 20% |
| 266.00 | A | 272.30 | 259.65 | 3.16 ± 0.10 | 1.98 | O 69%, Sc 27%; stretches Sc–O |
| 282.02 | B | 290.59 | 273.60 | 4.24 ± 0.08 | 2.51 | O 91% |
| 282.23 | A | 288.49 | 275.94 | 3.13 ± 0.09 | 1.85 | Sc 51%, O 36% |
| 289.14 | A | 295.72 | 282.66 | 3.26 ± 0.06 | 1.88 | O 73%, Sc 19% |
| 299.27 | A | 305.87 | 292.70 | 3.29 ± 0.08 | 1.83 | O 94% |
| 300.32 | B | 308.79 | 291.80 | 4.24 ± 0.13 | 2.36 | O 82%, Sc 15% |
| 303.21 | B | 311.80 | 294.69 | 4.27 ± 0.10 | 2.35 | O 93% |
| 307.44 | B | 312.78 | 302.12 | 2.66 ± 0.07 | 1.44 | Sc 50%, O 41% |
| 315.03 | B | 321.36 | 308.63 | 3.18 ± 0.11 | 1.68 | O 89% |
| 318.90 | A | 325.57 | 312.26 | 3.32 ± 0.08 | 1.74 | O 88% |
| 336.53 | A | 343.91 | 329.24 | 3.66 ± 0.08 | 1.82 | O 84% |
| 347.22 | B | 353.71 | 340.87 | 3.21 ± 0.06 | 1.54 | O 87% |
| 348.90 | A | 355.73 | 342.00 | 3.43 ± 0.11 | 1.64 | O 80%, Sc 19%; stretches Sc–O |
| 354.94 | B | 360.12 | 349.77 | 2.58 ± 0.07 | 1.21 | O 91% |
| 375.12 | B | 381.70 | 368.59 | 3.27 ± 0.08 | 1.46 | O 84%; stretches Sc–O |
| 376.13 | B | 383.51 | 368.84 | 3.66 ± 0.08 | 1.63 | O 94% |
| 383.44 | A | 390.96 | 375.98 | 3.74 ± 0.09 | 1.63 | O 93% |
| 397.55 | B | 405.41 | 389.82 | 3.89 ± 0.07 | 1.63 | O 99% |
| 403.38 | A | 409.11 | 397.77 | 2.83 ± 0.05 | 1.17 | O 95% |
| 408.55 | A | 415.11 | 402.07 | 3.25 ± 0.07 | 1.33 | O 97% |
| 417.49 | B | 423.71 | 411.34 | 3.09 ± 0.07 | 1.23 | O 95% |
| 421.59 | A | 427.26 | 416.00 | 2.81 ± 0.06 | 1.11 | O 98% |
| 435.66 | B | 441.78 | 429.62 | 3.03 ± 0.06 | 1.16 | O 94% |
| 446.43 | A | 453.23 | 439.71 | 3.38 ± 0.07 | 1.26 | O 96% |
| 450.46 | A | 456.87 | 444.07 | 3.20 ± 0.08 | 1.18 | O 96% |
| 462.78 | B | 471.90 | 453.76 | 4.53 ± 0.10 | 1.63 | O 95% |
| 468.12 | B | 474.46 | 461.82 | 3.15 ± 0.08 | 1.13 | O 98% |
| 482.62 | A | 488.68 | 476.66 | 3.00 ± 0.06 | 1.04 | O 92% |
| 485.30 | A | 493.44 | 477.21 | 4.05 ± 0.10 | 1.39 | O 97% |
| 490.81 | A | 495.94 | 485.66 | 2.57 ± 0.08 | 0.87 | O 97% |
| 494.56 | B | 501.18 | 487.96 | 3.30 ± 0.09 | 1.11 | O 99% |
| 535.27 | A | 541.22 | 529.30 | 2.98 ± 0.09 | 0.93 | O 92%; stretches Pd–O |
| 543.82 | B | 549.97 | 537.60 | 3.09 ± 0.10 | 0.95 | O 93%; stretches Pd–O |
| 573.37 | A | 579.41 | 567.34 | 3.01 ± 0.08 | 0.88 | O 87% |
| 581.93 | B | 587.74 | 576.13 | 2.90 ± 0.08 | 0.83 | O 97% |
| 587.81 | B | 596.01 | 579.67 | 4.08 ± 0.10 | 1.16 | O 95%; stretches Pd–O |
| 597.50 | A | 605.87 | 589.17 | 4.17 ± 0.10 | 1.16 | O 96% |
| 614.97 | B | 621.29 | 608.59 | 3.17 ± 0.10 | 0.86 | O 90%; stretches Pd–O |
| 634.26 | B | 641.80 | 626.72 | 3.76 ± 0.10 | 0.99 | O 95%; stretches Pd–O and Sc–O |
| 646.15 | A | 654.18 | 638.16 | 4.00 ± 0.10 | 1.03 | O 92%; stretches Pd–O and Sc–O |

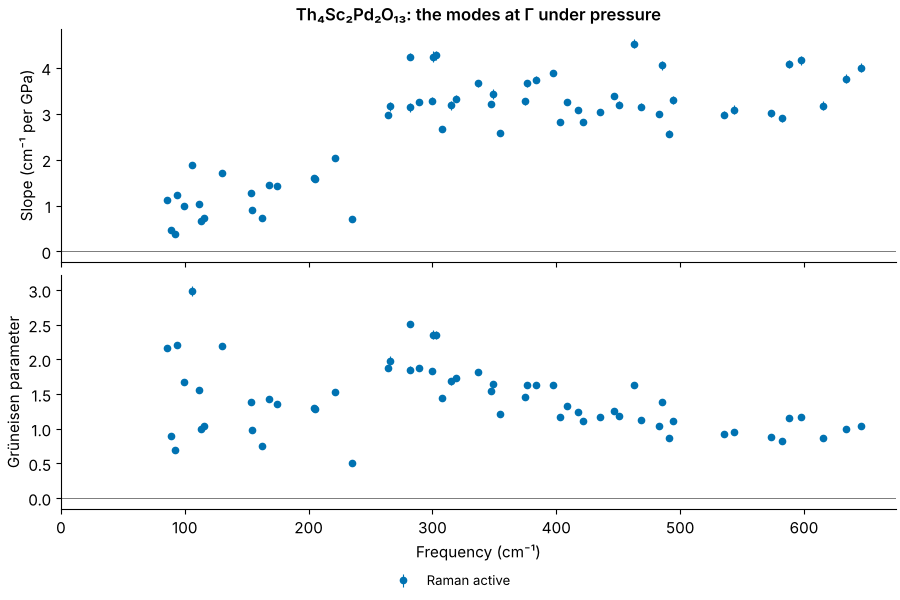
The slope with pressure (top) and the Grüneisen parameter (bottom) of each mode at Γ of polymorph F3 of Th4Sc2Pd2O13. An error bar is half the difference between the slopes from squeezing and from stretching.

The error bars are numerical, and rounded up. They leave out the functional's own error, which is usually the larger, and all effects of temperature.

```
Our DFT code, r²SCAN+rVV10, the forces in the squeezed cell: 21 atoms (C2 at rest), 6×3×3 k-points, 500 eV, 4 s (median of 64 runs) on one NVIDIA H100 GPU
Our DFT code, r²SCAN+rVV10, the forces in the stretched cell: 21 atoms (C2 at rest), 6×3×3 k-points, 500 eV, 4 s (median of 64 runs) on one NVIDIA H100 GPU
```

## Optical properties of Th4Sc2Pd2O13 in polymorph F3

Values are for ordering F3-1 (C2) alone. It stands for 100% of this polymorph's weight at 300 K, which includes any orderings that have no DFT of their own.

#### Set-up

The cell has 21 atoms, and these vectors in Å, which fix the axes x, y and z and all fractional coordinates: a₁ = (0.0000, -3.8993, 0.0000); a₂ = (-8.3865, 1.9497, 0.0085); a₃ = (1.3206, 0.0000, -8.5588). The ground state is that of r²SCAN+rVV10 in VASP, at 600 eV on a 6×3×3 mesh, with 184 valence electrons.

```
       N       E                     dE             d eps       ncg     rms          rms(c)
DAV:   1    -0.508757094399E+03   -0.50876E+03   -0.99911E+00  9248   0.243E+01    0.689E+00
DAV:   2    -0.508326556621E+03    0.43054E+00   -0.21073E+00  7264   0.202E+01    0.352E+00
DAV:   3    -0.508379145285E+03   -0.52589E-01   -0.12658E+00 10080   0.729E+00    0.198E+00
DAV:   4    -0.508362746625E+03    0.16399E-01   -0.15912E-01  9112   0.365E+00    0.930E-01
DAV:   5    -0.508364458466E+03   -0.17118E-02   -0.47016E-02  9832   0.122E+00    0.456E-01
DAV:   6    -0.508363652042E+03    0.80642E-03   -0.93790E-03 10298   0.723E-01    0.276E-01
DAV:   7    -0.508363936448E+03   -0.28441E-03   -0.27453E-03  9552   0.340E-01    0.196E-01
DAV:   8    -0.508363785176E+03    0.15127E-03   -0.93096E-04 10210   0.284E-01    0.697E-02
DAV:   9    -0.508363801944E+03   -0.16768E-04   -0.30706E-04  8760   0.104E-01    0.330E-02
DAV:  10    -0.508363805036E+03   -0.30923E-05   -0.28003E-05  5803   0.489E-02
   1 F= -.50836381E+03 E0= -.50836381E+03  d E =-.205374E-56
```

Its density was then held while many empty bands were found on other meshes. ε₂ is the sum of the squared dipoles of all the vertical transitions at each energy, integrated by tetrahedra, and ε₁ follows from it by the Kramers–Kronig relation. This treats electrons and holes as independent, so it has no excitons, no local fields and no transitions that need a phonon. These are the optical run's main settings.

```
ENCUT = 600
NBANDS = 185
ISMEAR = -5
SIGMA = 0.03
METAGGA = R2SCAN
LUSE_VDW = True
BPARAM = 11.95
CPARAM = 0.0093
ICHARG = 11
LOPTICS = True
OMEGAMAX = 120
NEDOS = 12001
CSHIFT = 1e-06
```

#### Convergence

On the 5×3×2 mesh VASP's real part begins with the static tensor:

```
  frequency dependent      REAL DIELECTRIC FUNCTION (independent particle, no local field effects) density-density
     E(ev)        X           Y           Z          XY          YZ          ZX
    0.000000    5.735020    4.871428    5.065915   -0.000000   -0.000000    0.019967
```

On the 7×4×3 mesh VASP's real part begins with the static tensor:

```
  frequency dependent      REAL DIELECTRIC FUNCTION (independent particle, no local field effects) density-density
     E(ev)        X           Y           Z          XY          YZ          ZX
    0.000000    5.771722    4.899931    5.094633   -0.000000   -0.000000    0.019858
```

| Mesh | Distinct points | Bands | Complete to (eV) | Least direct gap (eV) | ε₁(0) along x | Along y | Along z | Mean |
| --- | --- | --- | --- | --- | --- | --- | --- | --- |
| 5×3×2 | 16 | 188 | 20.3 | 2.439 | 5.735 | 4.871 | 5.066 | 5.224 |
| 7×4×3 | 43 | 192 | 20.97 | 2.387 | 5.772 | 4.900 | 5.095 | 5.255 |

A run is complete up to its top band's lowest level, measured from the valence top. VASP rounds the number of bands up to suit its processors, so two meshes can have unlike numbers. The finer mesh is the one used from here on. As a check, the static limit was also summed directly from the dipoles at the mesh's points, as ε = 1 + (8π e²/V) Σ w r²/ΔE, where r² is the squared dipole as a mean over x, y and z, with e² = 14.400 eV Å, V = 279.84 Å³ and w each point's weight with its spins. That gives 5.253, against 5.255 from VASP. Up to 18 eV, where both runs are complete, this sum is 4.838 on the coarser mesh and 4.837 on the finer. The table shows how this sum and the oscillator strengths build up with the transitions' energy.

| Up to (eV) | ε₁(0) so far | Electrons' worth of strength |
| --- | --- | --- |
| 3 | 1.141 | 0.22 |
| 4 | 1.439 | 0.92 |
| 5 | 1.893 | 2.83 |
| 6 | 2.352 | 5.64 |
| 7 | 2.839 | 9.86 |
| 8 | 3.294 | 15.03 |
| 9 | 3.666 | 20.46 |
| 10 | 3.969 | 26.00 |
| 12 | 4.430 | 37.17 |
| 14 | 4.648 | 44.55 |
| 16 | 4.765 | 49.80 |
| 18 | 4.837 | 54.04 |
| 20 | 4.920 | 60.14 |
| 22 | 5.029 | 69.93 |
| 24 | 5.107 | 78.22 |
| 26 | 5.161 | 85.03 |
| 28 | 5.191 | 89.49 |
| 30 | 5.202 | 91.39 |
| all | 5.253 | 104.48 |

A complete set of bands would give about the cell's 184 electrons, so 80 are missing, all in transitions above 20.97 eV. One electron's strength at the energy ΔE adds (4π e² ħ²/mV)/ΔE² = 4.93 eV²/ΔE² to the static permittivity. So the permittivity here is too low, by at most 80 × 4.93/20.97² = 0.89, and by less as far as those transitions lie higher.

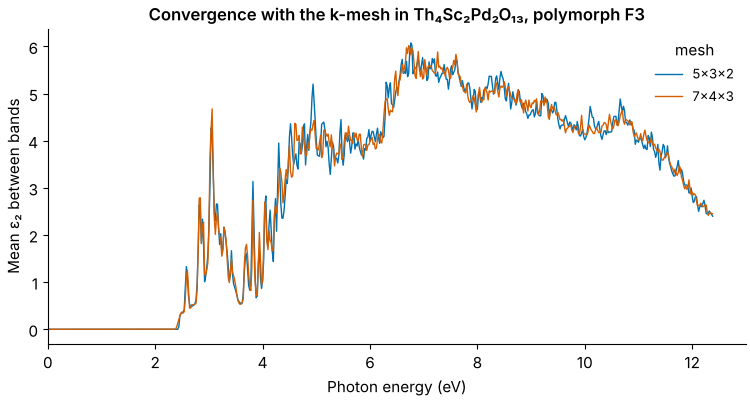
The mean ε₂ of transitions between bands on each k-mesh, as calculated, with no shift and no further smoothing.

#### The gap

The band edges were sought on the finer mesh and in a further run at the held density, at Γ and at the band edges' own points. These are VASP's levels in eV round the gap, where the edges and the least direct gap lie.

```
 k-point     9 :      -0.4286    0.2500    0.0000
  band No.  band energies     occupation
     91       5.5619      2.00000
     92       5.8441      2.00000
     93       8.3773      0.00000
     94       8.6637      0.00000
 k-point     3 :       0.0000    0.5000    0.0000
  band No.  band energies     occupation
     91       5.5902      2.00000
     92       5.7903      2.00000
     93       8.1806      0.00000
     94       8.9507      0.00000
 k-point     1 :       0.0000    0.5000    0.3333
  band No.  band energies     occupation
     91       5.6191      2.00000
     92       5.8040      2.00000
     93       8.1907      0.00000
     94       8.9126      0.00000
```

So r²SCAN+rVV10 has the valence top at (-0.429, 0.25, 0) and the conduction bottom at (0, 0.5, 0), and its gap is 8.1806 − 5.8441 = 2.337 eV. The least direct gap is 2.387 eV, at (0, 0.5, 0.333).

A semilocal functional tends to make gaps too narrow, so the levels were calculated again in the hybrid HSE06. A gap needs fewer k-points than a spectrum does. It was run at 500 eV on a 4×2×2 mesh, with the band edges' own points added at no weight where the mesh lacks them. r²SCAN was run first with the same settings and no rVV10, to give the starting orbitals and a gap to compare with.

```
 k-point    11 :       0.5000    0.3333    0.0000
  band No.  band energies     occupation
     91       5.5851      2.00000
     92       5.8569      2.00000
     93       8.4112      0.00000
     94       8.7235      0.00000
 k-point     4 :       0.0000    0.5000    0.0000
  band No.  band energies     occupation
     91       5.6124      2.00000
     92       5.8095      2.00000
     93       8.2090      0.00000
     94       8.9753      0.00000
 k-point     9 :       0.0000    0.5000    0.5000
  band No.  band energies     occupation
     91       5.6504      2.00000
     92       5.8276      2.00000
     93       8.2232      0.00000
     94       8.9269      0.00000
```

Its gap is 8.2090 − 5.8569 = 2.352 eV, and its least direct gap among these few points 2.396 eV. The hybrid then took these settings and cycles.

```
ENCUT = 500
NBANDS = 104
GGA = PE
LHFCALC = True
HFSCREEN = 0.20787
PRECFOCK = Fast
```

```
       N       E                     dE             d eps       ncg     rms          rms(c)
DAV:   1    -0.221021139823E+03   -0.22102E+03   -0.64911E+00  3656   0.174E+01    0.962E+00
DAV:   2    -0.221147864458E+03   -0.12672E+00   -0.75274E-01  4568   0.738E+00    0.822E+00
DAV:   3    -0.221139599455E+03    0.82650E-02   -0.78559E-02  4532   0.214E+00    0.693E+00
DAV:   4    -0.221126545130E+03    0.13054E-01   -0.13554E-02  3976   0.107E+00    0.511E+00
DAV:   5    -0.221118997339E+03    0.75478E-02   -0.43134E-03  3032   0.544E-01    0.387E+00
DAV:   6    -0.221115368370E+03    0.36290E-02   -0.38981E-03  2444   0.425E-01    0.290E+00
DAV:   7    -0.221113743171E+03    0.16252E-02   -0.26038E-03  2460   0.383E-01    0.213E+00
DAV:   8    -0.221112991827E+03    0.75134E-03   -0.12811E-03  1720   0.384E-01    0.159E+00
DAV:   9    -0.221112670356E+03    0.32147E-03   -0.11952E-03  1724   0.377E-01    0.118E+00
DAV:  10    -0.221112541959E+03    0.12840E-03   -0.76650E-04  1548   0.365E-01
   1 F= -.22111254E+03 E0= -.22111254E+03  d E =-.594500E-15
```

These are its levels at every point that was run.

```
 k-point     1 :       0.0000    0.0000    0.0000
  band No.  band energies     occupation
     91       4.8615      2.00000
     92       4.9178      2.00000
     93       9.2574      0.00000
     94       9.2778      0.00000
 k-point     2 :       0.2500    0.0000    0.0000
  band No.  band energies     occupation
     91       4.7876      2.00000
     92       4.9775      2.00000
     93       9.0857      0.00000
     94       9.3372      0.00000
 k-point     3 :       0.5000    0.0000    0.0000
  band No.  band energies     occupation
     91       4.7391      2.00000
     92       4.9779      2.00000
     93       9.0343      0.00000
     94       9.3728      0.00000
 k-point     4 :       0.0000    0.5000    0.0000
  band No.  band energies     occupation
     91       4.7570      2.00000
     92       4.9518      2.00000
     93       8.8225      0.00000
     94       9.6367      0.00000
 k-point     5 :       0.2500    0.5000    0.0000
  band No.  band energies     occupation
     91       4.7522      2.00000
     92       4.9530      2.00000
     93       9.0157      0.00000
     94       9.4478      0.00000
 k-point     6 :       0.0000    0.0000    0.5000
  band No.  band energies     occupation
     91       4.8504      2.00000
     92       4.9510      2.00000
     93       9.2210      0.00000
     94       9.2954      0.00000
 k-point     7 :       0.2500    0.0000    0.5000
  band No.  band energies     occupation
     91       4.7810      2.00000
     92       4.9642      2.00000
     93       9.1100      0.00000
     94       9.2711      0.00000
 k-point     8 :       0.5000    0.0000    0.5000
  band No.  band energies     occupation
     91       4.7299      2.00000
     92       4.9681      2.00000
     93       9.0844      0.00000
     94       9.3261      0.00000
 k-point     9 :       0.0000    0.5000    0.5000
  band No.  band energies     occupation
     91       4.8104      2.00000
     92       4.9618      2.00000
     93       8.8419      0.00000
     94       9.5796      0.00000
 k-point    10 :       0.2500    0.5000    0.5000
  band No.  band energies     occupation
     91       4.7446      2.00000
     92       4.9298      2.00000
     93       9.0607      0.00000
     94       9.3884      0.00000
 k-point    11 :       0.5000    0.3333    0.0000
  band No.  band energies     occupation
     91       4.6995      2.00000
     92       4.9833      2.00000
     93       9.0355      0.00000
     94       9.3710      0.00000
```

The valence top lies at (0.5, 0.333, 0) and the conduction bottom at (0, 0.5, 0), so the gap is 8.8225 − 4.9833 = 3.839 eV. Among these points the least direct gap is 3.871 eV, at (0, 0.5, 0). At the same settings the hybrid thus changes the gap by +1.487 eV. Those settings, with no rVV10, a lower cutoff and fewer points, take the gap from r²SCAN+rVV10's 2.337 to 2.352 eV, which no error bar here covers. Against the gap of the spectrum's own bands, HSE06's lies 3.8392 − 2.3365 = 1.5027 eV higher. Moving all their empty levels up by that puts their least direct gap at 2.387 + 1.503 = 3.89 eV.

For an error bar both were run again on a 3×2×2 mesh. First r²SCAN, then HSE06:

```
 k-point     9 :       0.5000    0.3333    0.0000
  band No.  band energies     occupation
     91       5.5841      2.00000
     92       5.8561      2.00000
     93       8.4104      0.00000
     94       8.7227      0.00000
 k-point     3 :       0.0000    0.5000    0.0000
  band No.  band energies     occupation
     91       5.6113      2.00000
     92       5.8087      2.00000
     93       8.2082      0.00000
     94       8.9745      0.00000
```

```
 k-point     9 :       0.5000    0.3333    0.0000
  band No.  band energies     occupation
     91       4.6991      2.00000
     92       4.9828      2.00000
     93       9.0339      0.00000
     94       9.3695      0.00000
 k-point     3 :       0.0000    0.5000    0.0000
  band No.  band energies     occupation
     91       4.7551      2.00000
     92       4.9505      2.00000
     93       8.8217      0.00000
     94       9.6357      0.00000
```

Here the gaps are 8.2082 − 5.8561 = 2.352 eV and 8.8217 − 4.9828 = 3.839 eV, so the hybrid's change is +1.487 eV. HSE06's gaps on the two meshes differ by |3.8392 − 3.8389| = 0.0003 eV.

Heavy atoms' orbitals make up part of the band edges, so r²SCAN was also run with spinors and spin–orbit coupling, self-consistently on a 3×2×2 mesh with the band edges' own points added. Without the coupling it gave edges that are already printed above. These are the edges with it, where each level holds one electron.

```
 k-point     2 :       0.3333    0.0000    0.0000
  band No.  band energies     occupation
    181       5.6404      1.00000
    182       5.6602      1.00000
    183       5.8638      1.00000
    184       5.9047      1.00000
    185       8.4260      0.00000
    186       8.4287      0.00000
    187       8.7024      0.00000
    188       8.7046      0.00000
 k-point     4 :       0.0000    0.5000    0.0000
  band No.  band energies     occupation
    181       5.6073      1.00000
    182       5.6073      1.00000
    183       5.8509      1.00000
    184       5.8509      1.00000
    185       8.2114      0.00000
    186       8.2115      0.00000
    187       8.9768      0.00000
    188       8.9768      0.00000
```

The gap goes from 8.2082 − 5.8561 = 2.352 eV to 8.2114 − 5.9047 = 2.307 eV, a change of -0.045 eV. Added to HSE06's gap, that gives 3.79 eV. The spectrum below leaves the coupling out.

#### Which transitions are allowed

A transition's oscillator strength along an axis is f = ΔE |r|² / (ħ²/2m), with r the dipole between its two states, read from VASP's file WAVEDER. It is added up over degenerate levels, for one spin. ħ²/2m is 3.810 eV Å². Here and below, physical constants are CODATA's. V1 is the highest filled band and C1 the lowest empty one. Here a transition counts as allowed if f reaches 0.05 along some axis, as forbidden if it stays under 0.001, and as weak in between. These are the lowest at the points of the further run, among those from at most the 11 highest filled bands to at most the 7 lowest empty ones, with r²SCAN+rVV10's own energies.

At (0, 0.5, 0.333):

| ΔE (eV) | From | To | r² along x, y, z (Å²) | f along x | f along y | f along z | Kind |
| --- | --- | --- | --- | --- | --- | --- | --- |
| 2.387 | V1 (Pd d 54% and O p 39%) | C1 (Pd d 60% and O p 27%) | 0.2589, 0.0000, 0.0081 | 0.1622 | 0.0000 | 0.0051 | allowed |
| 2.572 | V2 (Pd d 61% and O p 32%) | C1 (Pd d 60% and O p 27%) | 0.0002, 0.0588, 0.0001 | 0.0001 | 0.0397 | 0.0001 | weak |
| 2.760 | V3 (Pd d 55% and O p 39%) | C1 (Pd d 60% and O p 27%) | 0.0011, 0.0046, 0.0840 | 0.0008 | 0.0033 | 0.0608 | allowed |
| 2.805 | V4 (Pd d 52% and O p 41%) | C1 (Pd d 60% and O p 27%) | 0.0002, 0.0024, 0.0088 | 0.0002 | 0.0018 | 0.0065 | weak |
| 2.874 | V5 (Pd d 58% and O p 34%) | C1 (Pd d 60% and O p 27%) | 0.3452, 0.0008, 0.0118 | 0.2604 | 0.0006 | 0.0089 | allowed |
| 3.034 | V6 (Pd d 48% and O p 43%) | C1 (Pd d 60% and O p 27%) | 0.0010, 0.0056, 0.0043 | 0.0008 | 0.0044 | 0.0034 | weak |
| 3.109 | V1 (Pd d 54% and O p 39%) | C2 (Pd d 53% and O p 35%) | 0.0000, 0.0220, 0.0000 | 0.0000 | 0.0180 | 0.0000 | weak |
| 3.293 | V2 (Pd d 61% and O p 32%) | C2 (Pd d 53% and O p 35%) | 0.0433, 0.0006, 0.0696 | 0.0374 | 0.0005 | 0.0602 | allowed |
| 3.309 | V7 (Pd d 54% and O p 39%) | C1 (Pd d 60% and O p 27%) | 0.0088, 0.0008, 0.0055 | 0.0076 | 0.0007 | 0.0047 | weak |
| 3.388 | V8 (Pd d 66% and O p 26%) | C1 (Pd d 60% and O p 27%) | 0.0130, 0.0019, 0.0001 | 0.0115 | 0.0017 | 0.0001 | weak |
| 3.482 | V3 (Pd d 55% and O p 39%) | C2 (Pd d 53% and O p 35%) | 0.0223, 0.0115, 0.0154 | 0.0204 | 0.0105 | 0.0140 | weak |
| 3.527 | V4 (Pd d 52% and O p 41%) | C2 (Pd d 53% and O p 35%) | 0.1021, 0.0011, 0.0008 | 0.0945 | 0.0011 | 0.0007 | allowed |

At (0.5, 0.333, 0):

| ΔE (eV) | From | To | r² along x, y, z (Å²) | f along x | f along y | f along z | Kind |
| --- | --- | --- | --- | --- | --- | --- | --- |
| 2.545 | V1 (Pd d 56% and O p 37%) | C1 (Pd d 56% and O p 30%) | 0.0985, 0.0043, 0.0048 | 0.0658 | 0.0029 | 0.0032 | allowed |
| 2.818 | V2 (Pd d 63% and O p 32%) | C1 (Pd d 56% and O p 30%) | 0.0706, 0.0161, 0.0057 | 0.0522 | 0.0119 | 0.0042 | allowed |
| 2.857 | V1 (Pd d 56% and O p 37%) | C2 (Pd d 53% and O p 31%) | 0.0168, 0.0044, 0.0043 | 0.0126 | 0.0033 | 0.0032 | weak |
| 2.875 | V3 (Pd d 63% and O p 31%) | C1 (Pd d 56% and O p 30%) | 0.0573, 0.0089, 0.0272 | 0.0432 | 0.0067 | 0.0205 | weak |
| 3.001 | V4 (Pd d 59% and O p 35%) | C1 (Pd d 56% and O p 30%) | 0.0337, 0.0140, 0.0073 | 0.0265 | 0.0110 | 0.0057 | weak |
| 3.038 | V5 (Pd d 59% and O p 34%) | C1 (Pd d 56% and O p 30%) | 0.0533, 0.0146, 0.0323 | 0.0425 | 0.0116 | 0.0257 | weak |
| 3.110 | V6 (Pd d 61% and O p 32%) | C1 (Pd d 56% and O p 30%) | 0.0200, 0.0546, 0.0365 | 0.0163 | 0.0445 | 0.0298 | weak |
| 3.130 | V2 (Pd d 63% and O p 32%) | C2 (Pd d 53% and O p 31%) | 0.1385, 0.0037, 0.0251 | 0.1138 | 0.0031 | 0.0206 | allowed |
| 3.174 | V7 (Pd d 74% and O p 20%) | C1 (Pd d 56% and O p 30%) | 0.0868, 0.0197, 0.0003 | 0.0723 | 0.0164 | 0.0003 | allowed |
| 3.188 | V3 (Pd d 63% and O p 31%) | C2 (Pd d 53% and O p 31%) | 0.0546, 0.0227, 0.0088 | 0.0457 | 0.0190 | 0.0073 | weak |
| 3.314 | V4 (Pd d 59% and O p 35%) | C2 (Pd d 53% and O p 31%) | 0.1329, 0.0110, 0.0066 | 0.1156 | 0.0096 | 0.0057 | allowed |
| 3.351 | V5 (Pd d 59% and O p 34%) | C2 (Pd d 53% and O p 31%) | 0.0333, 0.0196, 0.0024 | 0.0293 | 0.0173 | 0.0021 | weak |

At (0, 0.5, 0):

| ΔE (eV) | From | To | r² along x, y, z (Å²) | f along x | f along y | f along z | Kind |
| --- | --- | --- | --- | --- | --- | --- | --- |
| 2.390 | V1 (Pd d 53% and O p 40%) | C1 (Pd d 60% and O p 27%) | 0.3399, 0.0000, 0.0032 | 0.2133 | 0.0000 | 0.0020 | allowed |
| 2.590 | V2 (Pd d 63% and O p 31%) | C1 (Pd d 60% and O p 27%) | 0.0000, 0.0701, 0.0000 | 0.0000 | 0.0477 | 0.0000 | weak |
| 2.785 | V3 (Pd d 61% and O p 32%) | C1 (Pd d 60% and O p 27%) | 0.1118, 0.0000, 0.1092 | 0.0817 | 0.0000 | 0.0798 | allowed |
| 2.824 | V4 (Pd d 52% and O p 41%) | C1 (Pd d 60% and O p 27%) | 0.0000, 0.0032, 0.0000 | 0.0000 | 0.0024 | 0.0000 | weak |
| 2.863 | V5 (Pd d 55% and O p 37%) | C1 (Pd d 60% and O p 27%) | 0.2178, 0.0000, 0.0003 | 0.1637 | 0.0000 | 0.0002 | allowed |
| 2.928 | V6 (O p 50% and Pd d 41%) | C1 (Pd d 60% and O p 27%) | 0.0000, 0.0040, 0.0000 | 0.0000 | 0.0031 | 0.0000 | weak |
| 3.160 | V1 (Pd d 53% and O p 40%) | C2 (Pd d 54% and O p 36%) | 0.0000, 0.0230, 0.0000 | 0.0000 | 0.0191 | 0.0000 | weak |
| 3.300 | V7 (Pd d 52% and O p 40%) | C1 (Pd d 60% and O p 27%) | 0.0000, 0.0007, 0.0000 | 0.0000 | 0.0006 | 0.0000 | forbidden |
| 3.314 | V8 (Pd d 50% and O p 42%) | C1 (Pd d 60% and O p 27%) | 0.0109, 0.0000, 0.0093 | 0.0095 | 0.0000 | 0.0080 | weak |
| 3.360 | V2 (Pd d 63% and O p 31%) | C2 (Pd d 54% and O p 36%) | 0.0374, 0.0000, 0.0617 | 0.0330 | 0.0000 | 0.0544 | allowed |
| 3.423 | V9 (O p 75% and Pd d 14%) | C1 (Pd d 60% and O p 27%) | 0.0388, 0.0000, 0.0715 | 0.0349 | 0.0000 | 0.0642 | allowed |
| 3.555 | V3 (Pd d 61% and O p 32%) | C2 (Pd d 54% and O p 36%) | 0.0000, 0.0067, 0.0000 | 0.0000 | 0.0063 | 0.0000 | weak |

At Γ:

| ΔE (eV) | From | To | r² along x, y, z (Å²) | f along x | f along y | f along z | Kind |
| --- | --- | --- | --- | --- | --- | --- | --- |
| 2.795 | V1 (Pd d 54% and O p 38%) | C1 (Pd d 56% and O p 32%) | 0.1414, 0.0000, 0.0228 | 0.1037 | 0.0000 | 0.0168 | allowed |
| 2.848 | V1 (Pd d 54% and O p 38%) | C2 (Pd d 55% and O p 32%) | 0.0000, 0.0015, 0.0000 | 0.0000 | 0.0011 | 0.0000 | weak |
| 2.897 | V2 (Pd d 56% and O p 37%) | C1 (Pd d 56% and O p 32%) | 0.0000, 0.0473, 0.0000 | 0.0000 | 0.0360 | 0.0000 | weak |
| 2.949 | V2 (Pd d 56% and O p 37%) | C2 (Pd d 55% and O p 32%) | 0.6410, 0.0000, 0.0070 | 0.4962 | 0.0000 | 0.0054 | allowed |
| 3.085 | V3 (Pd d 58% and O p 35%) | C1 (Pd d 56% and O p 32%) | 0.1146, 0.0000, 0.0019 | 0.0928 | 0.0000 | 0.0015 | allowed |
| 3.137 | V3 (Pd d 58% and O p 35%) | C2 (Pd d 55% and O p 32%) | 0.0000, 0.0003, 0.0000 | 0.0000 | 0.0002 | 0.0000 | forbidden |
| 3.147 | V4 (Pd d 51% and O p 42%) | C1 (Pd d 56% and O p 32%) | 0.0000, 0.0012, 0.0000 | 0.0000 | 0.0010 | 0.0000 | forbidden |
| 3.197 | V5 (Pd d 60% and O p 35%) | C1 (Pd d 56% and O p 32%) | 0.0761, 0.0000, 0.0140 | 0.0639 | 0.0000 | 0.0117 | allowed |
| 3.199 | V4 (Pd d 51% and O p 42%) | C2 (Pd d 55% and O p 32%) | 0.0022, 0.0000, 0.0003 | 0.0019 | 0.0000 | 0.0003 | weak |
| 3.249 | V5 (Pd d 60% and O p 35%) | C2 (Pd d 55% and O p 32%) | 0.0000, 0.0332, 0.0000 | 0.0000 | 0.0283 | 0.0000 | weak |
| 3.679 | V6 (O p 50% and Pd d 39%) | C1 (Pd d 56% and O p 32%) | 0.0000, 0.0068, 0.0000 | 0.0000 | 0.0065 | 0.0000 | weak |
| 3.728 | V7 (Pd d 68% and O p 24%) | C1 (Pd d 56% and O p 32%) | 0.0680, 0.0000, 0.0505 | 0.0665 | 0.0000 | 0.0494 | allowed |

The lowest transition, at (0, 0.5, 0.333), goes from Pd d 54% and O p 39% to Pd d 60% and O p 27%. It is allowed, with f = 0.162 along x.

#### The spectrum

These are rows of VASP's imaginary part, every 0.1 eV and then every 0.5, on the 7×4×3 mesh, from just under the gap, before any shift.

```
  frequency dependent IMAGINARY DIELECTRIC FUNCTION (independent particle, no local field effects) density-density
     E(ev)      X         Y         Z        XY        YZ        ZX
    2.100000    0.000000    0.000000    0.000000    0.000000    0.000000    0.000000
    2.200000    0.000000    0.000000    0.000000    0.000000    0.000000    0.000000
    2.300000    0.000000    0.000000    0.000000    0.000000    0.000000    0.000000
    2.400000    0.148660    0.001501    0.003706   -0.000000    0.000000   -0.020189
    2.500000    1.058099    0.029759    0.030171   -0.000000    0.000000   -0.137583
    2.600000    2.768810    0.760209    0.229526   -0.000000    0.000000   -0.616821
    2.700000    1.045054    0.474328    0.036072   -0.000000    0.000000    0.041848
    2.800000    3.034291    1.203667    0.707655   -0.000000   -0.000000    0.383737
    2.900000    4.636399    0.829413    1.493307   -0.000000   -0.000000    1.549319
    3.000000    4.845636    0.282331    0.783002   -0.000000   -0.000000    1.362538
    3.100000    5.506434    0.479054    0.944927   -0.000000   -0.000000    1.534062
    3.200000    3.311154    0.777173    1.452035   -0.000000   -0.000000    0.836390
    3.300000    4.811224    0.739146    0.688017   -0.000000    0.000000   -0.216643
    3.400000    1.681515    0.965455    0.884513   -0.000000    0.000000   -0.134977
    3.500000    1.159665    0.832150    0.729871   -0.000000    0.000000   -0.188377
    3.600000    0.642812    0.365890    0.602121   -0.000000    0.000000   -0.067985
    3.700000    3.401138    0.626778    1.433894   -0.000000    0.000000   -0.146040
    3.800000    2.583544    0.392413    0.766383   -0.000000    0.000000   -0.744801
    3.900000    0.987354    0.488858    0.464950   -0.000000    0.000000   -0.258939
    4.000000    1.666963    0.638363    0.773999   -0.000000    0.000000   -0.179937
    4.100000    2.530079    1.126539    1.222000   -0.000000   -0.000000    0.194782
    4.200000    1.968586    1.327903    1.730413   -0.000000    0.000000   -0.407708
    4.300000    4.150945    2.639381    2.267489   -0.000000    0.000000   -0.142621
    4.400000    3.142952    2.016015    3.185542   -0.000000    0.000000   -0.381188
    4.500000    3.492880    3.139202    5.330228   -0.000000   -0.000000   -0.106866
    4.600000    4.485715    4.150849    4.757100   -0.000000    0.000000   -1.252435
    4.700000    3.443804    3.549496    3.777688    0.000000    0.000000   -0.493111
    4.800000    4.021189    3.182890    3.765673   -0.000000    0.000000   -0.425084
    4.900000    4.771000    3.431749    4.504234   -0.000000    0.000000   -0.710014
    5.000000    3.643102    3.131260    4.667841   -0.000000    0.000000   -0.400855
    5.100000    3.938575    2.972425    3.755431   -0.000000    0.000000   -0.556548
    5.200000    4.977028    3.121941    4.146563   -0.000000    0.000000   -0.381466
    5.300000    3.742193    3.492286    4.150029   -0.000000    0.000000   -0.393422
    5.400000    4.262917    3.104048    3.934876   -0.000000    0.000000   -0.390235
    5.500000    3.993515    3.003871    3.888535   -0.000000    0.000000   -0.326310
    5.600000    4.933013    3.520376    4.748857   -0.000000    0.000000   -0.197089
    5.700000    4.715743    3.803525    4.518345   -0.000000    0.000000   -0.296112
    5.800000    4.990050    3.488859    3.876559   -0.000000   -0.000000    0.079036
    5.900000    4.737238    3.417749    3.587171   -0.000000    0.000000   -0.406381
    6.000000    4.656737    3.386513    3.963482   -0.000000    0.000000   -0.351301
    6.100000    3.886904    3.475022    3.998204   -0.000000    0.000000   -0.371363
    6.200000    4.018165    3.492343    4.371497   -0.000000    0.000000   -0.548321
    6.300000    5.698478    3.905918    5.098709   -0.000000    0.000000   -0.764588
    6.400000    4.966517    4.039595    4.952100   -0.000000    0.000000   -0.547203
    6.500000    5.358407    4.974096    4.865162   -0.000000    0.000000   -0.310404
    6.600000    5.707552    5.847322    5.425477    0.000000    0.000000   -0.196796
    6.700000    5.984090    5.964153    5.570308   -0.000000   -0.000000    0.501514
    6.800000    5.636052    5.807170    6.112130    0.000000   -0.000000    0.213980
    6.900000    5.878217    5.709693    6.144128   -0.000000   -0.000000    0.377137
    7.000000    5.079911    5.426667    5.433365    0.000000   -0.000000    0.197666
    7.100000    5.521176    5.604840    5.600739    0.000000   -0.000000    0.176481
    7.200000    5.454243    5.428557    5.321722   -0.000000   -0.000000    0.040870
    7.300000    5.609440    5.505186    5.654658   -0.000000   -0.000000    0.139822
    7.400000    5.036025    5.857945    5.121411    0.000000   -0.000000    0.265600
    7.500000    4.732771    5.780847    5.366198    0.000000   -0.000000    0.358999
    7.600000    5.434936    6.452655    5.785796    0.000000   -0.000000    0.221039
    7.700000    4.867368    5.642016    5.056587    0.000000   -0.000000    0.203627
    7.800000    4.969630    5.192786    5.503135    0.000000   -0.000000    0.125270
    7.900000    4.674910    4.806901    5.168303    0.000000   -0.000000   -0.005226
    8.000000    4.810509    4.568444    5.094705   -0.000000   -0.000000    0.179864
    8.100000    4.909570    4.877793    5.000247   -0.000000   -0.000000    0.205671
    8.200000    4.596383    4.865764    5.001280    0.000000   -0.000000    0.167161
    8.300000    4.811031    5.228911    5.083163    0.000000   -0.000000    0.280898
    8.400000    4.809372    4.806973    5.088889   -0.000000   -0.000000    0.250125
    8.500000    4.791784    5.395340    5.536411    0.000000   -0.000000    0.210118
    8.600000    4.780534    5.171458    5.182427    0.000000   -0.000000    0.196576
    8.700000    4.627095    4.915588    4.998968    0.000000   -0.000000    0.381464
    8.800000    4.844572    4.528777    5.044704   -0.000000   -0.000000    0.375820
    8.900000    4.982296    4.650451    4.995454   -0.000000   -0.000000    0.397842
    9.000000    4.464649    4.697986    4.934662    0.000000   -0.000000    0.374810
    9.100000    4.722827    5.014328    5.015653    0.000000   -0.000000    0.457903
    9.200000    4.655782    5.237275    4.620988    0.000000   -0.000000    0.433018
    9.300000    4.761606    5.150691    4.535904    0.000000   -0.000000    0.216001
    9.400000    4.522324    4.874721    4.642656    0.000000   -0.000000    0.187326
    9.500000    4.573030    4.615029    4.614093    0.000000   -0.000000    0.065727
    9.600000    4.234593    4.779945    4.440640    0.000000   -0.000000    0.065028
    9.700000    4.198301    4.740021    4.011796    0.000000    0.000000   -0.005392
    9.800000    4.307006    4.564933    4.003733    0.000000    0.000000   -0.000896
    9.900000    3.979201    4.396760    4.013058    0.000000    0.000000   -0.032262
   10.000000    4.040275    4.333964    4.047342    0.000000    0.000000   -0.101485
   10.100000    4.482907    4.144246    4.274935   -0.000000   -0.000000    0.004707
   10.200000    4.330020    4.022793    4.338691   -0.000000    0.000000   -0.095251
   10.300000    4.125687    3.864526    4.416701   -0.000000   -0.000000   -0.012777
   10.400000    4.269503    4.008846    4.840201   -0.000000   -0.000000    0.203041
   10.500000    3.910218    4.045518    5.000450    0.000000   -0.000000    0.192107
   10.600000    4.091634    4.003238    4.905850   -0.000000   -0.000000    0.100544
   10.700000    4.722859    4.433157    4.938284   -0.000000   -0.000000    0.062914
   10.800000    4.432970    4.111770    4.680224   -0.000000    0.000000   -0.172737
   10.900000    4.059904    4.096779    4.382901    0.000000    0.000000   -0.140355
   11.000000    3.886470    3.896000    4.234086    0.000000   -0.000000    0.032056
   11.100000    4.008845    4.036775    4.411818    0.000000   -0.000000    0.042676
   11.200000    3.745868    4.358225    3.729197    0.000000   -0.000000    0.267841
   11.300000    3.847647    4.246890    3.684486    0.000000   -0.000000    0.210703
   11.400000    3.678896    4.016541    3.611023    0.000000    0.000000   -0.034748
   11.500000    3.567667    4.153748    3.227287    0.000000   -0.000000    0.154618
   11.600000    3.348357    4.053806    3.023172    0.000000   -0.000000    0.225852
   11.700000    3.071723    3.841989    3.028284    0.000000   -0.000000    0.133365
   11.800000    2.894554    3.770231    2.987513    0.000000    0.000000    0.104268
   11.900000    2.730968    3.210498    2.914970    0.000000    0.000000   -0.135241
   12.000000    2.733943    3.203735    2.828219    0.000000    0.000000   -0.181484
   12.100000    2.431983    2.944197    2.447479    0.000000    0.000000   -0.105269
   12.200000    2.485007    3.035595    2.363877    0.000000    0.000000   -0.143442
   12.300000    2.320816    2.576243    2.298747    0.000000    0.000000   -0.154808
   12.500000    2.137722    2.541637    2.230282    0.000000    0.000000    0.012453
   13.000000    2.145848    2.329948    2.161471    0.000000   -0.000000    0.065913
   13.500000    2.123362    1.872074    1.804804   -0.000000   -0.000000    0.022228
   14.000000    1.936467    1.771416    1.458138   -0.000000   -0.000000    0.105997
   14.500000    1.393968    1.652115    1.362272    0.000000    0.000000    0.025162
   15.000000    1.373228    1.548709    1.223083    0.000000    0.000000    0.008820
   15.500000    1.096277    1.419134    1.109706    0.000000    0.000000    0.027201
   16.000000    1.091991    1.095424    0.978627    0.000000    0.000000   -0.016495
   16.500000    1.075099    1.020921    0.886269   -0.000000    0.000000   -0.067194
   17.000000    0.879067    0.859313    0.842134   -0.000000    0.000000   -0.003351
   17.500000    1.001238    0.949535    0.980441   -0.000000    0.000000   -0.019052
   18.000000    0.991884    0.979122    1.137955   -0.000000   -0.000000    0.002855
   18.500000    1.089250    0.993199    1.089828   -0.000000   -0.000000    0.026567
   19.000000    1.141772    1.159134    1.286758    0.000000   -0.000000    0.106009
   19.500000    1.448753    1.298794    1.563896   -0.000000   -0.000000    0.066486
   20.000000    1.598072    1.502775    1.618463   -0.000000   -0.000000    0.035700
   20.500000    1.716841    1.517302    1.830418   -0.000000   -0.000000   -0.015762
```

Every transition under 30 eV was moved up by the 1.503 eV that brings the gap to HSE06's, with its dipole kept, and ε₁ was found again. That takes the mean static permittivity from 5.26 to 4.52, with principal values from 4.27 to 4.87.

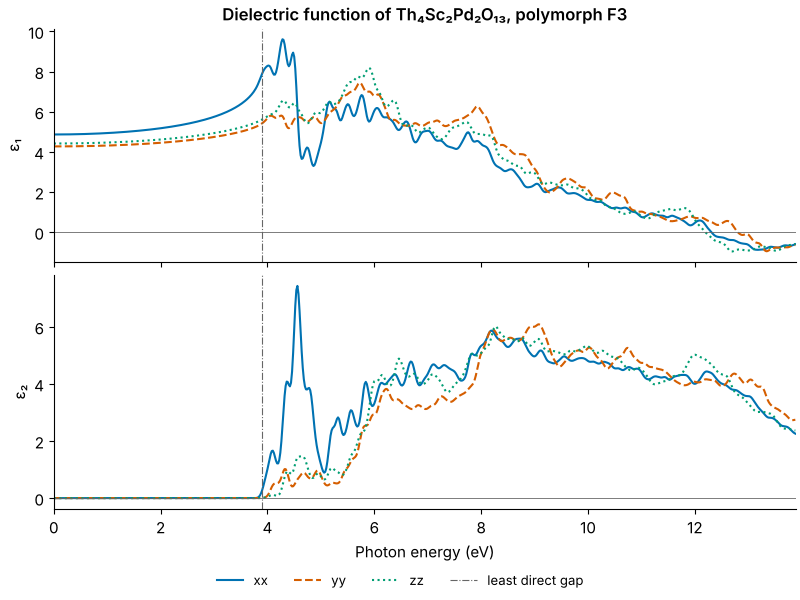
The real (top) and imaginary (bottom) diagonal parts of the dielectric tensor from independent transitions in r²SCAN+rVV10, moved up by 1.50 eV to HSE06's gap, smoothed by 0.05 eV.

The table gives the tensor that results, in the axes above, each value as a mean over 0.02 eV. The complex index is n + ik = √ε, the absorption coefficient is α = 4πk/λ, and the reflectance face on is |(√ε − 1)/(√ε + 1)|². In the table n, k and α are those of the mean of the tensor's diagonal, and R is the mean over its three principal polarisations.

| Energy (eV) | ε₁ xx | ε₁ yy | ε₁ zz | ε₁ xz | ε₂ xx | ε₂ yy | ε₂ zz | ε₂ xz | n | k | α (1/µm) | R (%) |
| --- | --- | --- | --- | --- | --- | --- | --- | --- | --- | --- | --- | --- |
| 0.0 | 4.87 | 4.27 | 4.42 | 0.01 | 0.00 | 0.00 | 0.00 | 0.00 | 2.126 | 0.000 | 0.00 | 13.0 |
| 0.5 | 4.88 | 4.28 | 4.43 | 0.01 | 0.00 | 0.00 | 0.00 | 0.00 | 2.129 | 0.000 | 0.00 | 13.0 |
| 1.0 | 4.94 | 4.31 | 4.46 | 0.01 | 0.00 | 0.00 | 0.00 | 0.00 | 2.138 | 0.000 | 0.00 | 13.1 |
| 1.5 | 5.03 | 4.37 | 4.52 | 0.01 | 0.00 | 0.00 | 0.00 | 0.00 | 2.154 | 0.000 | 0.00 | 13.4 |
| 2.0 | 5.18 | 4.45 | 4.62 | 0.02 | 0.00 | 0.00 | 0.00 | 0.00 | 2.179 | 0.000 | 0.00 | 13.7 |
| 2.5 | 5.40 | 4.57 | 4.75 | 0.02 | 0.00 | 0.00 | 0.00 | 0.00 | 2.215 | 0.000 | 0.00 | 14.3 |
| 2.9 | 5.66 | 4.70 | 4.89 | 0.03 | 0.00 | 0.00 | 0.00 | 0.00 | 2.255 | 0.000 | 0.00 | 14.8 |
| 3.0 | 5.74 | 4.74 | 4.93 | 0.04 | 0.00 | 0.00 | 0.00 | 0.00 | 2.267 | 0.000 | 0.00 | 15.0 |
| 3.1 | 5.84 | 4.78 | 4.98 | 0.04 | 0.00 | 0.00 | 0.00 | 0.00 | 2.281 | 0.000 | 0.00 | 15.2 |
| 3.2 | 5.94 | 4.83 | 5.03 | 0.05 | 0.00 | 0.00 | 0.00 | 0.00 | 2.295 | 0.000 | 0.00 | 15.4 |
| 3.3 | 6.06 | 4.88 | 5.09 | 0.05 | 0.00 | 0.00 | 0.00 | 0.00 | 2.312 | 0.000 | 0.00 | 15.6 |
| 3.4 | 6.21 | 4.94 | 5.15 | 0.06 | 0.00 | 0.00 | 0.00 | 0.00 | 2.330 | 0.000 | 0.00 | 15.9 |
| 3.5 | 6.37 | 5.00 | 5.22 | 0.07 | 0.00 | 0.00 | 0.00 | 0.00 | 2.352 | 0.000 | 0.00 | 16.2 |
| 3.6 | 6.57 | 5.07 | 5.29 | 0.08 | 0.00 | 0.00 | 0.00 | 0.00 | 2.376 | 0.000 | 0.00 | 16.5 |
| 3.7 | 6.83 | 5.16 | 5.38 | 0.09 | 0.00 | 0.00 | 0.00 | 0.00 | 2.406 | 0.000 | 0.00 | 16.9 |
| 3.8 | 7.20 | 5.26 | 5.48 | 0.09 | 0.00 | 0.00 | 0.00 | 0.00 | 2.446 | 0.000 | 0.00 | 17.5 |
| 3.9 | 7.99 | 5.41 | 5.61 | 0.06 | 0.13 | 0.00 | 0.00 | -0.02 | 2.517 | 0.009 | 0.35 | 18.4 |
| 4.0 | 8.17 | 5.66 | 5.77 | 0.12 | 1.04 | 0.03 | 0.03 | -0.14 | 2.556 | 0.072 | 2.90 | 19.0 |
| 4.1 | 7.60 | 5.80 | 5.87 | 0.51 | 2.74 | 0.73 | 0.22 | -0.61 | 2.546 | 0.242 | 10.05 | 19.5 |
| 4.2 | 8.38 | 5.65 | 6.13 | 0.71 | 1.04 | 0.48 | 0.04 | 0.04 | 2.594 | 0.100 | 4.27 | 19.5 |
| 4.3 | 11.29 | 6.22 | 6.82 | 1.06 | 2.94 | 1.10 | 0.65 | 0.40 | 2.861 | 0.274 | 11.92 | 23.0 |
| 4.4 | 7.23 | 4.97 | 5.88 | 0.53 | 4.59 | 0.75 | 1.43 | 1.46 | 2.496 | 0.453 | 20.18 | 19.7 |
| 4.5 | 11.30 | 5.82 | 6.84 | 1.80 | 4.96 | 0.30 | 0.82 | 1.42 | 2.848 | 0.356 | 16.22 | 22.9 |
| 4.6 | 2.21 | 5.69 | 5.69 | -1.76 | 5.94 | 0.52 | 1.06 | 1.74 | 2.204 | 0.569 | 26.54 | 22.2 |
| 4.7 | 4.08 | 5.39 | 5.32 | -1.87 | 3.51 | 0.94 | 1.53 | 0.86 | 2.263 | 0.440 | 20.97 | 18.3 |
| 4.8 | 3.82 | 5.59 | 5.51 | -1.30 | 4.82 | 0.73 | 0.72 | -0.18 | 2.277 | 0.459 | 22.34 | 18.5 |
| 4.9 | 3.54 | 6.17 | 6.23 | -0.94 | 1.72 | 0.98 | 0.84 | -0.14 | 2.319 | 0.255 | 12.65 | 16.3 |
| 5.0 | 4.29 | 5.33 | 5.83 | -0.63 | 1.19 | 0.85 | 0.74 | -0.19 | 2.279 | 0.203 | 10.30 | 15.5 |
| 5.1 | 5.93 | 5.69 | 6.39 | -0.62 | 0.64 | 0.37 | 0.60 | -0.07 | 2.452 | 0.109 | 5.65 | 17.7 |
| 5.2 | 6.07 | 6.04 | 6.38 | -0.84 | 3.35 | 0.62 | 1.40 | -0.12 | 2.508 | 0.357 | 18.80 | 19.6 |
| 5.3 | 7.85 | 6.34 | 6.84 | -1.63 | 2.55 | 0.41 | 0.78 | -0.72 | 2.658 | 0.234 | 12.58 | 20.6 |
| 5.4 | 6.03 | 7.02 | 6.92 | -0.15 | 1.11 | 0.52 | 0.49 | -0.29 | 2.583 | 0.137 | 7.49 | 19.7 |
| 5.5 | 6.93 | 6.94 | 7.57 | 0.31 | 1.66 | 0.64 | 0.77 | -0.20 | 2.681 | 0.191 | 10.65 | 21.1 |
| 5.6 | 5.51 | 7.19 | 7.33 | -0.65 | 2.64 | 1.22 | 1.28 | 0.24 | 2.605 | 0.329 | 18.67 | 20.7 |
| 5.7 | 6.30 | 7.71 | 8.20 | -0.67 | 2.01 | 1.33 | 1.74 | -0.40 | 2.738 | 0.310 | 17.88 | 22.1 |
| 5.8 | 7.44 | 7.11 | 7.81 | -0.63 | 4.10 | 2.67 | 2.23 | -0.22 | 2.782 | 0.539 | 31.68 | 23.8 |
| 5.9 | 5.10 | 7.25 | 8.65 | -0.45 | 3.23 | 2.16 | 3.08 | -0.35 | 2.697 | 0.524 | 31.33 | 22.7 |
| 6.0 | 6.16 | 6.46 | 7.28 | -0.29 | 3.42 | 3.09 | 5.08 | -0.17 | 2.675 | 0.722 | 43.92 | 23.6 |
| 6.1 | 6.32 | 7.16 | 7.37 | -0.36 | 4.37 | 3.92 | 4.51 | -1.20 | 2.748 | 0.776 | 47.98 | 24.9 |
| 6.2 | 5.69 | 6.24 | 5.91 | 0.09 | 3.62 | 3.75 | 3.94 | -0.50 | 2.549 | 0.740 | 46.48 | 22.4 |
| 6.3 | 5.49 | 5.37 | 6.37 | 0.19 | 4.05 | 3.28 | 3.78 | -0.44 | 2.508 | 0.738 | 47.13 | 22.0 |
| 6.4 | 5.14 | 5.59 | 6.86 | 0.04 | 4.74 | 3.47 | 4.48 | -0.68 | 2.558 | 0.827 | 53.64 | 23.4 |
| 6.5 | 5.04 | 5.19 | 5.32 | 0.05 | 3.71 | 3.19 | 4.70 | -0.41 | 2.413 | 0.801 | 52.79 | 21.5 |
| 6.6 | 5.56 | 5.09 | 5.08 | 0.10 | 4.01 | 3.10 | 4.01 | -0.53 | 2.415 | 0.767 | 51.33 | 21.2 |
| 6.7 | 4.80 | 5.35 | 5.29 | 0.29 | 5.01 | 3.11 | 4.19 | -0.40 | 2.421 | 0.847 | 57.52 | 22.2 |
| 6.8 | 4.44 | 5.43 | 4.65 | 0.14 | 3.90 | 3.53 | 4.32 | -0.43 | 2.353 | 0.832 | 57.34 | 21.3 |
| 6.9 | 5.14 | 5.17 | 5.14 | 0.17 | 4.16 | 3.14 | 3.89 | -0.35 | 2.399 | 0.777 | 54.36 | 21.1 |
| 7.0 | 5.13 | 5.55 | 5.36 | 0.20 | 4.04 | 3.02 | 3.89 | -0.32 | 2.432 | 0.751 | 53.26 | 21.3 |
| 7.1 | 4.89 | 5.38 | 4.97 | 0.19 | 4.80 | 3.39 | 4.62 | -0.19 | 2.421 | 0.882 | 63.48 | 22.5 |
| 7.2 | 4.61 | 5.65 | 4.74 | 0.39 | 4.52 | 3.62 | 4.29 | -0.32 | 2.398 | 0.864 | 63.06 | 22.2 |
| 7.3 | 4.59 | 5.29 | 4.67 | 0.26 | 4.92 | 3.55 | 3.90 | 0.00 | 2.368 | 0.870 | 64.40 | 21.8 |
| 7.4 | 4.23 | 5.29 | 5.18 | 0.02 | 4.71 | 3.42 | 3.64 | -0.39 | 2.365 | 0.829 | 62.21 | 21.4 |
| 7.5 | 4.25 | 5.59 | 5.25 | 0.26 | 4.57 | 3.39 | 3.97 | -0.36 | 2.392 | 0.831 | 63.19 | 21.8 |
| 7.6 | 4.25 | 5.58 | 5.23 | 0.12 | 3.94 | 3.52 | 4.07 | -0.38 | 2.381 | 0.807 | 62.15 | 21.3 |
| 7.7 | 4.53 | 5.64 | 5.46 | 0.27 | 4.08 | 3.54 | 4.35 | -0.55 | 2.426 | 0.822 | 64.17 | 21.9 |
| 7.8 | 4.78 | 5.88 | 5.30 | 0.49 | 5.67 | 3.87 | 5.09 | -0.77 | 2.503 | 0.974 | 76.99 | 24.6 |
| 7.9 | 4.62 | 6.22 | 4.74 | 0.52 | 4.89 | 4.07 | 4.93 | -0.52 | 2.465 | 0.939 | 75.19 | 23.8 |
| 8.0 | 4.17 | 5.60 | 4.75 | 0.76 | 5.40 | 5.09 | 4.95 | -0.28 | 2.439 | 1.055 | 85.52 | 24.9 |
| 8.1 | 4.28 | 5.78 | 4.59 | 1.04 | 5.61 | 5.74 | 5.42 | -0.16 | 2.481 | 1.127 | 92.53 | 26.2 |
| 8.2 | 3.55 | 5.01 | 5.00 | 0.69 | 6.03 | 5.99 | 5.58 | 0.50 | 2.442 | 1.201 | 99.85 | 26.6 |
| 8.3 | 3.21 | 4.36 | 3.69 | 0.41 | 5.67 | 5.88 | 6.21 | 0.24 | 2.320 | 1.276 | 107.36 | 26.7 |
| 8.4 | 3.05 | 4.52 | 3.58 | 0.32 | 5.83 | 5.67 | 6.10 | 0.37 | 2.308 | 1.270 | 108.16 | 26.6 |
| 8.5 | 3.18 | 4.34 | 3.74 | 0.26 | 5.13 | 5.44 | 5.44 | 0.20 | 2.267 | 1.177 | 101.41 | 24.9 |
| 8.6 | 3.22 | 3.87 | 3.37 | 0.18 | 5.52 | 5.64 | 5.61 | 0.17 | 2.245 | 1.245 | 108.54 | 25.7 |
| 8.7 | 2.74 | 3.88 | 3.31 | 0.14 | 5.49 | 5.44 | 5.38 | 0.05 | 2.200 | 1.236 | 108.97 | 25.3 |
| 8.8 | 2.23 | 3.91 | 2.94 | 0.38 | 5.59 | 5.50 | 5.65 | 0.16 | 2.165 | 1.289 | 114.94 | 26.1 |
| 8.9 | 2.27 | 3.57 | 3.00 | 0.19 | 5.08 | 5.93 | 5.15 | 0.26 | 2.132 | 1.264 | 113.98 | 25.3 |
| 9.0 | 2.36 | 3.21 | 3.02 | 0.22 | 4.78 | 5.81 | 5.39 | 0.33 | 2.110 | 1.262 | 115.10 | 25.0 |
| 9.1 | 2.42 | 2.70 | 2.50 | 0.16 | 5.36 | 6.33 | 5.73 | 0.20 | 2.107 | 1.378 | 127.05 | 27.0 |
| 9.2 | 1.81 | 2.20 | 2.36 | 0.05 | 4.90 | 5.67 | 5.10 | 0.23 | 1.970 | 1.326 | 123.63 | 25.5 |
| 9.3 | 2.15 | 1.94 | 2.49 | 0.13 | 4.91 | 5.16 | 5.44 | 0.12 | 1.976 | 1.309 | 123.34 | 25.2 |
| 9.4 | 2.36 | 2.18 | 2.43 | 0.22 | 4.65 | 4.80 | 5.16 | 0.03 | 1.964 | 1.239 | 118.08 | 23.9 |
| 9.5 | 2.41 | 2.71 | 2.42 | 0.20 | 4.77 | 4.53 | 5.04 | 0.19 | 1.990 | 1.201 | 115.66 | 23.3 |
| 9.6 | 1.88 | 2.69 | 2.48 | 0.30 | 4.87 | 4.78 | 4.95 | 0.21 | 1.969 | 1.236 | 120.24 | 23.9 |
| 9.7 | 1.96 | 2.60 | 2.16 | 0.20 | 4.66 | 4.94 | 5.06 | 0.17 | 1.952 | 1.252 | 123.09 | 24.1 |
| 9.8 | 1.94 | 2.37 | 2.17 | 0.12 | 4.82 | 5.20 | 5.11 | 0.30 | 1.955 | 1.290 | 128.10 | 24.8 |
| 9.9 | 1.81 | 2.13 | 2.13 | 0.12 | 4.83 | 4.87 | 5.14 | 0.24 | 1.919 | 1.288 | 129.25 | 24.6 |
| 10.0 | 1.55 | 2.23 | 1.73 | 0.05 | 4.79 | 5.42 | 5.52 | 0.22 | 1.922 | 1.363 | 138.18 | 26.1 |
| 10.1 | 1.53 | 1.67 | 1.57 | 0.14 | 4.82 | 5.17 | 5.22 | 0.19 | 1.858 | 1.364 | 139.67 | 25.9 |
| 10.2 | 1.47 | 1.65 | 1.66 | 0.18 | 4.62 | 4.91 | 4.99 | 0.37 | 1.828 | 1.323 | 136.82 | 25.0 |
| 10.3 | 1.44 | 1.51 | 1.37 | 0.19 | 4.84 | 4.57 | 5.08 | 0.39 | 1.799 | 1.341 | 140.04 | 25.3 |
| 10.4 | 1.30 | 1.96 | 1.22 | -0.04 | 4.93 | 4.61 | 5.01 | 0.41 | 1.812 | 1.339 | 141.12 | 25.3 |
| 10.5 | 1.23 | 1.96 | 1.19 | -0.13 | 4.45 | 4.73 | 4.94 | 0.37 | 1.787 | 1.317 | 140.12 | 24.8 |
| 10.6 | 1.06 | 1.72 | 0.98 | -0.05 | 4.69 | 4.99 | 4.96 | 0.42 | 1.774 | 1.376 | 147.82 | 26.0 |
| 10.7 | 1.25 | 1.84 | 0.83 | -0.19 | 4.62 | 5.23 | 4.63 | 0.43 | 1.776 | 1.359 | 147.41 | 25.7 |
| 10.8 | 0.90 | 0.98 | 0.85 | -0.27 | 4.73 | 5.13 | 4.50 | 0.20 | 1.701 | 1.408 | 154.07 | 26.7 |
| 10.9 | 1.03 | 1.03 | 1.02 | -0.31 | 4.54 | 4.89 | 4.65 | 0.18 | 1.707 | 1.375 | 151.86 | 25.9 |
| 11.0 | 0.70 | 1.10 | 0.82 | -0.26 | 4.54 | 4.63 | 4.60 | 0.08 | 1.665 | 1.378 | 153.67 | 26.1 |
| 11.1 | 0.87 | 0.78 | 0.67 | -0.22 | 4.22 | 4.74 | 4.38 | 0.07 | 1.626 | 1.368 | 153.85 | 25.8 |
| 11.2 | 1.04 | 0.92 | 0.78 | -0.10 | 4.19 | 4.71 | 4.00 | -0.01 | 1.630 | 1.319 | 149.71 | 24.7 |
| 11.3 | 0.90 | 0.84 | 1.10 | -0.07 | 4.26 | 4.53 | 3.99 | -0.01 | 1.630 | 1.307 | 149.74 | 24.4 |
| 11.4 | 0.91 | 0.72 | 1.15 | -0.29 | 4.00 | 4.40 | 4.00 | -0.03 | 1.606 | 1.287 | 148.70 | 24.0 |
| 11.5 | 0.65 | 0.59 | 1.12 | 0.04 | 4.05 | 4.34 | 4.05 | -0.09 | 1.582 | 1.310 | 152.73 | 24.6 |
| 11.6 | 0.84 | 0.52 | 1.04 | -0.03 | 4.42 | 4.15 | 4.31 | 0.00 | 1.607 | 1.336 | 157.03 | 25.1 |
| 11.7 | 0.78 | 0.61 | 1.18 | -0.02 | 4.31 | 4.03 | 4.31 | -0.08 | 1.606 | 1.313 | 155.70 | 24.6 |
| 11.8 | 0.60 | 0.70 | 1.29 | 0.10 | 4.20 | 3.90 | 4.42 | -0.02 | 1.601 | 1.303 | 155.83 | 24.4 |
| 11.9 | 0.21 | 0.79 | 0.97 | 0.06 | 4.24 | 3.98 | 4.80 | 0.19 | 1.589 | 1.366 | 164.79 | 25.9 |
| 12.0 | 0.43 | 0.60 | 0.48 | -0.16 | 3.93 | 4.07 | 5.01 | 0.21 | 1.560 | 1.389 | 168.95 | 26.3 |
| 12.1 | 0.53 | 0.67 | 0.21 | -0.11 | 4.13 | 4.02 | 4.91 | 0.09 | 1.557 | 1.397 | 171.38 | 26.6 |
| 12.2 | 0.29 | 0.60 | -0.11 | -0.18 | 4.64 | 4.34 | 4.92 | 0.06 | 1.566 | 1.480 | 182.98 | 28.6 |
| 12.3 | 0.08 | 0.51 | -0.28 | -0.12 | 4.43 | 4.13 | 4.71 | -0.16 | 1.504 | 1.470 | 183.31 | 28.6 |
| 12.4 | -0.26 | 0.25 | -0.61 | 0.05 | 4.09 | 4.12 | 4.43 | -0.14 | 1.417 | 1.488 | 186.96 | 29.7 |
| 12.5 | -0.27 | 0.46 | -0.56 | 0.14 | 3.93 | 3.87 | 4.27 | 0.03 | 1.397 | 1.440 | 182.49 | 28.6 |
| 12.6 | -0.30 | 0.70 | -0.62 | 0.15 | 3.99 | 4.00 | 4.38 | 0.03 | 1.422 | 1.449 | 185.06 | 28.8 |
| 12.7 | -0.35 | 0.44 | -1.00 | 0.12 | 3.75 | 4.35 | 3.76 | 0.26 | 1.353 | 1.461 | 188.03 | 30.0 |
| 12.8 | -0.49 | -0.01 | -0.87 | -0.08 | 3.83 | 4.27 | 3.68 | 0.20 | 1.322 | 1.485 | 192.62 | 30.6 |
| 12.9 | -0.58 | -0.30 | -0.86 | -0.09 | 3.68 | 4.04 | 3.61 | -0.02 | 1.273 | 1.483 | 193.95 | 31.0 |
| 13.0 | -0.56 | 0.02 | -0.89 | -0.05 | 3.59 | 4.15 | 3.26 | 0.17 | 1.270 | 1.445 | 190.34 | 30.3 |
| 13.1 | -0.91 | -0.52 | -0.87 | -0.14 | 3.37 | 4.08 | 3.03 | 0.23 | 1.185 | 1.473 | 195.58 | 32.0 |
| 13.2 | -0.93 | -0.54 | -0.71 | -0.25 | 3.10 | 3.86 | 3.03 | 0.14 | 1.158 | 1.438 | 192.35 | 31.3 |
| 13.3 | -0.91 | -1.09 | -0.76 | -0.23 | 2.92 | 3.84 | 3.01 | 0.09 | 1.110 | 1.467 | 197.72 | 32.7 |
| 13.4 | -0.67 | -0.86 | -0.76 | -0.31 | 2.76 | 3.24 | 2.94 | -0.14 | 1.076 | 1.385 | 188.14 | 31.1 |
| 13.5 | -0.73 | -0.70 | -0.98 | -0.14 | 2.73 | 3.16 | 2.83 | -0.18 | 1.052 | 1.381 | 188.98 | 31.4 |
| 13.6 | -0.78 | -0.80 | -0.87 | -0.06 | 2.46 | 2.97 | 2.46 | -0.12 | 0.984 | 1.336 | 184.16 | 31.3 |
| 13.7 | -0.65 | -0.75 | -0.64 | -0.06 | 2.48 | 2.96 | 2.37 | -0.14 | 1.003 | 1.298 | 180.19 | 29.6 |
| 13.8 | -0.72 | -0.65 | -0.67 | 0.03 | 2.35 | 2.60 | 2.33 | -0.15 | 0.959 | 1.265 | 176.86 | 29.5 |
| 14.0 | -0.44 | -0.52 | -0.52 | 0.04 | 2.15 | 2.57 | 2.24 | 0.00 | 0.969 | 1.196 | 169.76 | 27.0 |
| 14.5 | -0.03 | -0.22 | -0.44 | 0.11 | 2.14 | 2.31 | 2.15 | 0.06 | 0.994 | 1.105 | 162.42 | 23.6 |
| 15.0 | -0.27 | -0.56 | -0.49 | 0.08 | 2.10 | 1.87 | 1.79 | 0.02 | 0.875 | 1.098 | 166.94 | 26.1 |
| 15.5 | -0.37 | -0.25 | -0.29 | 0.03 | 1.94 | 1.77 | 1.45 | 0.10 | 0.849 | 1.013 | 159.09 | 23.7 |
| 16.0 | -0.42 | -0.22 | -0.11 | -0.01 | 1.40 | 1.65 | 1.36 | 0.02 | 0.788 | 0.932 | 151.10 | 22.6 |
| 16.5 | 0.03 | -0.16 | -0.05 | 0.00 | 1.36 | 1.55 | 1.22 | 0.01 | 0.812 | 0.846 | 141.46 | 18.8 |
| 17.0 | -0.01 | -0.09 | 0.06 | -0.02 | 1.10 | 1.42 | 1.12 | 0.03 | 0.775 | 0.782 | 134.79 | 17.6 |
| 17.5 | 0.22 | -0.11 | 0.19 | -0.07 | 1.10 | 1.10 | 0.99 | -0.02 | 0.764 | 0.694 | 123.17 | 15.2 |
| 18.0 | 0.20 | 0.12 | 0.37 | -0.02 | 1.08 | 1.02 | 0.89 | -0.07 | 0.790 | 0.631 | 115.05 | 12.3 |
| 18.5 | 0.43 | 0.28 | 0.64 | -0.05 | 0.88 | 0.86 | 0.85 | 0.00 | 0.844 | 0.512 | 95.99 | 8.2 |
| 19.0 | 0.59 | 0.58 | 0.77 | -0.01 | 1.01 | 0.95 | 0.98 | -0.02 | 0.953 | 0.514 | 98.91 | 6.6 |
| 19.5 | 0.71 | 0.63 | 0.90 | 0.02 | 0.99 | 0.97 | 1.12 | 0.00 | 1.006 | 0.512 | 101.25 | 6.2 |
| 20.0 | 0.70 | 0.78 | 0.95 | 0.04 | 1.09 | 0.99 | 1.09 | 0.03 | 1.035 | 0.512 | 103.76 | 6.1 |
| 20.5 | 1.01 | 0.91 | 1.06 | -0.06 | 1.13 | 1.16 | 1.28 | 0.10 | 1.127 | 0.528 | 109.66 | 6.2 |
| 21.0 | 1.08 | 0.95 | 1.14 | 0.02 | 1.43 | 1.30 | 1.55 | 0.06 | 1.190 | 0.601 | 127.84 | 7.7 |
| 21.5 | 0.84 | 0.82 | 0.89 | -0.07 | 1.59 | 1.50 | 1.62 | 0.04 | 1.150 | 0.684 | 149.03 | 9.6 |
| 22.0 | 0.86 | 1.01 | 1.04 | 0.02 | 1.72 | 1.52 | 1.82 | -0.02 | 1.207 | 0.699 | 155.82 | 9.9 |

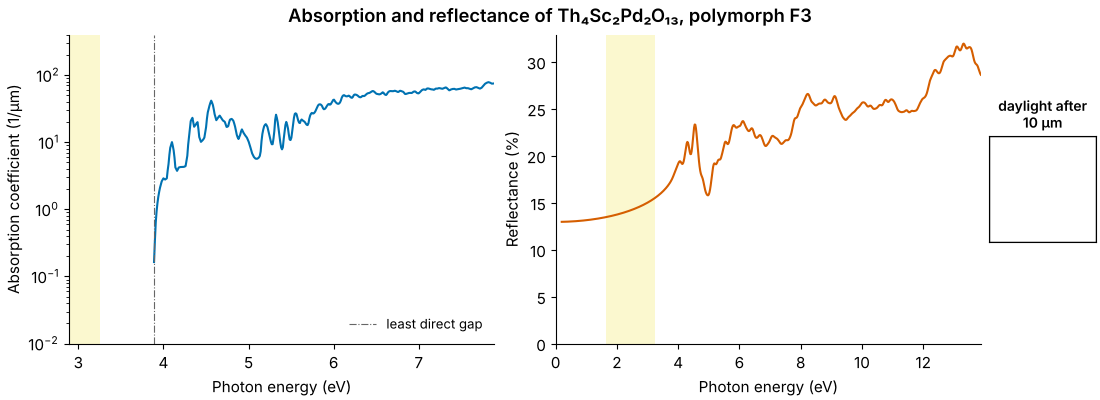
The absorption coefficient of the mean permittivity (left), and the reflectance face on as a mean over polarisations, smoothed by 0.05 eV (middle), moved up by 1.50 eV to HSE06's gap. Yellow marks the visible range. The square is the colour of daylight after 10 µm of the crystal, with no loss to reflection.

Daylight that has passed 10 µm of the crystal has the CIELAB coordinates L* 100, a* 0, b* 0, which is colourless. With no shift it has L* 93, a* -6, b* 142, which is yellow. Daylight and the eye are the CIE's standards, D65 and the observer of 1931. Excitons, which are left out, absorb below the gap, and so could colour it.

These are the most prominent peaks of the mean ε₂ between bands below 14 eV, after smoothing by 0.1 eV. The shares are those of the transitions within 0.25 eV of each, by the shells on which they start and end.

| Energy (eV) | ε₂ | Largest shares |
| --- | --- | --- |
| 4.58 | 2.57 | Pd d → Pd d 33%, O p → Pd d 19% and Pd d → O p 19% |
| 8.26 | 5.73 | O p → Th f 35%, O p → Sc d 15% and Pd d → Th f 11% |

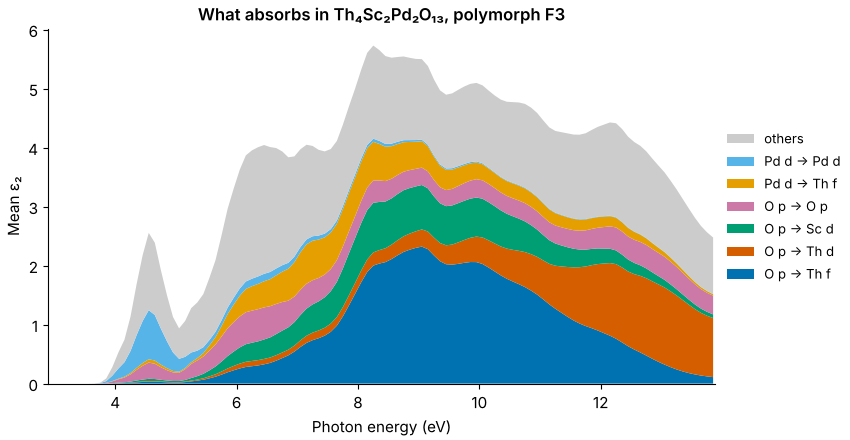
The mean ε₂, moved up by 1.50 eV to HSE06's gap, smoothed by 0.1 eV and split by the shells on which its transitions start and end. The shares are those at the coarser mesh's points, by the states' weights in the atoms' spheres.

#### Energy loss and films

A fast electron loses energy in proportion to −Im(1/ε), which peaks at a plasmon, where ε₁ passes through zero. A peak at which ε₁ stays far from zero comes from transitions between bands, and the main plasmon can lie above the range shown. Local fields, which are left out, move such peaks, and transitions above 30 eV count here only by their static part.

A free-standing film of thickness d passes the share |(1 − r²) e^(iδ) / (1 − r² e^(2iδ))|² of the light, with r = (√ε − 1)/(√ε + 1) and δ = 2π √ε d/λ. The table gives it in %, for the mean permittivity.

| Wavelength (nm) | 50 nm | 200 nm | 1000 nm |
| --- | --- | --- | --- |
| 193 | 4.2 | 0.0 | 0.0 |
| 248 | 51.5 | 9.0 | 0.0 |
| 355 | 58.6 | 57.5 | 69.9 |
| 405 | 55.2 | 70.7 | 72.3 |
| 486 | 56.6 | 82.6 | 88.7 |
| 589 | 61.3 | 57.3 | 58.8 |
| 656 | 64.7 | 65.2 | 61.5 |
| 1064 | 80.3 | 81.2 | 99.5 |
| 1550 | 89.2 | 59.7 | 74.6 |
| 2500 | 95.4 | 65.4 | 69.2 |

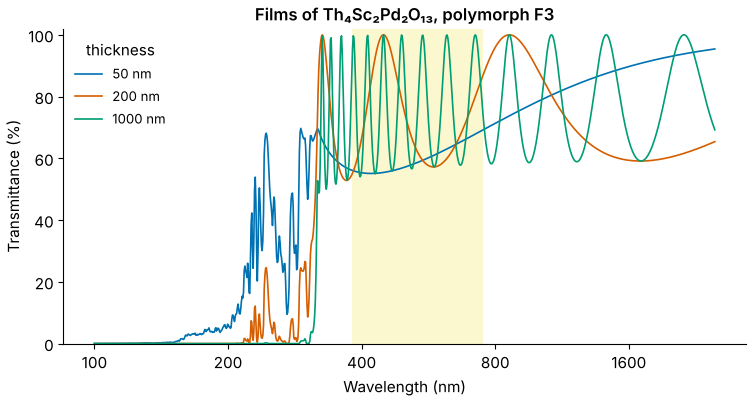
The transmittance of free-standing films of fine grains, with their interference fringes, moved up by 1.50 eV to HSE06's gap. Yellow marks the visible range.

#### Refractive index

Under the gap the principal indices are the roots of the tensor's eigenvalues, and the birefringence is the greatest less the least. The lattice's part, which lowers the index in the infrared, is left out.

| Wavelength (nm) | Least | Middle | Greatest | Mean | Birefringence |
| --- | --- | --- | --- | --- | --- |
| 355 | 2.235 | 2.282 | 2.522 | 2.346 | 0.287 |
| 405 | 2.183 | 2.227 | 2.409 | 2.273 | 0.225 |
| 486 | 2.142 | 2.182 | 2.329 | 2.218 | 0.188 |
| 589 | 2.115 | 2.154 | 2.284 | 2.184 | 0.169 |
| 656 | 2.105 | 2.143 | 2.267 | 2.172 | 0.162 |
| 1064 | 2.081 | 2.117 | 2.228 | 2.142 | 0.147 |
| 1550 | 2.073 | 2.108 | 2.216 | 2.133 | 0.143 |
| 2500 | 2.069 | 2.104 | 2.210 | 2.128 | 0.140 |
| 5000 | 2.067 | 2.102 | 2.207 | 2.125 | 0.139 |

The Abbe number is (n₅₈₉ − 1)/(n₄₈₆ − n₆₅₆) = 1.1843/0.04609 = 26. Infrared phonons and excitons, which are missing, would both lower it.

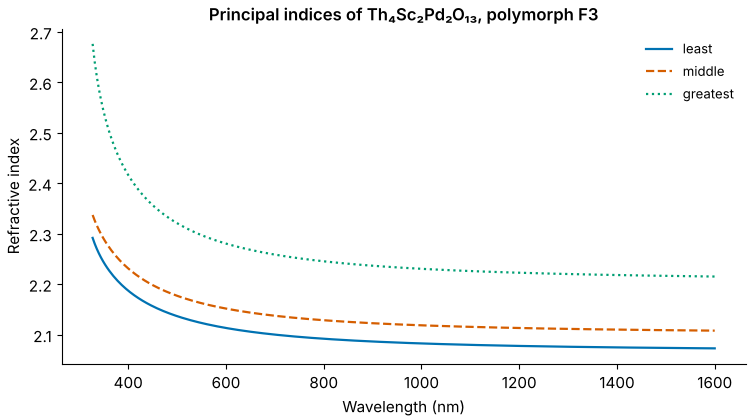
The three principal refractive indices where the crystal doesn't absorb by direct transitions, moved up by 1.50 eV to HSE06's gap. The lattice's part is left out.

Up to 2.92 eV the mean permittivity fits Sellmeier's form n² = 2.7789 + 1.7395 λ²/(λ² − 0.04479), with λ in µm, and misses by 4.2e-04 as a root mean square. From it come the group index, n − λ dn/dλ, and the dispersion of the group velocity, λ³/(2πc²) d²n/dλ². The lattice's part, which turns the dispersion negative in the infrared, is left out.

| Wavelength (nm) | Index | Group index | Dispersion (fs²/mm) |
| --- | --- | --- | --- |
| 486 | 2.219 | 2.446 | 747 |
| 589 | 2.185 | 2.321 | 499 |
| 656 | 2.173 | 2.276 | 412 |
| 1064 | 2.142 | 2.177 | 207 |
| 1550 | 2.133 | 2.149 | 133 |
| 2500 | 2.129 | 2.135 | 80 |

#### Excitons

The gap is indirect, so this is the exciton between the two band edges, and not the one that light makes directly. The band structure's run gave the edges' curvatures along x, y and z, as inverse masses in units of the free electron's: 0.063, 0.073, 0.089 for holes and 0.971, 0.399, 0.052 for electrons. Their means are 0.075 and 0.474, so the reduced mass is μ = 1/(0.075 + 0.474) = 1.821. With the electronic permittivity ε = 4.52, the hydrogen model binds an exciton by 13.606 eV × μ/ε² = 1214 meV, at a radius of 0.529 Å × ε/μ = 1.3 Å. That radius is under 8 Å, the least at which the model is trusted here, so the number only says that the exciton is tightly bound.

#### As a solar absorber

A film of thickness d with a mirror behind it absorbs the share 1 − exp(−2αd) of each energy in the standard spectrum AM1.5G (ASTM G173, 1000 W/m²), which gives its short-circuit current J. Its dark current is taken as the emission of a perfect absorber with its gap of 3.8392 eV, without spin–orbit coupling, at 300 K: J₀ = 2πq (kT)³ (x² + 2x + 2) exp(−x)/(h³c²) = 1.95e-58 mA/cm², with q the electron's charge and x the gap over kT. So a weak edge lowers the current, and isn't allowed to raise the open-circuit voltage, V = kT ln(J/J₀ + 1)/q. The efficiency is the greatest power on the diode's curve, J × V × the fill factor, over the sunlight's. All the sunlight above the gap would give 0.1 mA/cm² and 0.2%, which is Shockley and Queisser's limit. Defects, reflection and transport are left out.

| Thickness (nm) | J (mA/cm²) | Share of the light above the gap (%) | V (V) | Fill factor | Efficiency (%) |
| --- | --- | --- | --- | --- | --- |
| 50 | 0.00 | 9 | 3.298 | 0.954 | 0.0 |
| 100 | 0.01 | 15 | 3.313 | 0.955 | 0.0 |
| 200 | 0.01 | 25 | 3.325 | 0.955 | 0.0 |
| 500 | 0.02 | 40 | 3.337 | 0.955 | 0.1 |
| 1000 | 0.03 | 48 | 3.342 | 0.955 | 0.1 |
| 2000 | 0.03 | 53 | 3.345 | 0.955 | 0.1 |
| 5000 | 0.03 | 57 | 3.346 | 0.955 | 0.1 |

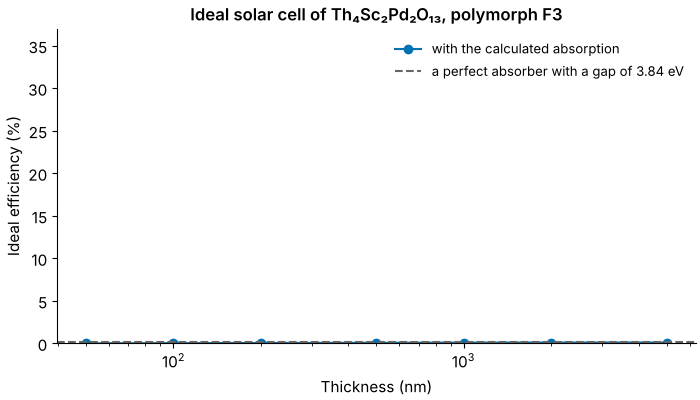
An ideal solar cell's efficiency against the film's thickness, with two passes of the light and a perfect absorber's dark current.

#### Error bars

Each value was found again from the coarser mesh's spectrum, and with the gap raised by its own error bar. Its error bar is the root of the sum of the two changes' squares. That covers the sampling of the Brillouin zone alone. The last column has each value with r²SCAN+rVV10's own gap, and so shows how much it hangs on the functional. Neither covers excitons, local fields or the lattice's motion.

|  | Finer mesh | Coarser mesh | Gap raised by its error bar | ± | With no shift |
| --- | --- | --- | --- | --- | --- |
| Mean electronic permittivity after the shift | 4.518 | 4.515 | 4.518 | 0.003 | 5.255 |
| Least principal permittivity | 4.272 | 4.269 | 4.272 | 0.002 | 4.900 |
| Greatest principal permittivity | 4.866 | 4.861 | 4.866 | 0.005 | 5.772 |
| Mean index at 589 nm | 2.1843 | 2.1835 | 2.1842 | 0.0007 | 2.4517 |
| Birefringence at 589 nm without local fields | 0.1685 | 0.1677 | 0.1685 | 0.0008 | 0.3238 |
| Abbe number | 25.7 | 25.8 | 25.7 | 0.1 | – |
| Energy at which absorption first reaches 1 per µm (eV) | 3.922 | 3.948 | 3.922 | 0.026 | 2.441 |
| Absorption 0.5 eV above the least direct gap (1/µm) | 19.17 | 18.49 | 19.17 | 0.68 | 12.36 |
| Absorption 1 eV above the least direct gap (1/µm) | 11.79 | 12.09 | 11.81 | 0.30 | 7.76 |
| Ideal solar efficiency of a 500 nm film (%) | 0.07 | 0.05 | 0.07 | 0.03 | 12.77 |
| Ideal solar efficiency of a 2 µm film (%) | 0.10 | 0.06 | 0.10 | 0.04 | 14.08 |
| Solar limit of a perfect absorber with the same gap (%) | 0.18 | 0.18 | 0.18 | 0.00 | 15.74 |
| Reflectance at 589 nm (%) | 13.83 | 13.82 | 13.83 | 0.01 | 17.66 |

The error bar of HSE06's gaps is the 0.0003 eV between its two meshes, and covers the mesh alone.

#### Limits

The least gap is 0.05 eV under the least direct one, and absorption between the two, which needs a phonon, is left out.

The shift rests on HSE06. Another hybrid can give another gap, which the error bars don't cover.

The exciton's radius is too small for the hydrogen model, so its binding is only a rough size.

Local fields differ between the axes, so they can change the birefringence by far more than its error bar here. A self-consistent response to a field includes them, and this spectrum doesn't.

```

mean index at 589 nm: 2.237, not 2.184 (2% more)
local fields are still left out, and the other values, tables and pictures keep the first bands
```

Further known sources of error: the limited number of empty bands.

## The gap against temperature of Th4Sc2Pd2O13 in polymorph F3

Structure: F3-1 (C2), 21 atoms; these results are for that ordering alone

Atoms move even at 0 K, and that moves the band edges. The shift is found here by freezing the motion. In a supercell every phonon is given its root mean square amplitude at a temperature, with a random sign, and DFT gives the levels of that one arrangement. Each pattern of signs is calculated forward and reversed, which cancels every term that is odd in the displacements, and several patterns show how much is left of the cross terms between modes. The same signs serve at every temperature. Freezing the atoms is sound between levels that lie far more than a phonon's energy apart, and is rough for closer ones.

The levels are from VASP with r²SCAN+rVV10 at a cutoff of 500 eV. The density is summed at the one wave vector (¼, ¼, ¼) of the supercell, which can split degenerate levels a little, and the wave vectors of the band edges are added with no weight. The weighted point alone sets the Fermi level, so the occupations that VASP prints at the others mean nothing, and the edges are found by counting bands. Only differences from the same supercell at rest are used. A single edge's shift is measured from the cell's mean electrostatic potential, and only the gap's is free of that reference.

### The supercells and their phonons

A displaced supercell samples only the phonons whose waves fit it, so it should be wide in every direction. Among the multiples of the cell of its size, the roundest was taken, and a smaller one to show how much the size matters.

| Supercell | Atoms | Rows, in the cell's vectors | Lengths (Å) | Volume (Å³) |
| --- | --- | --- | --- | --- |
| Main | 147 | 1 −1 −1; 3 1 0; 0 −1 1 | 12.54, 12.86, 13.09 | 1959 |
| Small | 63 | −1 0 −1; −2 −1 0; −1 1 0 | 9.50, 10.22, 10.22 | 840 |

The phonons come from PET-MAD, a potential learned from r²SCAN, which is the one meant here unless another is named, by displacements of 0.02 Å at DFT's lattice. Its atoms were first relaxed, and moved by at most 0.038 Å. The modes are then laid on DFT's own positions. The main supercell has 438 modes besides the translations, all real. Their frequencies in THz are:

```
1.69 1.69 1.86 1.86 1.88 1.88 1.99 1.99 2.06 2.06 2.18 2.18 2.19 2.19 2.26 2.29
2.29 2.39 2.39 2.39 2.40 2.40 2.44 2.44 2.45 2.45 2.46 2.48 2.52 2.52 2.61 2.61
2.66 2.66 2.67 2.67 2.72 2.77 2.77 2.81 2.81 2.86 2.86 2.90 2.90 2.95 3.00 3.00
3.04 3.04 3.07 3.10 3.11 3.11 3.17 3.17 3.18 3.21 3.21 3.27 3.27 3.29 3.29 3.30
3.30 3.44 3.44 3.50 3.50 3.53 3.53 3.54 3.54 3.65 3.69 3.69 3.71 3.71 3.78 3.78
3.88 3.88 4.04 4.04 4.09 4.09 4.10 4.10 4.22 4.22 4.25 4.25 4.31 4.31 4.32 4.33
4.46 4.46 4.56 4.56 4.62 4.63 4.63 4.69 4.69 4.71 4.71 4.73 4.73 4.82 4.82 4.87
4.88 4.88 4.92 4.95 4.95 5.08 5.08 5.13 5.13 5.39 5.39 5.63 5.63 5.97 5.97 5.99
5.99 6.00 6.04 6.04 6.04 6.14 6.14 6.32 6.32 6.41 6.49 6.49 6.54 6.54 6.55 6.55
6.64 6.64 6.69 6.69 6.78 6.78 6.79 6.92 6.92 6.96 6.96 7.07 7.07 7.33 7.33 7.45
7.45 7.54 7.54 7.62 7.65 7.65 7.73 7.73 7.82 7.82 7.89 7.95 7.95 7.97 7.97 8.06
8.06 8.19 8.19 8.20 8.20 8.25 8.31 8.31 8.36 8.36 8.40 8.44 8.44 8.50 8.50 8.50
8.68 8.68 8.72 8.77 8.81 8.81 8.84 8.84 8.85 8.89 8.89 9.02 9.02 9.05 9.15 9.16
9.16 9.18 9.18 9.26 9.26 9.29 9.35 9.35 9.41 9.41 9.49 9.49 9.53 9.53 9.57 9.57
9.67 9.67 9.71 9.71 9.82 9.82 9.86 9.86 9.92 9.96 9.96 10.05 10.05 10.13 10.13 10.21
10.21 10.23 10.33 10.36 10.36 10.40 10.43 10.43 10.59 10.59 10.62 10.62 10.67 10.67 10.70 10.70
10.73 10.73 10.79 10.79 10.80 10.80 10.84 10.84 10.95 10.95 11.02 11.02 11.12 11.12 11.13 11.17
11.23 11.23 11.23 11.23 11.24 11.30 11.30 11.32 11.32 11.41 11.41 11.47 11.53 11.53 11.67 11.68
11.68 11.74 11.74 11.85 11.88 11.88 11.96 11.96 12.11 12.11 12.19 12.19 12.19 12.29 12.30 12.30
12.35 12.35 12.39 12.39 12.44 12.44 12.61 12.61 12.62 12.75 12.75 12.79 12.79 13.02 13.02 13.10
13.10 13.12 13.12 13.12 13.25 13.25 13.28 13.28 13.29 13.46 13.46 13.49 13.49 13.60 13.60 13.61
13.61 13.63 13.63 13.71 13.80 13.94 13.94 13.95 13.95 14.03 14.03 14.10 14.16 14.16 14.20 14.20
14.21 14.25 14.25 14.36 14.36 14.43 14.49 14.49 14.52 14.52 14.64 14.79 14.79 14.89 14.89 14.92
14.92 15.06 15.06 15.10 15.10 15.11 15.11 15.54 15.77 15.77 15.90 15.90 16.02 16.06 16.06 16.16
16.16 16.22 16.22 16.43 16.43 16.98 16.98 17.09 17.12 17.12 17.18 17.18 17.19 17.19 17.21 17.30
17.30 17.32 17.32 17.47 17.47 17.50 17.50 17.51 17.51 17.56 17.59 17.66 17.66 17.70 17.70 17.70
17.70 17.98 17.98 18.06 18.06 18.15 18.35 18.35 18.82 18.82 18.83 18.90 18.90 18.96 18.96 19.04
19.17 19.17 19.23 19.23 19.23 19.23
```

A mode of angular frequency ω has the mean square amplitude σ² = (ħ/2ω) coth(ħω/2kT), in coordinates weighted by the square root of the mass. Summed over the modes, that gives each element's root mean square displacement along one axis, in pm:

| T (K) | O | Sc | Pd | Th |
| --- | --- | --- | --- | --- |
| 0 | 5.5 | 4.1 | 3.4 | 2.6 |
| 75 | 5.7 | 4.3 | 3.8 | 3.1 |
| 150 | 6.2 | 5.0 | 4.8 | 4.0 |
| 300 | 7.5 | 6.4 | 6.5 | 5.5 |
| 600 | 10.1 | 8.8 | 9.1 | 7.8 |

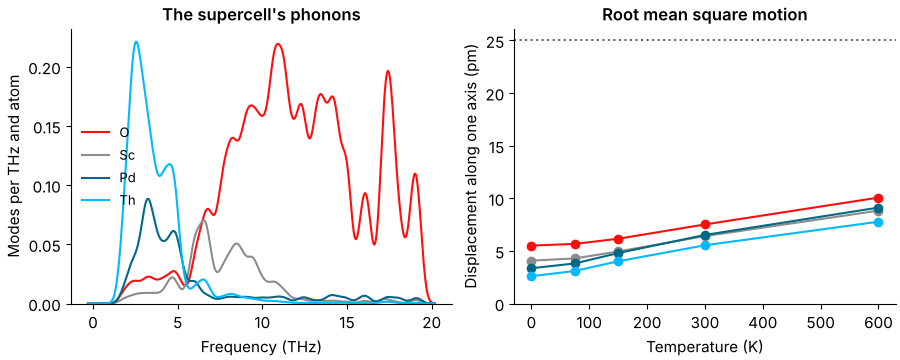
The phonons from which the supercell of 147 atoms is displaced, divided among the elements by their shares of each mode's kinetic energy (left), and each element's harmonic motion (right). Temperatures at which any element passes the dotted line aren't used.

Harmonic motion is taken as a guide only up to 25 pm, and the supercells are displaced as at 0, 300 and 600 K.

### The main supercell, of 147 atoms

At rest its 1288 electrons fill 644 bands. VASP's settings, its cycles and its levels round the gap were:

```
ENCUT = 500
EDIFF = 4.41e-05
NBANDS = 777
ISMEAR = 0
SIGMA = 0.02
METAGGA = R2SCAN
LUSE_VDW = True
BPARAM = 11.95
CPARAM = 0.0093
ISYM = -1
```

```
       N       E                     dE             d eps       ncg     rms          rms(c)
DAV:   1    -0.355906887135E+04   -0.35591E+04   -0.54674E+01  7470   0.166E+01    0.154E+01
DAV:   2    -0.355846676001E+04    0.60211E+00   -0.84725E+00  8265   0.120E+01    0.917E+00
DAV:   3    -0.355848166964E+04   -0.14910E-01   -0.45814E+00  8925   0.451E+00    0.593E+00
DAV:   4    -0.355840017731E+04    0.81492E-01   -0.89051E-01  8460   0.241E+00    0.299E+00
DAV:   5    -0.355841402428E+04   -0.13847E-01   -0.26640E-01  8985   0.121E+00    0.212E+00
DAV:   6    -0.355839529553E+04    0.18729E-01   -0.87386E-02  8670   0.686E-01    0.556E-01
DAV:   7    -0.355839671399E+04   -0.14185E-02   -0.29485E-02  8550   0.432E-01    0.442E-01
DAV:   8    -0.355839677604E+04   -0.62052E-04   -0.31604E-03  8790   0.230E-01    0.183E-01
DAV:   9    -0.355839680941E+04   -0.33367E-04   -0.16315E-03  8370   0.886E-02    0.679E-02
DAV:  10    -0.355839683090E+04   -0.21494E-04   -0.13979E-04  4425   0.456E-02    0.394E-02
DAV:  11    -0.355839683532E+04   -0.44120E-05   -0.72478E-05  3960   0.324E-02    0.189E-02
DAV:  12    -0.355839683314E+04    0.21736E-05   -0.37648E-05  3555   0.327E-02
   1 F= -.35583968E+04 E0= -.35583968E+04  d E =-.997171E-70
```

```
 k-point     2 :       0.1667   -0.1667   -0.3333
  band No.  band energies     occupation
    639       5.7872      2.00000
    640       5.7919      2.00000
    641       5.7958      2.00000
    642       5.8136      2.00000
    643       5.8357      2.00000
    644       5.8399      2.00000
    645       8.2562      0.00000
    646       8.3433      0.00000
    647       8.3675      0.00000
    648       8.3858      0.00000
    649       8.4247      0.00000
    650       8.4356      0.00000
 k-point     3 :      -0.5000   -0.5000   -0.5000
  band No.  band energies     occupation
    639       5.8059      2.00000
    640       5.8060      2.00000
    641       5.8114      2.00000
    642       5.8115      2.00000
    643       5.8171      2.00000
    644       5.8171      2.00000
    645       8.1833      0.00000
    646       8.4116      0.00000
    647       8.4116      0.00000
    648       8.4317      0.00000
    649       8.4318      0.00000
    650       8.4372      0.00000
```
The first 7 valence levels, from the gap outwards: 5.8399 5.8357 5.8136 5.7958 5.7919 5.7872 5.7863
The first 7 conduction levels, from the gap outwards: 8.1833 8.4116 8.4116 8.4317 8.4318 8.4372 8.4372

In the supercell's zone the valence edge lies at (0.167, −0.167, −0.333), and the conduction edge at (−0.5, −0.5, −0.5). The gap at rest is 8.1833 − 5.8399 = 2.3434 eV, the energy is −3558.3968 eV, and the root mean square force 0.005 eV/Å.

Vibrations mix levels that are closer than a phonon's energy, which here reaches 80 meV. So each edge is followed as the mean of a group of levels, cut off at the widest spacing that starts within 80 meV of the edge and ends beyond 35 meV. That is the mean of 7 levels within 0.054 eV for the valence edge, at 5.8072 eV, and one level for the conduction edge, at 8.1833 eV. Their separation at rest is 2.3761 eV, and its change is taken as the gap's shift.

#### Main supercell at 0 K

Pattern 1, forward: 12 cycles, energy −3553.8236 eV, root mean square force 0.605 eV/Å.

```
 k-point     2 :       0.1667   -0.1667   -0.3333
  band No.  band energies     occupation
    639       5.7466      2.00000
    640       5.7584      2.00000
    641       5.7736      2.00000
    642       5.7993      2.00000
    643       5.8481      2.00000
    644       5.8812      2.00000
    645       7.9767      0.00000
    646       8.0877      0.00000
    647       8.1728      0.00000
    648       8.2296      0.00000
    649       8.2778      0.00000
    650       8.3249      0.00000
 k-point     3 :      -0.5000   -0.5000   -0.5000
  band No.  band energies     occupation
    639       5.7572      2.00000
    640       5.7659      2.00000
    641       5.7731      2.00000
    642       5.7880      2.00000
    643       5.8554      2.00000
    644       5.8729      2.00000
    645       7.9504      0.00000
    646       8.1096      0.00000
    647       8.1734      0.00000
    648       8.2506      0.00000
    649       8.2919      0.00000
    650       8.3116      0.00000
```
The first 7 valence levels, from the gap outwards: 5.8812 5.8481 5.7993 5.7736 5.7584 5.7466 5.6813
The first 7 conduction levels, from the gap outwards: 7.9504 8.1096 8.1734 8.2506 8.2919 8.3116 8.3641

Pattern 1, reversed: 12 cycles, energy −3553.7240 eV, root mean square force 0.616 eV/Å.

```
 k-point     2 :       0.1667   -0.1667   -0.3333
  band No.  band energies     occupation
    639       5.8458      2.00000
    640       5.8657      2.00000
    641       5.8804      2.00000
    642       5.9172      2.00000
    643       5.9407      2.00000
    644       6.0035      2.00000
    645       8.2858      0.00000
    646       8.3599      0.00000
    647       8.3890      0.00000
    648       8.4537      0.00000
    649       8.4915      0.00000
    650       8.5612      0.00000
 k-point     3 :      -0.5000   -0.5000   -0.5000
  band No.  band energies     occupation
    639       5.8527      2.00000
    640       5.8717      2.00000
    641       5.8786      2.00000
    642       5.9110      2.00000
    643       5.9414      2.00000
    644       6.0032      2.00000
    645       8.2271      0.00000
    646       8.3792      0.00000
    647       8.4218      0.00000
    648       8.4711      0.00000
    649       8.4898      0.00000
    650       8.5407      0.00000
```
The first 7 valence levels, from the gap outwards: 6.0035 5.9407 5.9172 5.8804 5.8657 5.8458 5.8144
The first 7 conduction levels, from the gap outwards: 8.2271 8.3792 8.4218 8.4711 8.4898 8.5407 8.6995

Pattern 2, forward: 12 cycles, energy −3553.8485 eV, root mean square force 0.589 eV/Å.

```
 k-point     2 :       0.1667   -0.1667   -0.3333
  band No.  band energies     occupation
    639       5.7942      2.00000
    640       5.8125      2.00000
    641       5.8629      2.00000
    642       5.8937      2.00000
    643       5.9010      2.00000
    644       6.0715      2.00000
    645       8.0847      0.00000
    646       8.1508      0.00000
    647       8.2058      0.00000
    648       8.2440      0.00000
    649       8.3579      0.00000
    650       8.4164      0.00000
 k-point     3 :      -0.5000   -0.5000   -0.5000
  band No.  band energies     occupation
    639       5.8022      2.00000
    640       5.8138      2.00000
    641       5.8679      2.00000
    642       5.8898      2.00000
    643       5.8993      2.00000
    644       6.0711      2.00000
    645       8.0483      0.00000
    646       8.1808      0.00000
    647       8.2157      0.00000
    648       8.2677      0.00000
    649       8.3505      0.00000
    650       8.4092      0.00000
```
The first 7 valence levels, from the gap outwards: 6.0715 5.9010 5.8937 5.8629 5.8125 5.7942 5.7847
The first 7 conduction levels, from the gap outwards: 8.0483 8.1808 8.2157 8.2677 8.3505 8.4092 8.4848

Pattern 2, reversed: 12 cycles, energy −3553.7352 eV, root mean square force 0.611 eV/Å.

```
 k-point     2 :       0.1667   -0.1667   -0.3333
  band No.  band energies     occupation
    639       5.7957      2.00000
    640       5.8194      2.00000
    641       5.8749      2.00000
    642       5.9249      2.00000
    643       5.9836      2.00000
    644       6.0224      2.00000
    645       7.9306      0.00000
    646       8.1891      0.00000
    647       8.2338      0.00000
    648       8.3566      0.00000
    649       8.4079      0.00000
    650       8.4494      0.00000
 k-point     3 :      -0.5000   -0.5000   -0.5000
  band No.  band energies     occupation
    639       5.7945      2.00000
    640       5.8199      2.00000
    641       5.8749      2.00000
    642       5.9236      2.00000
    643       5.9808      2.00000
    644       6.0219      2.00000
    645       7.9240      0.00000
    646       8.1694      0.00000
    647       8.2571      0.00000
    648       8.3506      0.00000
    649       8.4235      0.00000
    650       8.4512      0.00000
```
The first 7 valence levels, from the gap outwards: 6.0224 5.9836 5.9249 5.8749 5.8194 5.7957 5.7721
The first 7 conduction levels, from the gap outwards: 7.9240 8.1694 8.2571 8.3506 8.4235 8.4512 8.5263

Pattern 3, forward: 12 cycles, energy −3553.8128 eV, root mean square force 0.593 eV/Å.

```
 k-point     2 :       0.1667   -0.1667   -0.3333
  band No.  band energies     occupation
    639       5.7783      2.00000
    640       5.8277      2.00000
    641       5.9032      2.00000
    642       5.9241      2.00000
    643       5.9347      2.00000
    644       5.9563      2.00000
    645       8.1146      0.00000
    646       8.2433      0.00000
    647       8.2849      0.00000
    648       8.3453      0.00000
    649       8.4515      0.00000
    650       8.4883      0.00000
 k-point     3 :      -0.5000   -0.5000   -0.5000
  band No.  band energies     occupation
    639       5.7848      2.00000
    640       5.8265      2.00000
    641       5.9134      2.00000
    642       5.9265      2.00000
    643       5.9335      2.00000
    644       5.9501      2.00000
    645       8.0872      0.00000
    646       8.2421      0.00000
    647       8.3028      0.00000
    648       8.3717      0.00000
    649       8.4360      0.00000
    650       8.4936      0.00000
```
The first 7 valence levels, from the gap outwards: 5.9563 5.9347 5.9241 5.9032 5.8277 5.7783 5.7628
The first 7 conduction levels, from the gap outwards: 8.0872 8.2421 8.3028 8.3717 8.4360 8.4936 8.5846

Pattern 3, reversed: 12 cycles, energy −3553.7332 eV, root mean square force 0.603 eV/Å.

```
 k-point     2 :       0.1667   -0.1667   -0.3333
  band No.  band energies     occupation
    639       5.7646      2.00000
    640       5.7882      2.00000
    641       5.8015      2.00000
    642       5.8900      2.00000
    643       5.9152      2.00000
    644       5.9472      2.00000
    645       8.1066      0.00000
    646       8.1784      0.00000
    647       8.2328      0.00000
    648       8.2708      0.00000
    649       8.3287      0.00000
    650       8.3751      0.00000
 k-point     3 :      -0.5000   -0.5000   -0.5000
  band No.  band energies     occupation
    639       5.7771      2.00000
    640       5.7876      2.00000
    641       5.8011      2.00000
    642       5.8936      2.00000
    643       5.9155      2.00000
    644       5.9413      2.00000
    645       8.0654      0.00000
    646       8.1953      0.00000
    647       8.2601      0.00000
    648       8.2897      0.00000
    649       8.3271      0.00000
    650       8.3810      0.00000
```
The first 7 valence levels, from the gap outwards: 5.9472 5.9152 5.8900 5.8015 5.7882 5.7646 5.7430
The first 7 conduction levels, from the gap outwards: 8.0654 8.1953 8.2601 8.2897 8.3271 8.3810 8.4107

| Pattern | Separation, forward (eV) | Reversed (eV) | Their mean (eV) | Less that at rest (meV) | Valence edge's shift (meV) | Conduction edge's shift (meV) |
| --- | --- | --- | --- | --- | --- | --- |
| 1 | 2.1663 | 2.3317 | 2.2490 | −127.1 | +32.5 | −94.5 |
| 2 | 2.1739 | 2.0393 | 2.1066 | −269.5 | +72.3 | −197.1 |
| 3 | 2.2176 | 2.2297 | 2.2237 | −152.4 | +45.4 | −107.0 |

The mean shift of the gap is −183.0 meV, with a standard error of 43.9 meV over the 3 patterns.

#### Main supercell at 300 K

Pattern 1, forward: 12 cycles, energy −3550.8262 eV, root mean square force 0.751 eV/Å.

```
 k-point     2 :       0.1667   -0.1667   -0.3333
  band No.  band energies     occupation
    639       5.7234      2.00000
    640       5.7549      2.00000
    641       5.7747      2.00000
    642       5.8339      2.00000
    643       5.8795      2.00000
    644       5.9283      2.00000
    645       7.9122      0.00000
    646       8.0516      0.00000
    647       8.1384      0.00000
    648       8.1662      0.00000
    649       8.2495      0.00000
    650       8.2974      0.00000
 k-point     3 :      -0.5000   -0.5000   -0.5000
  band No.  band energies     occupation
    639       5.7244      2.00000
    640       5.7548      2.00000
    641       5.7814      2.00000
    642       5.8296      2.00000
    643       5.8802      2.00000
    644       5.9277      2.00000
    645       7.8935      0.00000
    646       8.0721      0.00000
    647       8.1274      0.00000
    648       8.2127      0.00000
    649       8.2312      0.00000
    650       8.3013      0.00000
```
The first 7 valence levels, from the gap outwards: 5.9283 5.8795 5.8339 5.7747 5.7549 5.7234 5.7015
The first 7 conduction levels, from the gap outwards: 7.8935 8.0721 8.1274 8.2127 8.2312 8.3013 8.3592

Pattern 1, reversed: 12 cycles, energy −3550.6166 eV, root mean square force 0.766 eV/Å.

```
 k-point     2 :       0.1667   -0.1667   -0.3333
  band No.  band energies     occupation
    639       5.8244      2.00000
    640       5.8739      2.00000
    641       5.8982      2.00000
    642       5.9142      2.00000
    643       5.9292      2.00000
    644       5.9943      2.00000
    645       8.2238      0.00000
    646       8.3204      0.00000
    647       8.3399      0.00000
    648       8.4338      0.00000
    649       8.4659      0.00000
    650       8.5436      0.00000
 k-point     3 :      -0.5000   -0.5000   -0.5000
  band No.  band energies     occupation
    639       5.8274      2.00000
    640       5.8874      2.00000
    641       5.8934      2.00000
    642       5.9120      2.00000
    643       5.9232      2.00000
    644       5.9956      2.00000
    645       8.1762      0.00000
    646       8.3341      0.00000
    647       8.3619      0.00000
    648       8.4543      0.00000
    649       8.4652      0.00000
    650       8.5165      0.00000
```
The first 7 valence levels, from the gap outwards: 5.9943 5.9292 5.9142 5.8982 5.8739 5.8244 5.7996
The first 7 conduction levels, from the gap outwards: 8.1762 8.3341 8.3619 8.4543 8.4652 8.5165 8.6493

Pattern 2, forward: 12 cycles, energy −3550.8311 eV, root mean square force 0.721 eV/Å.

```
 k-point     2 :       0.1667   -0.1667   -0.3333
  band No.  band energies     occupation
    639       5.7869      2.00000
    640       5.8138      2.00000
    641       5.8231      2.00000
    642       5.9143      2.00000
    643       5.9225      2.00000
    644       6.0779      2.00000
    645       8.0395      0.00000
    646       8.1090      0.00000
    647       8.1313      0.00000
    648       8.2072      0.00000
    649       8.2857      0.00000
    650       8.4181      0.00000
 k-point     3 :      -0.5000   -0.5000   -0.5000
  band No.  band energies     occupation
    639       5.7953      2.00000
    640       5.8076      2.00000
    641       5.8352      2.00000
    642       5.9104      2.00000
    643       5.9240      2.00000
    644       6.0761      2.00000
    645       8.0023      0.00000
    646       8.1411      0.00000
    647       8.1643      0.00000
    648       8.2078      0.00000
    649       8.2809      0.00000
    650       8.4014      0.00000
```
The first 7 valence levels, from the gap outwards: 6.0779 5.9225 5.9143 5.8231 5.8138 5.7869 5.7796
The first 7 conduction levels, from the gap outwards: 8.0023 8.1411 8.1643 8.2078 8.2809 8.4014 8.4660

Pattern 2, reversed: 12 cycles, energy −3550.7233 eV, root mean square force 0.750 eV/Å.

```
 k-point     2 :       0.1667   -0.1667   -0.3333
  band No.  band energies     occupation
    639       5.8237      2.00000
    640       5.8376      2.00000
    641       5.8878      2.00000
    642       5.9464      2.00000
    643       5.9886      2.00000
    644       6.0158      2.00000
    645       7.8390      0.00000
    646       8.1104      0.00000
    647       8.2053      0.00000
    648       8.2912      0.00000
    649       8.3702      0.00000
    650       8.4163      0.00000
 k-point     3 :      -0.5000   -0.5000   -0.5000
  band No.  band energies     occupation
    639       5.8116      2.00000
    640       5.8423      2.00000
    641       5.8799      2.00000
    642       5.9471      2.00000
    643       5.9860      2.00000
    644       6.0150      2.00000
    645       7.8348      0.00000
    646       8.1012      0.00000
    647       8.2119      0.00000
    648       8.2892      0.00000
    649       8.3863      0.00000
    650       8.4202      0.00000
```
The first 7 valence levels, from the gap outwards: 6.0158 5.9886 5.9464 5.8878 5.8376 5.8237 5.7804
The first 7 conduction levels, from the gap outwards: 7.8348 8.1012 8.2119 8.2892 8.3863 8.4202 8.5059

Pattern 3, forward: 12 cycles, energy −3550.8048 eV, root mean square force 0.719 eV/Å.

```
 k-point     2 :       0.1667   -0.1667   -0.3333
  band No.  band energies     occupation
    639       5.7893      2.00000
    640       5.8071      2.00000
    641       5.9212      2.00000
    642       5.9597      2.00000
    643       6.0006      2.00000
    644       6.0673      2.00000
    645       8.0643      0.00000
    646       8.2339      0.00000
    647       8.2815      0.00000
    648       8.3304      0.00000
    649       8.4486      0.00000
    650       8.4815      0.00000
 k-point     3 :      -0.5000   -0.5000   -0.5000
  band No.  band energies     occupation
    639       5.7900      2.00000
    640       5.8110      2.00000
    641       5.9260      2.00000
    642       5.9604      2.00000
    643       6.0006      2.00000
    644       6.0679      2.00000
    645       8.0423      0.00000
    646       8.2497      0.00000
    647       8.2772      0.00000
    648       8.3559      0.00000
    649       8.4213      0.00000
    650       8.4905      0.00000
```
The first 7 valence levels, from the gap outwards: 6.0673 6.0006 5.9597 5.9212 5.8071 5.7893 5.7751
The first 7 conduction levels, from the gap outwards: 8.0423 8.2497 8.2772 8.3559 8.4213 8.4905 8.5913

Pattern 3, reversed: 12 cycles, energy −3550.6367 eV, root mean square force 0.749 eV/Å.

```
 k-point     2 :       0.1667   -0.1667   -0.3333
  band No.  band energies     occupation
    639       5.7616      2.00000
    640       5.8036      2.00000
    641       5.8283      2.00000
    642       5.8845      2.00000
    643       5.9243      2.00000
    644       5.9653      2.00000
    645       8.0194      0.00000
    646       8.1086      0.00000
    647       8.1494      0.00000
    648       8.1720      0.00000
    649       8.2648      0.00000
    650       8.3321      0.00000
 k-point     3 :      -0.5000   -0.5000   -0.5000
  band No.  band energies     occupation
    639       5.7602      2.00000
    640       5.7977      2.00000
    641       5.8336      2.00000
    642       5.8914      2.00000
    643       5.9223      2.00000
    644       5.9593      2.00000
    645       7.9888      0.00000
    646       8.1124      0.00000
    647       8.1737      0.00000
    648       8.1896      0.00000
    649       8.2669      0.00000
    650       8.3398      0.00000
```
The first 7 valence levels, from the gap outwards: 5.9653 5.9243 5.8845 5.8283 5.8036 5.7616 5.7371
The first 7 conduction levels, from the gap outwards: 7.9888 8.1124 8.1737 8.1896 8.2669 8.3398 8.3981

| Pattern | Separation, forward (eV) | Reversed (eV) | Their mean (eV) | Less that at rest (meV) | Valence edge's shift (meV) | Conduction edge's shift (meV) |
| --- | --- | --- | --- | --- | --- | --- |
| 1 | 2.0940 | 2.2857 | 2.1899 | −186.2 | +37.8 | −148.4 |
| 2 | 2.1283 | 1.9376 | 2.0329 | −343.1 | +78.4 | −264.7 |
| 3 | 2.1394 | 2.1453 | 2.1423 | −233.8 | +66.0 | −167.7 |

The mean shift of the gap is −254.4 meV, with a standard error of 46.5 meV over the 3 patterns.

#### Main supercell at 600 K

Pattern 1, forward: 12 cycles, energy −3545.1009 eV, root mean square force 1.009 eV/Å.

```
 k-point     2 :       0.1667   -0.1667   -0.3333
  band No.  band energies     occupation
    639       5.7485      2.00000
    640       5.7676      2.00000
    641       5.7834      2.00000
    642       5.8612      2.00000
    643       5.9280      2.00000
    644       5.9950      2.00000
    645       7.7844      0.00000
    646       7.9493      0.00000
    647       8.0398      0.00000
    648       8.0553      0.00000
    649       8.1632      0.00000
    650       8.2216      0.00000
 k-point     3 :      -0.5000   -0.5000   -0.5000
  band No.  band energies     occupation
    639       5.7492      2.00000
    640       5.7584      2.00000
    641       5.7919      2.00000
    642       5.8598      2.00000
    643       5.9255      2.00000
    644       5.9994      2.00000
    645       7.7738      0.00000
    646       7.9696      0.00000
    647       8.0255      0.00000
    648       8.0981      0.00000
    649       8.1437      0.00000
    650       8.2307      0.00000
```
The first 7 valence levels, from the gap outwards: 5.9950 5.9280 5.8612 5.7834 5.7676 5.7485 5.7282
The first 7 conduction levels, from the gap outwards: 7.7738 7.9696 8.0255 8.0981 8.1437 8.2307 8.3122

Pattern 1, reversed: 12 cycles, energy −3544.6222 eV, root mean square force 1.033 eV/Å.

```
 k-point     2 :       0.1667   -0.1667   -0.3333
  band No.  band energies     occupation
    639       5.8514      2.00000
    640       5.8971      2.00000
    641       5.9286      2.00000
    642       5.9430      2.00000
    643       5.9657      2.00000
    644       6.0213      2.00000
    645       8.1432      0.00000
    646       8.2362      0.00000
    647       8.3055      0.00000
    648       8.4040      0.00000
    649       8.4293      0.00000
    650       8.5069      0.00000
 k-point     3 :      -0.5000   -0.5000   -0.5000
  band No.  band energies     occupation
    639       5.8466      2.00000
    640       5.9139      2.00000
    641       5.9219      2.00000
    642       5.9444      2.00000
    643       5.9592      2.00000
    644       6.0224      2.00000
    645       8.1059      0.00000
    646       8.2590      0.00000
    647       8.3034      0.00000
    648       8.4162      0.00000
    649       8.4375      0.00000
    650       8.4876      0.00000
```
The first 7 valence levels, from the gap outwards: 6.0213 5.9657 5.9430 5.9286 5.8971 5.8514 5.8317
The first 7 conduction levels, from the gap outwards: 8.1059 8.2590 8.3034 8.4162 8.4375 8.4876 8.5721

Pattern 2, forward: 12 cycles, energy −3545.0190 eV, root mean square force 0.967 eV/Å.

```
 k-point     2 :       0.1667   -0.1667   -0.3333
  band No.  band energies     occupation
    639       5.8019      2.00000
    640       5.8212      2.00000
    641       5.8751      2.00000
    642       5.9330      2.00000
    643       5.9947      2.00000
    644       6.1319      2.00000
    645       7.9326      0.00000
    646       7.9869      0.00000
    647       8.0273      0.00000
    648       8.1369      0.00000
    649       8.1784      0.00000
    650       8.3640      0.00000
 k-point     3 :      -0.5000   -0.5000   -0.5000
  band No.  band energies     occupation
    639       5.8030      2.00000
    640       5.8216      2.00000
    641       5.8808      2.00000
    642       5.9405      2.00000
    643       5.9904      2.00000
    644       6.1293      2.00000
    645       7.9016      0.00000
    646       8.0232      0.00000
    647       8.0509      0.00000
    648       8.1344      0.00000
    649       8.1774      0.00000
    650       8.3505      0.00000
```
The first 7 valence levels, from the gap outwards: 6.1319 5.9947 5.9330 5.8751 5.8212 5.8019 5.7877
The first 7 conduction levels, from the gap outwards: 7.9016 8.0232 8.0509 8.1344 8.1774 8.3505 8.4071

Pattern 2, reversed: 12 cycles, energy −3544.8847 eV, root mean square force 1.013 eV/Å.

```
 k-point     2 :       0.1667   -0.1667   -0.3333
  band No.  band energies     occupation
    639       5.8655      2.00000
    640       5.8770      2.00000
    641       5.9284      2.00000
    642       5.9878      2.00000
    643       6.0257      2.00000
    644       6.0583      2.00000
    645       7.6637      0.00000
    646       7.9891      0.00000
    647       8.1390      0.00000
    648       8.1839      0.00000
    649       8.2820      0.00000
    650       8.3729      0.00000
 k-point     3 :      -0.5000   -0.5000   -0.5000
  band No.  band energies     occupation
    639       5.8513      2.00000
    640       5.8822      2.00000
    641       5.9123      2.00000
    642       5.9894      2.00000
    643       6.0234      2.00000
    644       6.0584      2.00000
    645       7.6616      0.00000
    646       7.9858      0.00000
    647       8.1368      0.00000
    648       8.1859      0.00000
    649       8.2923      0.00000
    650       8.3797      0.00000
```
The first 7 valence levels, from the gap outwards: 6.0583 6.0257 5.9878 5.9284 5.8770 5.8655 5.8295
The first 7 conduction levels, from the gap outwards: 7.6616 7.9858 8.1368 8.1859 8.2923 8.3797 8.4635

Pattern 3, forward: 12 cycles, energy −3545.0926 eV, root mean square force 0.952 eV/Å.

```
 k-point     2 :       0.1667   -0.1667   -0.3333
  band No.  band energies     occupation
    639       5.8257      2.00000
    640       5.8994      2.00000
    641       5.9473      2.00000
    642       6.0029      2.00000
    643       6.0768      2.00000
    644       6.1710      2.00000
    645       7.9723      0.00000
    646       8.1532      0.00000
    647       8.2302      0.00000
    648       8.3021      0.00000
    649       8.4194      0.00000
    650       8.4581      0.00000
 k-point     3 :      -0.5000   -0.5000   -0.5000
  band No.  band energies     occupation
    639       5.8308      2.00000
    640       5.9032      2.00000
    641       5.9470      2.00000
    642       6.0041      2.00000
    643       6.0778      2.00000
    644       6.1736      2.00000
    645       7.9554      0.00000
    646       8.1696      0.00000
    647       8.2254      0.00000
    648       8.3213      0.00000
    649       8.3877      0.00000
    650       8.4689      0.00000
```
The first 7 valence levels, from the gap outwards: 6.1710 6.0768 6.0029 5.9473 5.8994 5.8257 5.8068
The first 7 conduction levels, from the gap outwards: 7.9554 8.1696 8.2254 8.3213 8.3877 8.4689 8.5680

Pattern 3, reversed: 12 cycles, energy −3544.6609 eV, root mean square force 1.033 eV/Å.

```
 k-point     2 :       0.1667   -0.1667   -0.3333
  band No.  band energies     occupation
    639       5.7976      2.00000
    640       5.8315      2.00000
    641       5.8468      2.00000
    642       5.9403      2.00000
    643       5.9738      2.00000
    644       6.0106      2.00000
    645       7.8896      0.00000
    646       8.0065      0.00000
    647       8.0316      0.00000
    648       8.0489      0.00000
    649       8.1423      0.00000
    650       8.2555      0.00000
 k-point     3 :      -0.5000   -0.5000   -0.5000
  band No.  band energies     occupation
    639       5.7928      2.00000
    640       5.8289      2.00000
    641       5.8444      2.00000
    642       5.9489      2.00000
    643       5.9730      2.00000
    644       6.0030      2.00000
    645       7.8741      0.00000
    646       7.9966      0.00000
    647       8.0461      0.00000
    648       8.0702      0.00000
    649       8.1469      0.00000
    650       8.2669      0.00000
```
The first 7 valence levels, from the gap outwards: 6.0106 5.9738 5.9403 5.8468 5.8315 5.7976 5.7526
The first 7 conduction levels, from the gap outwards: 7.8741 7.9966 8.0461 8.0702 8.1469 8.2669 8.3575

| Pattern | Separation, forward (eV) | Reversed (eV) | Their mean (eV) | Less that at rest (meV) | Valence edge's shift (meV) | Conduction edge's shift (meV) |
| --- | --- | --- | --- | --- | --- | --- |
| 1 | 1.9435 | 2.1861 | 2.0648 | −311.3 | +67.8 | −243.4 |
| 2 | 1.9951 | 1.7227 | 1.8589 | −517.2 | +115.5 | −401.7 |
| 3 | 1.9940 | 1.9951 | 1.9945 | −381.6 | +113.0 | −268.5 |

The mean shift of the gap is −403.4 meV, with a standard error of 60.4 meV over the 3 patterns.

### The small supercell, of 63 atoms

At rest its 552 electrons fill 276 bands. VASP's settings, its cycles and its levels round the gap were:

```
ENCUT = 500
EDIFF = 1.89e-05
NBANDS = 333
ISMEAR = 0
SIGMA = 0.02
METAGGA = R2SCAN
LUSE_VDW = True
BPARAM = 11.95
CPARAM = 0.0093
ISYM = -1
```

```
       N       E                     dE             d eps       ncg     rms          rms(c)
DAV:   1    -0.152555886679E+04   -0.15256E+04   -0.26153E+01  3345   0.162E+01    0.127E+01
DAV:   2    -0.152506999264E+04    0.48887E+00   -0.46406E+00  3765   0.123E+01    0.695E+00
DAV:   3    -0.152510485035E+04   -0.34858E-01   -0.23712E+00  3810   0.472E+00    0.449E+00
DAV:   4    -0.152504516086E+04    0.59689E-01   -0.48107E-01  3735   0.260E+00    0.198E+00
DAV:   5    -0.152504937895E+04   -0.42181E-02   -0.10457E-01  3930   0.113E+00    0.116E+00
DAV:   6    -0.152504407133E+04    0.53076E-02   -0.29515E-02  3795   0.557E-01    0.479E-01
DAV:   7    -0.152504457111E+04   -0.49978E-03   -0.98826E-03  3795   0.395E-01    0.507E-01
DAV:   8    -0.152504453558E+04    0.35528E-04   -0.12892E-03  3930   0.197E-01    0.183E-01
DAV:   9    -0.152504451915E+04    0.16434E-04   -0.77750E-04  3885   0.928E-02    0.428E-02
DAV:  10    -0.152504451346E+04    0.56897E-05   -0.67372E-05  2085   0.427E-02    0.299E-02
DAV:  11    -0.152504451632E+04   -0.28643E-05   -0.21982E-05  1710   0.316E-02    0.177E-02
DAV:  12    -0.152504451662E+04   -0.29468E-06   -0.16771E-05  1710   0.291E-02
   1 F= -.15250445E+04 E0= -.15250445E+04  d E =-.737595E-21
```

```
 k-point     2 :      -0.5000   -0.3333   -0.1667
  band No.  band energies     occupation
    271       5.5681      2.00000
    272       5.5989      2.00000
    273       5.6388      2.00000
    274       5.7873      2.00000
    275       5.8171      2.00000
    276       5.8413      2.00000
    277       8.3092      0.00000
    278       8.3871      0.00000
    279       8.4912      0.00000
    280       8.6274      0.00000
    281       8.6997      0.00000
    282       8.8122      0.00000
 k-point     3 :       0.0000   -0.5000   -0.5000
  band No.  band energies     occupation
    271       5.5935      2.00000
    272       5.5975      2.00000
    273       5.5975      2.00000
    274       5.7932      2.00000
    275       5.8391      2.00000
    276       5.8391      2.00000
    277       8.1847      0.00000
    278       8.4263      0.00000
    279       8.4264      0.00000
    280       8.6023      0.00000
    281       8.6023      0.00000
    282       8.9544      0.00000
```

In the supercell's zone the valence edge lies at (−0.5, −0.333, −0.167), and the conduction edge at (0, −0.5, −0.5). The gap at rest is 8.1847 − 5.8413 = 2.3434 eV, the energy is −1525.0445 eV, and the root mean square force 0.008 eV/Å.

Vibrations mix levels that are closer than a phonon's energy, which here reaches 79 meV. So each edge is followed as the mean of a group of levels, cut off at the widest spacing that starts within 79 meV of the edge and ends beyond 35 meV. That is the mean of 3 levels within 0.054 eV for the valence edge, at 5.8152 eV, and one level for the conduction edge, at 8.1847 eV. Their separation at rest is 2.3695 eV, and its change is taken as the gap's shift.

#### Small supercell at 300 K

Pattern 1, forward: 12 cycles, energy −1521.8649 eV, root mean square force 0.694 eV/Å.

```
 k-point     2 :      -0.5000   -0.3333   -0.1667
  band No.  band energies     occupation
    271       5.5189      2.00000
    272       5.5736      2.00000
    273       5.6062      2.00000
    274       5.6678      2.00000
    275       5.7777      2.00000
    276       5.8404      2.00000
    277       8.0027      0.00000
    278       8.1722      0.00000
    279       8.3766      0.00000
    280       8.4401      0.00000
    281       8.6489      0.00000
    282       8.7847      0.00000
 k-point     3 :       0.0000   -0.5000   -0.5000
  band No.  band energies     occupation
    271       5.5486      2.00000
    272       5.5585      2.00000
    273       5.6064      2.00000
    274       5.6736      2.00000
    275       5.7686      2.00000
    276       5.8311      2.00000
    277       7.9101      0.00000
    278       8.1585      0.00000
    279       8.3548      0.00000
    280       8.3977      0.00000
    281       8.5831      0.00000
    282       8.8837      0.00000
```

Pattern 1, reversed: 12 cycles, energy −1521.7559 eV, root mean square force 0.737 eV/Å.

```
 k-point     2 :      -0.5000   -0.3333   -0.1667
  band No.  band energies     occupation
    271       5.6889      2.00000
    272       5.7319      2.00000
    273       5.7952      2.00000
    274       5.8869      2.00000
    275       5.9040      2.00000
    276       6.0514      2.00000
    277       8.3725      0.00000
    278       8.4451      0.00000
    279       8.5951      0.00000
    280       8.6372      0.00000
    281       8.7483      0.00000
    282       8.8944      0.00000
 k-point     3 :       0.0000   -0.5000   -0.5000
  band No.  band energies     occupation
    271       5.6930      2.00000
    272       5.7083      2.00000
    273       5.7961      2.00000
    274       5.8955      2.00000
    275       5.9236      2.00000
    276       6.0484      2.00000
    277       8.2919      0.00000
    278       8.4168      0.00000
    279       8.5456      0.00000
    280       8.6184      0.00000
    281       8.6901      0.00000
    282       9.0144      0.00000
```

Pattern 2, forward: 12 cycles, energy −1521.8539 eV, root mean square force 0.694 eV/Å.

```
 k-point     2 :      -0.5000   -0.3333   -0.1667
  band No.  band energies     occupation
    271       5.5885      2.00000
    272       5.6399      2.00000
    273       5.6826      2.00000
    274       5.7474      2.00000
    275       5.8120      2.00000
    276       5.8883      2.00000
    277       8.0879      0.00000
    278       8.1919      0.00000
    279       8.2694      0.00000
    280       8.5198      0.00000
    281       8.7186      0.00000
    282       8.9703      0.00000
 k-point     3 :       0.0000   -0.5000   -0.5000
  band No.  band energies     occupation
    271       5.6151      2.00000
    272       5.6487      2.00000
    273       5.6887      2.00000
    274       5.7757      2.00000
    275       5.8142      2.00000
    276       5.8866      2.00000
    277       7.9927      0.00000
    278       8.1730      0.00000
    279       8.2588      0.00000
    280       8.5120      0.00000
    281       8.7005      0.00000
    282       9.0316      0.00000
```

Pattern 2, reversed: 12 cycles, energy −1521.7469 eV, root mean square force 0.752 eV/Å.

```
 k-point     2 :      -0.5000   -0.3333   -0.1667
  band No.  band energies     occupation
    271       5.6915      2.00000
    272       5.7178      2.00000
    273       5.8062      2.00000
    274       5.8767      2.00000
    275       5.9684      2.00000
    276       6.0078      2.00000
    277       8.0155      0.00000
    278       8.1712      0.00000
    279       8.2761      0.00000
    280       8.7390      0.00000
    281       8.8878      0.00000
    282       8.9648      0.00000
 k-point     3 :       0.0000   -0.5000   -0.5000
  band No.  band energies     occupation
    271       5.7027      2.00000
    272       5.7323      2.00000
    273       5.8310      2.00000
    274       5.8802      2.00000
    275       5.9529      2.00000
    276       6.0181      2.00000
    277       7.9417      0.00000
    278       8.1249      0.00000
    279       8.2332      0.00000
    280       8.7236      0.00000
    281       8.8318      0.00000
    282       9.0496      0.00000
```

| Pattern | Separation, forward (eV) | Reversed (eV) | Their mean (eV) | Less that at rest (meV) | Valence edge's shift (meV) | Conduction edge's shift (meV) |
| --- | --- | --- | --- | --- | --- | --- |
| 1 | 2.1481 | 2.3445 | 2.2463 | −123.2 | +39.5 | −83.7 |
| 2 | 2.1768 | 1.9907 | 2.0838 | −285.7 | +68.2 | −217.5 |

The mean shift of the gap is −204.4 meV, with a standard error of 81.3 meV over the 2 patterns.

### Wider groups of levels

Displacements also make the edge's levels repel those a little further out. That narrows the gap in the real crystal too, but a supercell holds only a few of those levels, and one that happens to lie close can push far too hard. In a flat band the outermost level is also just that of the site which the displacements favour most. The mean of a wider group, cut off at the widest spacing between 0.15 and 0.35 eV from the edge, has none of these effects among its own levels, real or not, though it keeps those with deeper ones, and may take in other bands that move differently. Its difference from the edge's own shift is counted as an error. In the main supercell the wide groups have 7 and 7 of the valence and conduction levels, whose means lie 2.5849 eV apart at rest. In the small supercell the wide groups have 3 and 1 of the valence and conduction levels, whose means lie 2.3695 eV apart at rest.

| Supercell | T (K) | Pattern | Separation, forward (eV) | Reversed (eV) | Their mean less that at rest (meV) |
| --- | --- | --- | --- | --- | --- |
| Main | 0 | 1 | 2.4233 | 2.5659 | −90.2 |
| Main | 0 | 2 | 2.4052 | 2.4156 | −174.5 |
| Main | 0 | 3 | 2.4901 | 2.4399 | −119.8 |
| Main | 300 | 1 | 2.3716 | 2.5320 | −133.1 |
| Main | 300 | 2 | 2.3637 | 2.3527 | −226.6 |
| Main | 300 | 3 | 2.4440 | 2.3664 | −179.7 |
| Main | 600 | 1 | 2.2488 | 2.4490 | −236.0 |
| Main | 600 | 2 | 2.2428 | 2.2191 | −353.9 |
| Main | 600 | 3 | 2.3381 | 2.2293 | −301.2 |
| Small | 300 | 1 | 2.1481 | 2.3445 | −123.2 |
| Small | 300 | 2 | 2.1768 | 1.9907 | −285.7 |

### The amplitudes against DFT's forces

The displaced supercells also test the amplitudes. DFT's forces F do the work W = −F·u against the displacements u, which for harmonic motion is twice the energy E above rest. So 2E − W/2 is the quadratic part of DFT's energy, which should equal the potential's harmonic energy, and W/2 − E is the quartic part.

| T (K) | Pattern | Potential's harmonic energy (eV) | E, mean of the pair (eV) | W, mean of the pair (eV) | Quadratic part (eV) | Quartic part (eV) |
| --- | --- | --- | --- | --- | --- | --- |
| 0 | 1 | 4.311 | 4.623 | 9.332 | 4.580 | 0.043 |
| 0 | 2 | 4.311 | 4.605 | 9.299 | 4.560 | 0.045 |
| 0 | 3 | 4.311 | 4.624 | 9.351 | 4.572 | 0.052 |
| 300 | 1 | 6.947 | 7.675 | 15.624 | 7.539 | 0.137 |
| 300 | 2 | 6.947 | 7.620 | 15.542 | 7.468 | 0.152 |
| 300 | 3 | 6.947 | 7.676 | 15.621 | 7.542 | 0.134 |
| 600 | 1 | 12.004 | 13.535 | 27.936 | 13.102 | 0.433 |
| 600 | 2 | 12.004 | 13.445 | 27.867 | 12.956 | 0.488 |
| 600 | 3 | 12.004 | 13.520 | 27.877 | 13.102 | 0.418 |

The mean work over twice the potential's mean harmonic energy is r = 1.082 at 0 K, r = 1.122 at 300 K and r = 1.162 at 600 K. A ratio above 1, from either part, means that DFT's own amplitudes would be smaller. Their squares, and with them the shift, go as 1/√r at 0 K and nearer to 1/r when warm.

### Polar waves longer than the supercell

A periodic supercell holds no wave longer than itself, and so misses the long-range field of those longitudinal optical phonons, which binds a free electron and a free hole. That part is added by Fröhlich's model, to lowest order, over a sphere of wave vectors with the volume of the supercell's zone. Its radius is q = (6π²/1959)^(1/3) = 0.3115 Å⁻¹. A phonon of energy ħω and strength s moves an edge of mass m into the gap by s (e²k/π) [(n + 1) arctan(q/k) + (n/2) ln|(q − k)/(q + k)|], where k = √(2mω/ħ), n is its Bose occupation and e² = 14.400 eV Å. The second term, for absorption, works against the first, so this part need not grow on warming. Its singularity at q = k is rounded off over a tenth of k.

The phonons and strengths are the poles of the inverse of the direction-averaged permittivity, from this structure's Born charges, modes at Γ and electronic permittivity, ε∞ = 5.292. Those three are taken from the calculation of the permittivity and Born charges, by perturbation theory and finite displacements. The strengths add up to 0.1346, which is 1/ε∞ less the inverse of the static permittivity. The bands' curvatures are second differences of VASP's r²SCAN levels in the relaxed structure, at each edge and 0.05 Å⁻¹ to either side of it:

| Inverse mass (1/mₑ) | Along x | Along y | Along z |
| --- | --- | --- | --- |
| Holes | 0.063 | 0.073 | 0.089 |
| Electrons | 0.971 | 0.399 | 0.052 |

The masses are the inverses of these, and are capped at 50 electron masses. An inverse mass under 0.1 means that the level moves by under 1 meV over that step, or the wrong way, so it shows little more than that the band is flat there. The formula is averaged over 400 directions d, along each of which the inverse mass is the sum of d²/m over x, y and z.

| Phonon (meV) | Strength s | Hole at 0 K (meV) | Electron at 0 K (meV) | Hole at 300 K (meV) | Electron at 300 K (meV) | Hole at 600 K (meV) | Electron at 600 K (meV) |
| --- | --- | --- | --- | --- | --- | --- | --- |
| 11.06 | 0.0001 | 0.1 | 0.1 | 0.2 | 0.2 | 0.2 | 0.3 |
| 13.22 | 0.0006 | 0.6 | 0.3 | 0.7 | 0.7 | 0.8 | 1.1 |
| 14.23 | 0.0003 | 0.3 | 0.2 | 0.3 | 0.3 | 0.3 | 0.5 |
| 14.57 | 0.0034 | 3.3 | 2.0 | 3.5 | 3.7 | 3.7 | 5.9 |
| 16.12 | 0.0003 | 0.3 | 0.2 | 0.3 | 0.3 | 0.2 | 0.5 |
| 19.61 | 0.0025 | 2.7 | 1.6 | 1.8 | 2.4 | 0.6 | 3.6 |
| 21.18 | 0.0022 | 2.3 | 1.4 | 1.4 | 2.0 | 0.1 | 3.0 |
| 21.66 | 0.0001 | 0.1 | 0.1 | 0.1 | 0.1 | 0.0 | 0.1 |
| 25.69 | 0.0013 | 1.4 | 0.9 | 0.8 | 1.2 | −0.3 | 1.6 |
| 33.13 | 0.0003 | 0.3 | 0.2 | 0.2 | 0.3 | 0.0 | 0.3 |
| 35.43 | 0.0005 | 0.6 | 0.4 | 0.4 | 0.4 | 0.1 | 0.5 |
| 35.90 | 0.0001 | 0.1 | 0.1 | 0.1 | 0.1 | 0.0 | 0.1 |
| 38.77 | 0.0006 | 0.7 | 0.5 | 0.6 | 0.5 | 0.3 | 0.6 |
| 39.19 | 0.0002 | 0.2 | 0.2 | 0.2 | 0.2 | 0.1 | 0.2 |
| 40.35 | 0.0013 | 1.5 | 1.0 | 1.3 | 1.1 | 0.7 | 1.3 |
| 42.79 | 0.0005 | 0.7 | 0.4 | 0.6 | 0.5 | 0.4 | 0.5 |
| 43.45 | 0.0005 | 0.6 | 0.4 | 0.5 | 0.5 | 0.4 | 0.5 |
| 45.30 | 0.0016 | 2.0 | 1.4 | 1.8 | 1.4 | 1.2 | 1.6 |
| 49.95 | 0.0004 | 0.6 | 0.4 | 0.5 | 0.4 | 0.4 | 0.4 |
| 50.46 | 0.0013 | 1.6 | 1.1 | 1.5 | 1.2 | 1.2 | 1.3 |
| 51.07 | 0.0020 | 2.5 | 1.8 | 2.3 | 1.8 | 1.9 | 2.0 |
| 52.18 | 0.0002 | 0.2 | 0.2 | 0.2 | 0.2 | 0.2 | 0.2 |
| 53.27 | 0.0024 | 2.9 | 2.1 | 2.7 | 2.1 | 2.3 | 2.3 |
| 55.23 | 0.0006 | 0.7 | 0.5 | 0.7 | 0.5 | 0.6 | 0.6 |
| 56.35 | 0.0040 | 5.0 | 3.5 | 4.7 | 3.6 | 4.0 | 3.8 |
| 57.82 | 0.0004 | 0.5 | 0.3 | 0.4 | 0.3 | 0.4 | 0.4 |
| 59.68 | 0.0010 | 1.3 | 0.9 | 1.3 | 1.0 | 1.1 | 1.0 |
| 60.11 | 0.0003 | 0.4 | 0.3 | 0.4 | 0.3 | 0.3 | 0.3 |
| 60.84 | 0.0005 | 0.6 | 0.5 | 0.6 | 0.5 | 0.5 | 0.5 |
| 60.90 | 0.0017 | 2.2 | 1.6 | 2.1 | 1.6 | 1.8 | 1.7 |
| 64.73 | 0.0174 | 22.0 | 16.1 | 21.4 | 16.2 | 19.2 | 16.6 |
| 66.58 | 0.0011 | 1.4 | 1.1 | 1.4 | 1.1 | 1.3 | 1.1 |
| 70.09 | 0.0123 | 15.6 | 11.5 | 15.3 | 11.6 | 14.1 | 11.7 |
| 71.73 | 0.0042 | 5.3 | 3.9 | 5.2 | 3.9 | 4.8 | 4.0 |
| 72.69 | 0.0044 | 5.6 | 4.1 | 5.5 | 4.1 | 5.1 | 4.2 |
| 73.04 | 0.0041 | 5.3 | 3.9 | 5.2 | 3.9 | 4.8 | 3.9 |
| 75.18 | 0.0095 | 12.2 | 9.1 | 12.0 | 9.1 | 11.2 | 9.1 |
| 77.19 | 0.0108 | 14.0 | 10.5 | 13.8 | 10.4 | 12.9 | 10.4 |
| 79.37 | 0.0055 | 7.1 | 5.4 | 7.1 | 5.4 | 6.7 | 5.3 |
| 81.78 | 0.0340 | 44.0 | 33.2 | 43.5 | 33.2 | 41.3 | 32.8 |
| Sum | 0.1346 | 168.8 | 123.3 | 162.4 | 128.1 | 145.0 | 135.6 |

Both edges move into the gap, so its shift is minus their sum. A band isn't parabolic over the whole sphere, so the sum is repeated with every mass halved and doubled, and the larger change is its error bar.

| T (K) | Shift of the gap (meV) | With the masses halved | Doubled | Error bar |
| --- | --- | --- | --- | --- |
| 0 | −292.1 | −255.0 | −322.8 | 37.1 |
| 300 | −290.6 | −257.9 | −311.4 | 32.7 |
| 600 | −280.6 | −250.7 | −283.4 | 29.9 |

Fröhlich's coupling constant, the sum of s e²k/2ħω averaged over directions, is 7.44 for holes and 3.39 for electrons with these masses. The carriers' calculation uses its own bands' thermally averaged masses and one effective phonon, so its constants differ.

### Thermal expansion

The supercells keep the static lattice. In the calculation of compression and biaxial strain, VASP's relaxations under pressure changed this polymorph's gap by dE/d ln V = −1.40 eV. The calculation of thermal expansion and heat capacity works to first order in the phonons' Grüneisen tensors, in PET-OMat. It gave the volume's expansion coefficient, in 10⁻⁶/K, as 13.1 at 100 K, 23.0 at 200 K, 27.2 at 300 K, 29.2 at 400 K and 30.9 at 600 K. That is joined by straight lines from zero at 0 K and integrated. This leaves out the expansion by zero-point motion, and takes the cell to swell in the shape in which it shrinks under pressure.

| T (K) | ΔV/V | Shift of the gap (meV) |
| --- | --- | --- |
| 300 | 0.00497 | −1.40 eV × 0.00497 = −7.0 |
| 600 | 0.01380 | −1.40 eV × 0.01380 = −19.3 |

### Error bars and the sum

The sampling error is the standard error over the patterns. The error from the choice of levels is the difference from the wide groups' mean shifts, of −128.2 meV at 0 K, −179.8 meV at 300 K and −297.0 meV at 600 K. The error from the size is the difference between the two supercells' wide groups at 300 K, |−179.8 − (−204.4)| = 24.6 meV, or that difference's standard error of 85.6 meV if it is more. It includes the smaller supercell's sampling noise and its coarser sum over the electrons' wave vectors, and tests no direction in which the two are equally long. At another temperature it is multiplied by the ratio of the wide groups' shifts, capped at 2. The error from the amplitudes is the shift times |1/√r − 1| at 0 K, and times |1/r − 1| above.

| T (K) | Sampling (meV) | Choice of levels (meV) | Supercell's size, by the wider groups (meV) | Amplitudes (meV) | In quadrature (meV) | DFT's restoring work over the harmonic one |
| --- | --- | --- | --- | --- | --- | --- |
| 0 | 43.9 | 54.8 | 61.0 | 7.1 | 93.3 | 1.08 |
| 300 | 46.5 | 74.6 | 85.6 | 27.8 | 125.8 | 1.12 |
| 600 | 60.4 | 106.3 | 141.5 | 56.2 | 195.3 | 1.16 |

The parts add up as follows, and their bars in quadrature.

| T (K) | In the supercell (meV) | By longer polar waves (meV) | By expansion (meV) | In all (meV) |
| --- | --- | --- | --- | --- |
| 0 | −183 ± 93 | −292 ± 37 | 0 | −475 ± 100 |
| 300 | −254 ± 126 | −291 ± 33 | −7 | −552 ± 130 |
| 600 | −403 ± 195 | −281 ± 30 | −19 | −703 ± 198 |

Between 300 and 600 K the slope is (−703 − (−552))/300 = −0.503 meV/K. The patterns' own slopes in the supercell are −0.417, −0.580 and −0.493 meV/K, with a standard error of 0.047. The errors from the levels, the size and the amplitudes change between those temperatures by 0.106, 0.186 and 0.095 meV/K, and all four in quadrature give ±0.239 meV/K.

If one phonon of energy E did it all, the supercell's shift would be A coth(E/2kT). A least-squares fit to the three temperatures gives A = −186.8 meV and E = 51.3 meV, and misses by at most 8.2 meV. Fitted one at a time, the patterns give 45.2, 60.7 and 44.5 meV, a standard error of 5.3. Fitted in the same way, the wider groups of levels give 48.0. The supercell's mean phonon has 39.4 meV.

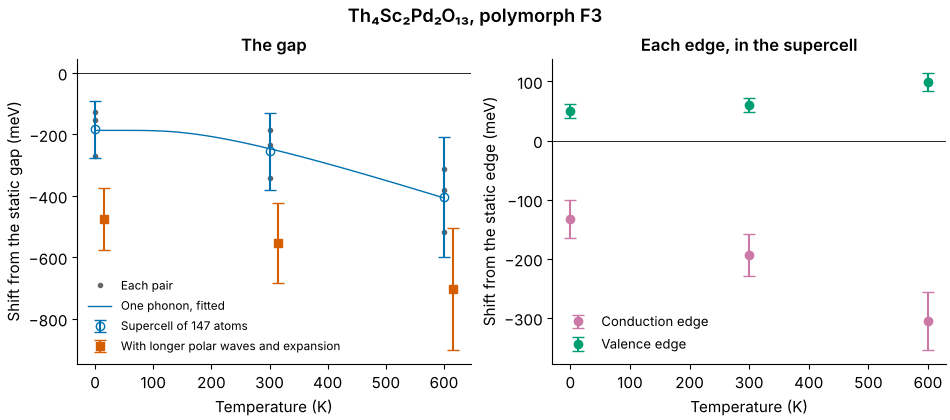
The gap's shift from its value with the atoms at rest, with its error bars (left), and each edge's shift in the main supercell, with its standard error (right). Points of one temperature are set a little apart.

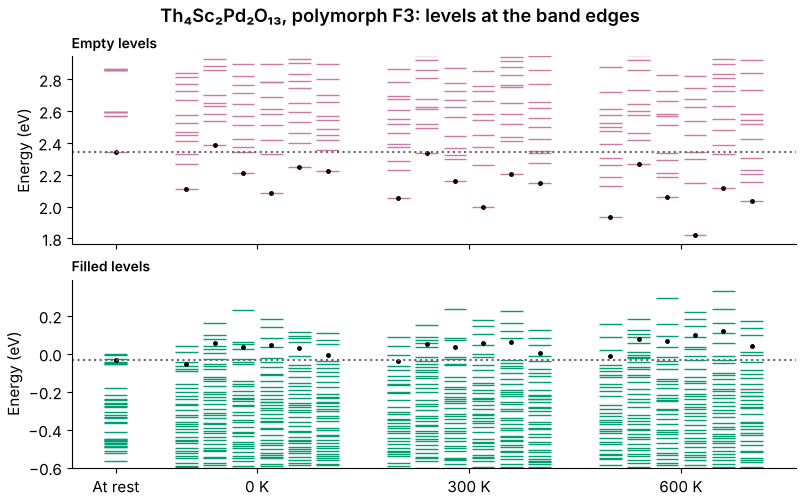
The levels at each band edge's wave vector in the main supercell, at rest and in each displaced arrangement that is used, measured from the highest filled level at rest. Black dots are the means that stand for the edges, and the dotted lines are those at rest.

### Limits

No bar covers the functional's error in the coupling, or the error of the expansion's part. Self-trapping and spin–orbit coupling are left out. Each edge is followed at one wave vector, and another may pass it.

Fröhlich's coupling constant is 7.4 for holes and 3.4 for electrons, from the masses at the very edges and summed over all polar phonons (thermally averaged masses and one effective phonon, as used for mobility, give other values). The longer polar waves are taken only to lowest order, which no bar covers.

The longer polar waves' part is for a free electron and a free hole, and would be smaller for a bound pair. Its bar is from halving and doubling the masses.

The expansion by zero-point motion is left out.

### Wall time and hardware

Phonons by finite displacements in PET-MAD, supercells of 147 and 63 atoms: 144 s of wall time on 16 virtual x86-64 CPUs (AMD EPYC), loading included

## Molecular dynamics of Th4Sc2Pd2O13, polymorph F3

Classical molecular dynamics in the open learned potential PET-MAD (pet-mad-s v1.6.0), which learned r²SCAN, by velocity Verlet with stochastic rescaling of the velocities and of the cell, which sample the constant-temperature, constant-pressure ensemble. It asks whether the structure survives heat, where it melts, and how its atoms move. The nuclei are classical, which overstates the heat capacity and the expansion of light or stiffly bound atoms near room temperature, and understates their motion. The potential has no explicit electrons. The runs last tens of picoseconds in small boxes, so surviving them shows that nothing happens quickly, and says nothing of slow decomposition. PET-MAD has no spin–orbit coupling, and no bar covers that. The atomic mass is taken as 232 for Th, and the heat and damage of radioactive decay are left out.

Polymorph F3 has several orderings. Only F3-1 was run, and it stands for orderings that have 100% of the weight at 300 K. No run is long enough for the orderings to come to equilibrium, so each keeps the one that it began with unless atoms are seen to move.

### The box

Relaxed again in the learned potential PET-MAD, the cell has 21 atoms, with a = 3.907, b = 8.573 and c = 8.759 Å, α = 98.8°, β = 90.1° and γ = 103.1°. Its volume is 13.436 Å³ per atom, 0.8% more than in r²SCAN+rVV10. This is the smallest cell with its shortest edges, and all directions below refer to it.

| Atom | Element | x | y | z |
| --- | --- | --- | --- | --- |
| 1 | O | 0.2763 | 0.6577 | 0.5511 |
| 2 | O | 0.6187 | 0.3419 | 0.4489 |
| 3 | O | 0.4809 | 0.9996 | 0.5000 |
| 4 | O | 0.5929 | 0.1497 | 0.9770 |
| 5 | O | 0.4428 | 0.8507 | 0.0233 |
| 6 | O | 0.2303 | 0.4099 | 0.6893 |
| 7 | O | 0.8811 | 0.7452 | 0.7927 |
| 8 | O | 0.0467 | 0.0655 | 0.7412 |
| 9 | O | 0.8198 | 0.5898 | 0.3103 |
| 10 | O | 0.3009 | 0.5466 | 0.1109 |
| 11 | O | 0.9806 | 0.9345 | 0.2590 |
| 12 | O | 0.7547 | 0.4536 | 0.8889 |
| 13 | O | 0.1358 | 0.2549 | 0.2074 |
| 14 | Sc | 0.2965 | 0.4888 | 0.3377 |
| 15 | Sc | 0.8080 | 0.5111 | 0.6620 |
| 16 | Pd | 0.1154 | 0.8012 | 0.4156 |
| 17 | Pd | 0.3145 | 0.1983 | 0.5843 |
| 18 | Th | 0.5673 | 0.0953 | 0.2395 |
| 19 | Th | 0.1733 | 0.3044 | 0.9372 |
| 20 | Th | 0.8685 | 0.6960 | 0.0627 |
| 21 | Th | 0.4728 | 0.9051 | 0.7610 |

It was repeated 3×2×1 times, which gives 126 atoms and a box 8.7 Å wide at its narrowest. The time step was 2 fs, set by the lightest atom.

### Heating until it flows

Three independent runs began at 100 K and were heated at 20 K/ps at zero pressure, with the cell free to change size and shape. The first run's table has every element. Each row is a mean over 2 ps. An element's order is the projection of its 20 strongest Bragg amplitudes on those of the crystal at rest, Re Σ F(hkl) F₀(hkl)* / Σ |F₀(hkl)|². Vibration lowers it gently, and melting takes it to 0. Its move is the mean squared shift, in Å², of its atoms' mean positions since two rows before. The order counts as lost from where its mean over the atoms stays under 0.25, which sliding layers or turning groups can bring about too. The box flows from where every element's move stays over 1.5 Å².

| T (K) | Enthalpy (meV/atom) | V (Å³/atom) | O order | Sc order | Pd order | Th order | Mean order | O move | Sc move | Pd move | Th move |
| --- | --- | --- | --- | --- | --- | --- | --- | --- | --- | --- | --- |
| 120 | 0.0 | 13.458 | 0.99 | 1.00 | 1.00 | 1.00 | 0.99 | 0.00 | 0.00 | 0.00 | 0.00 |
| 160 | 8.7 | 13.507 | 0.98 | 1.00 | 1.00 | 0.99 | 0.98 | 0.00 | 0.00 | 0.00 | 0.00 |
| 200 | 19.1 | 13.514 | 0.98 | 1.00 | 0.99 | 0.99 | 0.99 | 0.00 | 0.00 | 0.00 | 0.00 |
| 240 | 30.2 | 13.557 | 0.97 | 0.99 | 0.99 | 0.99 | 0.98 | 0.00 | 0.00 | 0.00 | 0.00 |
| 280 | 38.3 | 13.570 | 0.97 | 0.99 | 0.99 | 0.98 | 0.98 | 0.00 | 0.00 | 0.00 | 0.00 |
| 320 | 55.7 | 13.587 | 0.96 | 0.99 | 0.99 | 0.98 | 0.97 | 0.00 | 0.00 | 0.00 | 0.00 |
| 360 | 62.0 | 13.539 | 0.96 | 0.99 | 0.99 | 0.98 | 0.97 | 0.00 | 0.00 | 0.00 | 0.00 |
| 400 | 71.1 | 13.631 | 0.95 | 0.99 | 0.99 | 0.98 | 0.96 | 0.00 | 0.00 | 0.00 | 0.00 |
| 440 | 83.1 | 13.619 | 0.94 | 0.98 | 0.99 | 0.98 | 0.96 | 0.00 | 0.00 | 0.00 | 0.00 |
| 480 | 92.3 | 13.644 | 0.94 | 0.98 | 0.99 | 0.98 | 0.96 | 0.00 | 0.00 | 0.00 | 0.00 |
| 520 | 104.5 | 13.650 | 0.93 | 0.98 | 0.98 | 0.96 | 0.94 | 0.00 | 0.00 | 0.00 | 0.00 |
| 560 | 107.8 | 13.638 | 0.93 | 0.98 | 0.98 | 0.97 | 0.95 | 0.00 | 0.00 | 0.00 | 0.00 |
| 600 | 133.6 | 13.715 | 0.92 | 0.98 | 0.98 | 0.96 | 0.94 | 0.00 | 0.00 | 0.00 | 0.00 |
| 640 | 137.4 | 13.678 | 0.93 | 0.98 | 0.98 | 0.97 | 0.95 | 0.00 | 0.00 | 0.00 | 0.00 |
| 680 | 140.2 | 13.748 | 0.91 | 0.98 | 0.98 | 0.96 | 0.93 | 0.00 | 0.00 | 0.00 | 0.00 |
| 720 | 152.2 | 13.797 | 0.91 | 0.98 | 0.98 | 0.97 | 0.94 | 0.00 | 0.00 | 0.00 | 0.00 |
| 760 | 178.2 | 13.807 | 0.89 | 0.97 | 0.97 | 0.95 | 0.92 | 0.00 | 0.00 | 0.00 | 0.00 |
| 800 | 180.6 | 13.806 | 0.90 | 0.97 | 0.98 | 0.96 | 0.93 | 0.00 | 0.00 | 0.00 | 0.00 |
| 840 | 199.3 | 13.771 | 0.90 | 0.97 | 0.97 | 0.96 | 0.93 | 0.00 | 0.00 | 0.00 | 0.00 |
| 880 | 204.9 | 13.888 | 0.87 | 0.96 | 0.97 | 0.94 | 0.90 | 0.00 | 0.00 | 0.00 | 0.00 |
| 920 | 223.9 | 13.876 | 0.88 | 0.95 | 0.97 | 0.94 | 0.91 | 0.00 | 0.00 | 0.00 | 0.00 |
| 960 | 215.9 | 13.847 | 0.88 | 0.97 | 0.97 | 0.95 | 0.91 | 0.00 | 0.00 | 0.00 | 0.00 |
| 1000 | 228.7 | 13.831 | 0.89 | 0.95 | 0.97 | 0.95 | 0.91 | 0.00 | 0.00 | 0.00 | 0.00 |
| 1040 | 241.5 | 13.913 | 0.86 | 0.95 | 0.97 | 0.94 | 0.90 | 0.00 | 0.00 | 0.00 | 0.00 |
| 1080 | 262.9 | 13.913 | 0.86 | 0.96 | 0.96 | 0.94 | 0.89 | 0.00 | 0.00 | 0.00 | 0.00 |
| 1120 | 273.6 | 13.944 | 0.87 | 0.94 | 0.96 | 0.95 | 0.90 | 0.01 | 0.01 | 0.00 | 0.00 |
| 1160 | 291.3 | 13.964 | 0.85 | 0.94 | 0.96 | 0.95 | 0.89 | 0.01 | 0.00 | 0.00 | 0.00 |
| 1200 | 294.5 | 13.938 | 0.84 | 0.94 | 0.95 | 0.95 | 0.88 | 0.01 | 0.01 | 0.00 | 0.00 |
| 1240 | 292.7 | 13.939 | 0.85 | 0.95 | 0.96 | 0.95 | 0.89 | 0.00 | 0.00 | 0.00 | 0.00 |
| 1280 | 316.1 | 13.946 | 0.85 | 0.95 | 0.96 | 0.94 | 0.89 | 0.01 | 0.01 | 0.00 | 0.00 |
| 1320 | 343.6 | 14.223 | 0.76 | 0.92 | 0.94 | 0.89 | 0.82 | 0.02 | 0.01 | 0.01 | 0.01 |
| 1360 | 345.2 | 14.095 | 0.82 | 0.94 | 0.95 | 0.92 | 0.86 | 0.01 | 0.00 | 0.00 | 0.01 |
| 1400 | 372.9 | 14.218 | 0.80 | 0.93 | 0.94 | 0.92 | 0.85 | 0.01 | 0.01 | 0.01 | 0.01 |
| 1440 | 372.4 | 14.134 | 0.78 | 0.92 | 0.93 | 0.93 | 0.83 | 0.02 | 0.01 | 0.01 | 0.01 |
| 1480 | 385.6 | 14.156 | 0.79 | 0.92 | 0.94 | 0.94 | 0.84 | 0.02 | 0.01 | 0.01 | 0.01 |
| 1520 | 387.0 | 14.178 | 0.78 | 0.93 | 0.92 | 0.92 | 0.83 | 0.02 | 0.01 | 0.02 | 0.01 |
| 1560 | 428.4 | 14.282 | 0.72 | 0.91 | 0.91 | 0.90 | 0.79 | 0.02 | 0.01 | 0.01 | 0.01 |
| 1600 | 407.7 | 14.198 | 0.78 | 0.92 | 0.94 | 0.91 | 0.84 | 0.01 | 0.01 | 0.02 | 0.00 |
| 1640 | 414.7 | 14.297 | 0.76 | 0.92 | 0.94 | 0.93 | 0.82 | 0.01 | 0.01 | 0.01 | 0.01 |
| 1680 | 440.6 | 14.335 | 0.73 | 0.91 | 0.91 | 0.90 | 0.80 | 0.02 | 0.01 | 0.01 | 0.00 |
| 1720 | 447.6 | 14.208 | 0.72 | 0.93 | 0.81 | 0.88 | 0.78 | 0.02 | 0.01 | 0.33 | 0.01 |
| 1760 | 437.3 | 14.269 | 0.74 | 0.90 | 0.88 | 0.91 | 0.80 | 0.03 | 0.01 | 0.04 | 0.01 |
| 1800 | 471.1 | 14.332 | 0.70 | 0.85 | 0.92 | 0.90 | 0.77 | 0.42 | 0.08 | 0.36 | 0.03 |
| 1840 | 493.6 | 14.437 | 0.67 | 0.79 | 0.87 | 0.87 | 0.74 | 0.60 | 0.09 | 0.15 | 0.03 |
| 1880 | 523.9 | 14.426 | 0.67 | 0.78 | 0.89 | 0.86 | 0.74 | 0.09 | 0.05 | 0.03 | 0.03 |
| 1920 | 544.8 | 14.473 | 0.63 | 0.73 | 0.87 | 0.85 | 0.71 | 0.03 | 0.04 | 0.02 | 0.01 |
| 1960 | 547.8 | 14.563 | 0.64 | 0.70 | 0.84 | 0.86 | 0.71 | 0.06 | 0.07 | 0.10 | 0.03 |
| 2000 | 555.5 | 14.730 | 0.60 | 0.67 | 0.77 | 0.85 | 0.67 | 0.05 | 0.06 | 0.22 | 0.02 |
| 2040 | 569.4 | 14.682 | 0.62 | 0.66 | 0.78 | 0.86 | 0.69 | 0.03 | 0.03 | 0.34 | 0.01 |
| 2080 | 594.2 | 14.629 | 0.60 | 0.73 | 0.65 | 0.85 | 0.66 | 0.07 | 0.08 | 1.63 | 0.03 |
| 2120 | 634.2 | 14.906 | 0.54 | 0.71 | 0.53 | 0.85 | 0.61 | 0.12 | 0.08 | 0.79 | 0.04 |
| 2160 | 629.1 | 14.916 | 0.51 | 0.69 | 0.64 | 0.84 | 0.60 | 0.55 | 0.06 | 0.34 | 0.03 |
| 2200 | 647.2 | 14.731 | 0.45 | 0.76 | 0.73 | 0.80 | 0.57 | 1.17 | 0.17 | 1.02 | 0.10 |
| 2240 | 659.8 | 14.916 | 0.37 | 0.73 | 0.65 | 0.80 | 0.52 | 1.66 | 0.21 | 0.48 | 0.06 |
| 2280 | 692.1 | 14.990 | 0.37 | 0.78 | 0.41 | 0.80 | 0.49 | 3.04 | 0.13 | 0.67 | 0.10 |
| 2320 | 697.3 | 14.999 | 0.37 | 0.78 | 0.45 | 0.76 | 0.49 | 3.96 | 0.39 | 0.72 | 0.20 |
| 2360 | 728.3 | 15.108 | 0.38 | 0.78 | 0.38 | 0.78 | 0.50 | 2.89 | 0.17 | 0.53 | 0.08 |
| 2400 | 722.8 | 15.040 | 0.34 | 0.72 | 0.37 | 0.77 | 0.46 | 2.45 | 0.49 | 0.96 | 0.15 |
| 2440 | 803.3 | 15.376 | 0.17 | 0.51 | 0.31 | 0.58 | 0.30 | 4.78 | 1.93 | 3.97 | 0.29 |
| 2480 | 864.4 | 15.711 | 0.13 | 0.42 | 0.30 | 0.55 | 0.25 | 5.81 | 1.25 | 4.50 | 0.51 |
| 2520 | 856.2 | 15.945 | 0.09 | 0.20 | 0.28 | 0.43 | 0.18 | 7.46 | 2.79 | 5.76 | 0.81 |
| 2560 | 866.3 | 15.757 | 0.04 | 0.16 | 0.15 | 0.17 | 0.09 | 8.90 | 3.99 | 3.79 | 1.91 |
| 2600 | 904.9 | 16.098 | 0.04 | 0.11 | 0.13 | 0.16 | 0.08 | 8.43 | 5.55 | 6.65 | 2.47 |
| 2640 | 915.5 | 16.266 | 0.03 | 0.14 | 0.09 | 0.12 | 0.06 | 9.19 | 4.19 | 8.73 | 3.72 |
| 2680 | 980.4 | 16.301 | 0.02 | 0.07 | 0.10 | 0.08 | 0.04 | 13.22 | 3.35 | 6.65 | 3.76 |
| 2720 | 1020.6 | 16.879 | -0.01 | 0.01 | 0.03 | 0.05 | 0.01 | 14.75 | 2.87 | 8.95 | 4.20 |

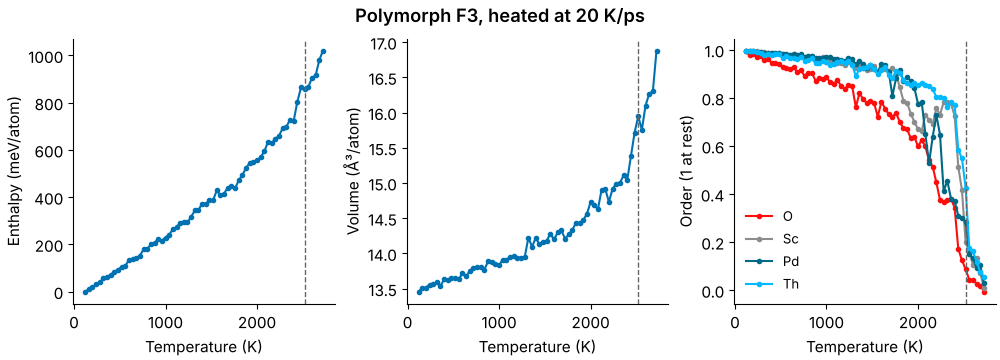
The enthalpy (from the first point), volume and each element's order as polymorph F3 is heated at 20 K/ps in the learned potential PET-MAD. The dashed line, at 2520 K, is where the order's mean over the atoms falls under 0.25 for good.

Heated at 20 K/ps, the crystal lost its order at about 2520 K, and all its atoms flowed from about 2560 K. A perfect crystal with no surface superheats at this rate, so it would melt below where it flowed.

Another run, with the order's mean over the atoms, and the least move among the elements:

| T (K) | Enthalpy (meV/atom) | V (Å³/atom) | Mean order | Move |
| --- | --- | --- | --- | --- |
| 120 | 0.0 | 13.491 | 0.99 | 0.00 |
| 160 | 10.3 | 13.489 | 0.99 | 0.00 |
| 200 | 22.5 | 13.526 | 0.98 | 0.00 |
| 240 | 32.9 | 13.539 | 0.98 | 0.00 |
| 280 | 41.5 | 13.585 | 0.98 | 0.00 |
| 320 | 51.8 | 13.540 | 0.98 | 0.00 |
| 360 | 64.2 | 13.587 | 0.97 | 0.00 |
| 400 | 69.4 | 13.596 | 0.97 | 0.00 |
| 440 | 79.6 | 13.593 | 0.97 | 0.00 |
| 480 | 96.3 | 13.634 | 0.96 | 0.00 |
| 520 | 99.6 | 13.654 | 0.96 | 0.00 |
| 560 | 117.4 | 13.659 | 0.95 | 0.00 |
| 600 | 128.4 | 13.720 | 0.95 | 0.00 |
| 640 | 138.7 | 13.713 | 0.94 | 0.00 |
| 680 | 151.6 | 13.689 | 0.94 | 0.00 |
| 720 | 164.4 | 13.759 | 0.92 | 0.00 |
| 760 | 163.9 | 13.796 | 0.92 | 0.00 |
| 800 | 192.4 | 13.867 | 0.92 | 0.00 |
| 840 | 189.0 | 13.801 | 0.93 | 0.00 |
| 880 | 197.7 | 13.766 | 0.93 | 0.00 |
| 920 | 215.0 | 13.863 | 0.91 | 0.00 |
| 960 | 221.0 | 13.877 | 0.90 | 0.00 |
| 1000 | 250.1 | 13.906 | 0.90 | 0.00 |
| 1040 | 254.2 | 13.904 | 0.90 | 0.00 |
| 1080 | 272.2 | 13.904 | 0.89 | 0.00 |
| 1120 | 253.8 | 13.884 | 0.89 | 0.00 |
| 1160 | 283.7 | 13.975 | 0.88 | 0.00 |
| 1200 | 300.7 | 14.067 | 0.86 | 0.00 |
| 1240 | 325.2 | 14.073 | 0.84 | 0.00 |
| 1280 | 319.1 | 14.007 | 0.86 | 0.00 |
| 1320 | 315.6 | 13.938 | 0.88 | 0.00 |
| 1360 | 331.1 | 14.019 | 0.85 | 0.00 |
| 1400 | 336.2 | 14.000 | 0.87 | 0.00 |
| 1440 | 371.7 | 14.137 | 0.84 | 0.00 |
| 1480 | 371.0 | 14.146 | 0.85 | 0.00 |
| 1520 | 394.6 | 14.136 | 0.82 | 0.00 |
| 1560 | 407.2 | 14.220 | 0.82 | 0.00 |
| 1600 | 420.3 | 14.327 | 0.80 | 0.01 |
| 1640 | 425.6 | 14.252 | 0.82 | 0.01 |
| 1680 | 450.2 | 14.377 | 0.79 | 0.01 |
| 1720 | 445.7 | 14.420 | 0.80 | 0.01 |
| 1760 | 477.4 | 14.314 | 0.79 | 0.01 |
| 1800 | 482.9 | 14.560 | 0.75 | 0.01 |
| 1840 | 492.3 | 14.342 | 0.78 | 0.01 |
| 1880 | 523.0 | 14.469 | 0.74 | 0.02 |
| 1920 | 511.5 | 14.349 | 0.77 | 0.01 |
| 1960 | 546.3 | 14.400 | 0.76 | 0.02 |
| 2000 | 522.7 | 14.418 | 0.76 | 0.01 |
| 2040 | 557.3 | 14.523 | 0.75 | 0.02 |
| 2080 | 579.2 | 14.557 | 0.69 | 0.03 |
| 2120 | 581.3 | 14.442 | 0.73 | 0.02 |
| 2160 | 600.6 | 14.773 | 0.69 | 0.02 |
| 2200 | 629.6 | 14.907 | 0.68 | 0.05 |
| 2240 | 665.1 | 14.910 | 0.60 | 0.06 |
| 2280 | 722.5 | 14.931 | 0.51 | 0.04 |
| 2320 | 791.9 | 15.702 | 0.35 | 0.14 |
| 2360 | 826.1 | 15.617 | 0.12 | 1.39 |
| 2400 | 841.5 | 15.924 | 0.04 | 3.78 |
| 2440 | 924.0 | 16.211 | 0.02 | 4.34 |
| 2480 | 834.3 | 15.895 | 0.03 | 4.01 |
| 2520 | 934.1 | 15.785 | 0.03 | 2.47 |
| 2560 | 899.4 | 15.838 | 0.00 | 4.31 |

Another run, with the order's mean over the atoms, and the least move among the elements:

| T (K) | Enthalpy (meV/atom) | V (Å³/atom) | Mean order | Move |
| --- | --- | --- | --- | --- |
| 120 | 0.0 | 13.471 | 0.99 | 0.00 |
| 160 | 10.6 | 13.492 | 0.99 | 0.00 |
| 200 | 20.9 | 13.515 | 0.98 | 0.00 |
| 240 | 33.6 | 13.518 | 0.98 | 0.00 |
| 280 | 44.4 | 13.546 | 0.98 | 0.00 |
| 320 | 50.2 | 13.555 | 0.98 | 0.00 |
| 360 | 61.1 | 13.595 | 0.97 | 0.00 |
| 400 | 70.8 | 13.603 | 0.97 | 0.00 |
| 440 | 90.2 | 13.627 | 0.96 | 0.00 |
| 480 | 99.1 | 13.610 | 0.96 | 0.00 |
| 520 | 105.4 | 13.679 | 0.96 | 0.00 |
| 560 | 117.3 | 13.679 | 0.95 | 0.00 |
| 600 | 131.3 | 13.664 | 0.94 | 0.00 |
| 640 | 133.1 | 13.717 | 0.94 | 0.00 |
| 680 | 142.7 | 13.732 | 0.94 | 0.00 |
| 720 | 167.3 | 13.766 | 0.94 | 0.00 |
| 760 | 174.1 | 13.772 | 0.92 | 0.00 |
| 800 | 178.6 | 13.746 | 0.93 | 0.00 |
| 840 | 184.6 | 13.780 | 0.93 | 0.00 |
| 880 | 198.4 | 13.869 | 0.91 | 0.00 |
| 920 | 213.6 | 13.909 | 0.91 | 0.00 |
| 960 | 238.3 | 13.900 | 0.91 | 0.00 |
| 1000 | 233.0 | 13.921 | 0.90 | 0.00 |
| 1040 | 241.7 | 13.857 | 0.90 | 0.00 |
| 1080 | 264.0 | 13.870 | 0.90 | 0.00 |
| 1120 | 269.4 | 13.928 | 0.88 | 0.00 |
| 1160 | 289.2 | 13.949 | 0.89 | 0.00 |
| 1200 | 301.2 | 14.017 | 0.87 | 0.00 |
| 1240 | 308.7 | 13.971 | 0.88 | 0.00 |
| 1280 | 316.2 | 13.996 | 0.87 | 0.00 |
| 1320 | 329.6 | 14.018 | 0.86 | 0.00 |
| 1360 | 320.6 | 14.074 | 0.86 | 0.00 |
| 1400 | 362.7 | 14.186 | 0.85 | 0.00 |
| 1440 | 371.4 | 14.084 | 0.85 | 0.00 |
| 1480 | 376.3 | 14.137 | 0.83 | 0.00 |
| 1520 | 391.6 | 14.158 | 0.82 | 0.00 |
| 1560 | 428.8 | 14.326 | 0.79 | 0.01 |
| 1600 | 440.8 | 14.351 | 0.77 | 0.01 |
| 1640 | 414.0 | 14.210 | 0.82 | 0.01 |
| 1680 | 416.5 | 14.222 | 0.82 | 0.01 |
| 1720 | 460.5 | 14.428 | 0.78 | 0.02 |
| 1760 | 478.7 | 14.324 | 0.78 | 0.03 |
| 1800 | 479.6 | 14.449 | 0.73 | 0.03 |
| 1840 | 486.1 | 14.507 | 0.74 | 0.01 |
| 1880 | 472.9 | 14.422 | 0.77 | 0.01 |
| 1920 | 505.7 | 14.372 | 0.78 | 0.03 |
| 1960 | 524.1 | 14.446 | 0.77 | 0.04 |
| 2000 | 523.1 | 14.509 | 0.76 | 0.02 |
| 2040 | 546.6 | 14.514 | 0.74 | 0.02 |
| 2080 | 576.1 | 14.530 | 0.75 | 0.01 |
| 2120 | 590.8 | 14.699 | 0.72 | 0.01 |
| 2160 | 646.1 | 14.952 | 0.63 | 0.02 |
| 2200 | 622.7 | 14.853 | 0.61 | 0.06 |
| 2240 | 681.9 | 14.899 | 0.58 | 0.06 |
| 2280 | 688.4 | 14.974 | 0.53 | 0.06 |
| 2320 | 771.7 | 15.320 | 0.36 | 0.19 |
| 2360 | 784.9 | 15.487 | 0.28 | 0.47 |
| 2400 | 839.5 | 15.789 | 0.26 | 0.33 |
| 2440 | 823.0 | 15.763 | 0.28 | 0.56 |
| 2480 | 828.4 | 15.346 | 0.27 | 0.97 |
| 2520 | 901.5 | 16.062 | 0.15 | 1.02 |
| 2560 | 920.3 | 16.174 | 0.09 | 1.79 |
| 2600 | 977.0 | 16.605 | 0.08 | 3.02 |
| 2640 | 897.4 | 15.907 | 0.03 | 1.80 |
| 2680 | 918.1 | 16.146 | 0.01 | 2.67 |
| 2720 | 976.7 | 16.529 | -0.01 | 3.93 |
| 2760 | 1028.5 | 16.681 | -0.01 | 7.55 |

Read in the same way, the runs give:

| Run | Order lost (K) | Flows (K) |
| --- | --- | --- |
| 1 | 2520 | 2560 |
| 2 | 2360 | 2400 |
| 3 | 2520 | 2560 |

Over 3 independent heating runs the order was lost at 2467 ± 53 K. That error is the runs' scatter, and leaves out the potential's own. It is the standard error of the mean, or half the step between rows if that is larger.

### The crystal beside its own melt

A second copy of the box was melted, and cooled to 1800 K. That melt and the crystal were each followed there for 4 ps at zero pressure. The enthalpy is from the crystal at rest. Errors are from five blocks, and are doubled, since blocks so short are correlated.

|  | Enthalpy (meV/atom) | V (Å³/atom) |
| --- | --- | --- |
| Crystal | 507.8 ± 15.3 | 14.244 ± 0.088 |
| Melt | 654.1 ± 7.3 | 15.504 ± 0.056 |

So the heat of melting at that temperature is 654.1 − 507.8 = 146 ± 17 meV per atom, and the volume changes by 15.504/14.244 − 1 = 9%. A melt that is thick at that temperature may not have had time to settle, which those errors leave out.

A surface takes away the barrier to melting, so such a melt was stacked on a slab of the crystal 17.8 Å thick, cut across the c axis where that leaves the least dipole. That gave 378 atoms, 28.5 Å long, with two interfaces of 203 Å². Copies settled for 2 ps at each temperature and then ran for 20 ps at zero pressure. Melting takes up heat and freezing gives it out, so the enthalpy shows which side grows. The table has it in meV per atom, from the mean of each run's first three values.

| Time (ps) | 1430 K | 1610 K | 1790 K | 1970 K | 2150 K | 2330 K |
| --- | --- | --- | --- | --- | --- | --- |
| 0.5 | 8.1 | 7.0 | 17.3 | 21.2 | 1.0 | -7.6 |
| 1.5 | 1.0 | -2.5 | -19.9 | -8.1 | 4.7 | 0.7 |
| 2.5 | -9.1 | -4.5 | 2.6 | -13.1 | -5.7 | 6.9 |
| 3.5 | -32.3 | -18.7 | 6.6 | -29.4 | -7.3 | 3.3 |
| 4.5 | -21.2 | -18.0 | 3.1 | -22.8 | -23.5 | -36.3 |
| 5.5 | -20.6 | -24.4 | -5.8 | -7.8 | -9.6 | -39.8 |
| 6.5 | -15.6 | -39.1 | 4.4 | -6.0 | 10.4 | -1.3 |
| 7.5 | -4.9 | -31.9 | -1.0 | -6.7 | -19.4 | 3.6 |
| 8.5 | -12.1 | -38.5 | -0.9 | -9.8 | -25.2 | -27.5 |
| 9.5 | -0.2 | -31.6 | 19.1 | -15.9 | -15.6 | -15.0 |
| 10.5 | -18.1 | -36.5 | 5.2 | -31.2 | 5.1 | 7.4 |
| 11.5 | -38.4 | -41.4 | -20.0 | 0.4 | -2.4 | 9.6 |
| 12.5 | -30.5 | -21.2 | 2.6 | 6.2 | -24.1 | 19.7 |
| 13.5 | -29.6 | -21.5 | 26.2 | 12.4 | 2.0 | -10.1 |
| 14.5 | -26.4 | -50.7 | 19.3 | 5.3 | 10.9 | -2.6 |
| 15.5 | -16.7 | -61.1 | -15.1 | -0.6 | 10.4 | 11.6 |
| 16.5 | -33.6 | -55.7 | -17.1 | 2.1 | 7.4 | 7.7 |
| 17.5 | -37.0 | -61.0 | -14.6 | -7.3 | 7.4 | 13.9 |
| 18.5 | -35.7 | -61.3 | -10.7 | -14.2 | 4.8 | 35.6 |
| 19.5 | -27.2 | -67.6 | -1.0 | -22.2 | 13.9 | 31.5 |

The mean of the last three values, over the heat of melting of 146 meV per atom, is the run's rise, which is about the share of the box that melted between those times. It misses what melted sooner, so it can be small in a hot run whose slab has gone. Its error is from the scatter between successive values, taken 1.6 times since they are correlated. The table also gives the share of each element's atoms in the slab that ended within 1.5 Å of where they began, and the share of the melt's atoms within 0.7 Å of the crystal's lattice, carried on beyond its faces, at the start and at the end. A run melts if its rise is over 6% and over twice its error. If instead no element kept 30% of its places, its slab counts as gone, by melting while it settled, provided that a colder run melted. Otherwise it has only left its places, as sliding would do too. It grows if half the melt ends on the lattice, or if the enthalpy fell by 6% and the share on the lattice rose by 10 points, since a cold melt also gives out heat by relaxing.

| T (K) | Rise (%) | O kept (%) | Sc kept (%) | Pd kept (%) | Th kept (%) | Melt on the lattice (%) | Verdict |
| --- | --- | --- | --- | --- | --- | --- | --- |
| 1430 | -23 ± 7 | 93 | 100 | 96 | 100 | 8 to 13 | steady |
| 1610 | -43 ± 6 | 84 | 92 | 100 | 100 | 11 to 31 | grows |
| 1790 | -6 ± 11 | 45 | 83 | 58 | 96 | 12 to 19 | steady |
| 1970 | -10 ± 8 | 24 | 62 | 12 | 62 | 6 to 6 | steady |
| 2150 | 6 ± 9 | 7 | 50 | 21 | 50 | 11 to 5 | steady |
| 2330 | 18 ± 12 | 1 | 4 | 4 | 8 | 11 to 7 | left its places |

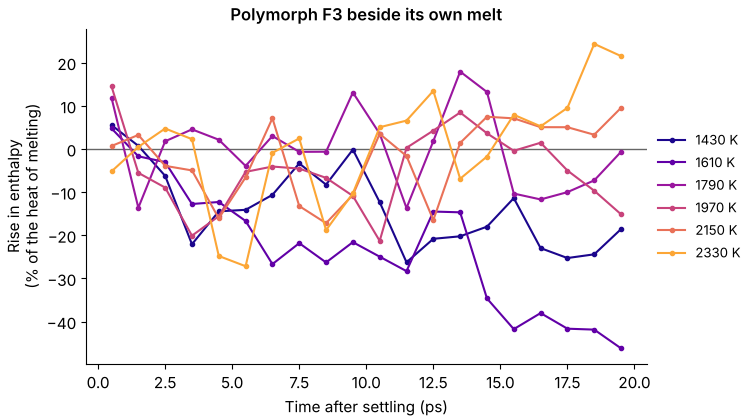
The enthalpy of a box of polymorph F3 and its melt against time, at 6 temperatures, from each run's start and as a share of the heat of melting. A rising line is melting, and a falling one is growth or a relaxing melt. A level line is a slab that neither melts nor grows, or one that has already gone.

Beside its own melt the slab's atoms left their places from 2330 K, but with no clear rise in the enthalpy. That may be melting, sliding or a change of structure, so the test gave no firm bound. A complex crystal grows far more slowly than it melts, and a slab this thin can melt a little below the bulk. This is melting to a liquid of the same composition, and a real sample may first split into other compounds, which takes longer than any of these runs.

### Runs at fixed temperatures

Independent runs began from the crystal at rest. Each settled for 5 ps and was measured for 10 ps at zero pressure, and then ran for 10 ps in its mean cell with a weak thermostat, so that the vibrations are undisturbed. The temperatures were chosen from the runs above. The enthalpy is measured from the crystal at rest, and errors are from five blocks, taken 1.5 times since blocks so short are correlated.

| T set (K) | T found (K) | Enthalpy (meV/atom) | V (Å³/atom) | a (Å) | b (Å) | c (Å) | α (°) | β (°) | γ (°) |
| --- | --- | --- | --- | --- | --- | --- | --- | --- | --- |
| 300 | 295 | 77.1 ± 1.9 | 13.547 ± 0.010 | 3.912 ± 0.007 | 8.591 ± 0.010 | 8.803 ± 0.018 | 98.80 ± 0.02 | 89.99 ± 0.11 | 103.19 ± 0.15 |
| 750 | 752 | 201.0 ± 1.7 | 13.759 ± 0.015 | 3.933 ± 0.007 | 8.658 ± 0.016 | 8.820 ± 0.019 | 98.43 ± 0.21 | 89.92 ± 0.19 | 103.26 ± 0.39 |
| 1225 | 1255 | 346.9 ± 5.4 | 14.019 ± 0.033 | 3.923 ± 0.030 | 8.724 ± 0.018 | 8.901 ± 0.054 | 96.84 ± 0.64 | 89.80 ± 0.25 | 103.05 ± 0.45 |
| 1700 | 1641 | 466.0 ± 5.1 | 14.276 ± 0.064 | 3.979 ± 0.017 | 8.813 ± 0.050 | 8.824 ± 0.095 | 96.52 ± 0.91 | 89.92 ± 0.46 | 102.46 ± 0.48 |
| 2150 | 2168 | 685.2 ± 18.2 | 14.980 ± 0.114 | 3.940 ± 0.042 | 8.996 ± 0.066 | 9.170 ± 0.076 | 95.98 ± 1.05 | 89.19 ± 0.37 | 103.08 ± 0.28 |

A run that is still changing shows a drift. These are successive tenths of each measured stretch, as the enthalpy in meV per atom and V in Å³ per atom.

| Tenth | 300 K | 750 K | 1225 K | 1700 K | 2150 K |
| --- | --- | --- | --- | --- | --- |
| 1 | 80.4, 13.562 | 203.0, 13.735 | 369.1, 14.156 | 454.4, 14.331 | 675.5, 14.785 |
| 2 | 76.3, 13.568 | 200.2, 13.788 | 342.2, 13.959 | 482.7, 14.438 | 654.3, 14.947 |
| 3 | 77.4, 13.543 | 203.6, 13.765 | 341.8, 13.998 | 462.5, 14.144 | 676.1, 14.893 |
| 4 | 77.8, 13.522 | 195.5, 13.773 | 350.1, 14.035 | 469.9, 14.243 | 649.0, 14.585 |
| 5 | 77.3, 13.550 | 195.0, 13.732 | 341.7, 13.935 | 476.9, 14.432 | 649.7, 15.012 |
| 6 | 73.3, 13.561 | 199.8, 13.705 | 349.2, 13.953 | 436.5, 14.230 | 687.9, 15.264 |
| 7 | 70.8, 13.566 | 204.0, 13.763 | 351.7, 14.053 | 471.8, 14.272 | 706.7, 15.044 |
| 8 | 76.0, 13.529 | 203.0, 13.778 | 354.1, 14.084 | 482.1, 14.051 | 720.4, 15.111 |
| 9 | 80.8, 13.530 | 209.4, 13.766 | 338.9, 14.003 | 452.7, 14.304 | 726.2, 15.191 |
| 10 | 80.6, 13.534 | 196.2, 13.780 | 330.6, 14.013 | 470.6, 14.319 | 705.8, 14.966 |

Straight lines were put through the runs at 300, 750 and 1225 K. They take the two coldest runs, and further ones for as long as the framework stands, no element diffuses and the relaxed frame stays within 3 meV per atom of the coldest's (below). A line's slope is Σ (T − T̄) y / Σ (T − T̄)², where T is the temperature found and Σ (T − T̄)² = 461153 K². With y = ln V, the volume's expansion is 16.472/461153 = 36 ± 3 × 10⁻⁶/K. The same for a, b and c gives 3 ± 8, 16 ± 3 and 12 ± 7 × 10⁻⁶/K. With y the enthalpy in meV, the heat capacity is 129710/461153 = 0.2813 meV/K per atom, or 3.26 ± 0.07 k. The errors are from the blocks' errors, or from the points' scatter about the line where that is larger. These are means over that range with classical nuclei, and a classical harmonic crystal has exactly 3 k.

### Whether it survives

The last frame of each run was relaxed at 0 K, cell and all. A crystal that only vibrated returns to its starting energy, one that gathered defects ends above it, and an end below it is a lower structure or distortion that this box can hold. The framework counts as standing if the order's mean over the atoms is over 0.2 and some element's is over 0.3.

| T (K) | O order | Sc order | Pd order | Th order | Mean order | Relaxed energy (meV/atom) | Relaxed V (Å³/atom) | Atoms off their sites |
| --- | --- | --- | --- | --- | --- | --- | --- | --- |
| 300 | 0.97 | 0.99 | 0.99 | 0.99 | 0.98 | 0.0 | 13.435 | 0 |
| 750 | 0.91 | 0.97 | 0.98 | 0.97 | 0.93 | 0.0 | 13.436 | 0 |
| 1225 | 0.83 | 0.94 | 0.95 | 0.93 | 0.87 | 0.0 | 13.436 | 0 |
| 1700 | 0.71 | 0.88 | 0.91 | 0.90 | 0.78 | 11.1 | 13.508 | 1 Pd |
| 2150 | 0.20 | 0.69 | 0.39 | 0.64 | 0.35 | 107.3 | 13.993 | 32 O, 1 Sc, 8 Pd, 2 Th |

The framework stood for 25 ps at 300, 750, 1225, 1700 and 2150 K. Relaxed at 0 K, the last frame from 300, 750 and 1225 K returned to the starting structure. That from 2150 K ended 107.3 meV per atom above the starting structure, with 43 atoms more than 0.7 Å from any starting site of their element, and 1700 K gave a higher state too. O diffused through the standing framework at 2150 K, with D = 1.7 × 10⁻⁵ cm²/s at 2150 K. Most Pd atoms were at some time over 1 Å from their first site at 2150 K, though no D was resolved. Wide swings, groups that turn or tilt, and a few hops can each do that.

### Thermal motion

The atoms' paths were followed over the last 20 ps of each run.

The mean squared displacement of O, in Å²:

| Time (ps) | 300 K | 750 K | 1225 K | 1700 K | 2150 K |
| --- | --- | --- | --- | --- | --- |
| 0.05 | 0.038 | 0.097 | 0.170 | 0.248 | 0.360 |
| 0.10 | 0.032 | 0.090 | 0.176 | 0.288 | 0.516 |
| 0.15 | 0.036 | 0.103 | 0.201 | 0.334 | 0.647 |
| 0.20 | 0.037 | 0.107 | 0.213 | 0.359 | 0.754 |
| 0.30 | 0.034 | 0.100 | 0.213 | 0.376 | 0.931 |
| 0.50 | 0.033 | 0.097 | 0.207 | 0.384 | 1.198 |
| 0.80 | 0.032 | 0.093 | 0.193 | 0.373 | 1.517 |
| 1.25 | 0.035 | 0.103 | 0.203 | 0.386 | 2.009 |
| 2.00 | 0.034 | 0.096 | 0.200 | 0.388 | 2.810 |
| 3.00 | 0.034 | 0.094 | 0.204 | 0.397 | 3.784 |
| 4.00 | 0.031 | 0.101 | 0.205 | 0.393 | 4.801 |
| 5.00 | 0.035 | 0.097 | 0.192 | 0.430 | 5.865 |
| 6.00 | 0.033 | 0.100 | 0.203 | 0.429 | 6.985 |
| 7.00 | 0.034 | 0.098 | 0.194 | 0.417 | 8.096 |
| 8.00 | 0.031 | 0.091 | 0.195 | 0.402 | 8.879 |

The mean squared displacement of Sc, in Å²:

| Time (ps) | 300 K | 750 K | 1225 K | 1700 K | 2150 K |
| --- | --- | --- | --- | --- | --- |
| 0.05 | 0.027 | 0.066 | 0.111 | 0.156 | 0.198 |
| 0.10 | 0.032 | 0.088 | 0.168 | 0.266 | 0.356 |
| 0.15 | 0.026 | 0.076 | 0.162 | 0.283 | 0.418 |
| 0.20 | 0.028 | 0.082 | 0.172 | 0.302 | 0.471 |
| 0.30 | 0.028 | 0.086 | 0.173 | 0.308 | 0.555 |
| 0.50 | 0.025 | 0.075 | 0.168 | 0.311 | 0.643 |
| 0.80 | 0.027 | 0.075 | 0.157 | 0.296 | 0.694 |
| 1.25 | 0.028 | 0.085 | 0.166 | 0.320 | 0.736 |
| 2.00 | 0.027 | 0.077 | 0.164 | 0.336 | 0.846 |
| 3.00 | 0.028 | 0.078 | 0.151 | 0.345 | 0.881 |
| 4.00 | 0.025 | 0.088 | 0.160 | 0.356 | 1.001 |
| 5.00 | 0.025 | 0.086 | 0.150 | 0.367 | 0.918 |
| 6.00 | 0.025 | 0.081 | 0.162 | 0.346 | 1.004 |
| 7.00 | 0.025 | 0.078 | 0.140 | 0.331 | 0.990 |
| 8.00 | 0.023 | 0.088 | 0.159 | 0.289 | 1.040 |

The mean squared displacement of Pd, in Å²:

| Time (ps) | 300 K | 750 K | 1225 K | 1700 K | 2150 K |
| --- | --- | --- | --- | --- | --- |
| 0.05 | 0.013 | 0.033 | 0.057 | 0.081 | 0.113 |
| 0.10 | 0.033 | 0.084 | 0.145 | 0.216 | 0.320 |
| 0.15 | 0.040 | 0.105 | 0.188 | 0.298 | 0.501 |
| 0.20 | 0.032 | 0.093 | 0.174 | 0.306 | 0.615 |
| 0.30 | 0.022 | 0.066 | 0.130 | 0.262 | 0.743 |
| 0.50 | 0.029 | 0.078 | 0.150 | 0.295 | 0.919 |
| 0.80 | 0.026 | 0.073 | 0.138 | 0.286 | 1.071 |
| 1.25 | 0.029 | 0.081 | 0.140 | 0.292 | 1.278 |
| 2.00 | 0.023 | 0.066 | 0.132 | 0.312 | 1.524 |
| 3.00 | 0.030 | 0.067 | 0.141 | 0.285 | 1.720 |
| 4.00 | 0.025 | 0.075 | 0.135 | 0.317 | 1.944 |
| 5.00 | 0.029 | 0.067 | 0.140 | 0.307 | 2.116 |
| 6.00 | 0.024 | 0.072 | 0.130 | 0.320 | 2.291 |
| 7.00 | 0.028 | 0.067 | 0.126 | 0.346 | 2.336 |
| 8.00 | 0.025 | 0.065 | 0.131 | 0.329 | 2.320 |

The mean squared displacement of Th, in Å²:

| Time (ps) | 300 K | 750 K | 1225 K | 1700 K | 2150 K |
| --- | --- | --- | --- | --- | --- |
| 0.05 | 0.007 | 0.018 | 0.032 | 0.043 | 0.059 |
| 0.10 | 0.020 | 0.052 | 0.093 | 0.128 | 0.177 |
| 0.15 | 0.028 | 0.077 | 0.143 | 0.201 | 0.294 |
| 0.20 | 0.029 | 0.085 | 0.164 | 0.238 | 0.379 |
| 0.30 | 0.022 | 0.073 | 0.148 | 0.232 | 0.464 |
| 0.50 | 0.019 | 0.052 | 0.115 | 0.189 | 0.489 |
| 0.80 | 0.018 | 0.056 | 0.112 | 0.198 | 0.490 |
| 1.25 | 0.021 | 0.067 | 0.118 | 0.199 | 0.517 |
| 2.00 | 0.019 | 0.057 | 0.121 | 0.207 | 0.567 |
| 3.00 | 0.021 | 0.053 | 0.116 | 0.204 | 0.594 |
| 4.00 | 0.018 | 0.066 | 0.131 | 0.209 | 0.602 |
| 5.00 | 0.022 | 0.061 | 0.119 | 0.206 | 0.586 |
| 6.00 | 0.020 | 0.061 | 0.111 | 0.208 | 0.618 |
| 7.00 | 0.019 | 0.065 | 0.111 | 0.205 | 0.609 |
| 8.00 | 0.020 | 0.055 | 0.116 | 0.213 | 0.586 |

U is the variance of an atom's position along one direction, for the atoms that kept to one site, with their mean position over each picosecond within 1 Å of it, and B = 8π²U is the thermal factor that diffraction would measure. Their errors are from the scatter among copies of one site, and from how far the run was off its temperature, and are doubled, since the copies don't move independently. The counts and the furthest move compare an atom's mean position in the last picosecond with that in the first, so they leave out vibration and fast turning. D is a sixth of the slope of the mean squared displacement, between a tenth and four tenths of the run. It is resolved if it's over three times its error, from resampling the atoms, and ten atoms went beyond 2 Å, or if it's over twice its error and five went beyond 6 Å. The element then diffuses if two went beyond 6 Å, and otherwise D is an upper limit. Short of that, it changes place if any atom went beyond 2 Å, and strays if over a quarter of its atoms didn't keep to one site. Otherwise it vibrates, off its site if half its atoms ended over 0.5 Å from any.

| T (K) | Element | Atoms | Kept one site | Median from a site (Å) | U (Å²) | B (Å²) | Over 2 Å | Over 6 Å | Furthest (Å) | D (cm²/s) | Verdict |
| --- | --- | --- | --- | --- | --- | --- | --- | --- | --- | --- | --- |
| 300 | O | 78 | 78 | 0.02 | 0.0055 ± 0.0002 | 0.44 ± 0.02 | 0 | 0 | 0.0 | not resolved | vibrates |
| 300 | Sc | 12 | 12 | 0.02 | 0.0044 ± 0.0002 | 0.34 ± 0.01 | 0 | 0 | 0.0 | not resolved | vibrates |
| 300 | Pd | 12 | 12 | 0.01 | 0.0043 ± 0.0002 | 0.34 ± 0.02 | 0 | 0 | 0.0 | not resolved | vibrates |
| 300 | Th | 24 | 24 | 0.01 | 0.0032 ± 0.0001 | 0.25 ± 0.01 | 0 | 0 | 0.0 | not resolved | vibrates |
| 750 | O | 78 | 78 | 0.03 | 0.0159 ± 0.0002 | 1.26 ± 0.02 | 0 | 0 | 0.1 | not resolved | vibrates |
| 750 | Sc | 12 | 12 | 0.03 | 0.0128 ± 0.0004 | 1.01 ± 0.03 | 0 | 0 | 0.1 | not resolved | vibrates |
| 750 | Pd | 12 | 12 | 0.02 | 0.0117 ± 0.0007 | 0.93 ± 0.06 | 0 | 0 | 0.1 | not resolved | vibrates |
| 750 | Th | 24 | 24 | 0.02 | 0.0097 ± 0.0005 | 0.77 ± 0.04 | 0 | 0 | 0.1 | not resolved | vibrates |
| 1225 | O | 78 | 78 | 0.08 | 0.0334 ± 0.0017 | 2.63 ± 0.13 | 0 | 0 | 0.3 | not resolved | vibrates |
| 1225 | Sc | 12 | 12 | 0.11 | 0.0273 ± 0.0015 | 2.16 ± 0.12 | 0 | 0 | 0.2 | not resolved | vibrates |
| 1225 | Pd | 12 | 12 | 0.06 | 0.0226 ± 0.0013 | 1.79 ± 0.11 | 0 | 0 | 0.1 | not resolved | vibrates |
| 1225 | Th | 24 | 24 | 0.05 | 0.0198 ± 0.0012 | 1.56 ± 0.10 | 0 | 0 | 0.2 | not resolved | vibrates |
| 1700 | O | 78 | 72 | 0.14 | 0.0627 ± 0.0047 | 4.95 ± 0.37 | 0 | 0 | 1.9 | not resolved | vibrates |
| 1700 | Sc | 12 | 12 | 0.20 | 0.0538 ± 0.0043 | 4.24 ± 0.34 | 0 | 0 | 0.3 | not resolved | vibrates |
| 1700 | Pd | 12 | 11 | 0.13 | 0.0483 ± 0.0094 | 3.81 ± 0.74 | 0 | 0 | 0.6 | not resolved | vibrates |
| 1700 | Th | 24 | 24 | 0.08 | 0.0337 ± 0.0027 | 2.66 ± 0.21 | 0 | 0 | 0.4 | not resolved | vibrates |
| 2150 | O | 78 | 0 | 0.77 | none | none | 66 | 11 | 9.2 | 1.73e-5 ± 1.52e-6 | diffuses |
| 2150 | Sc | 12 | 10 | 0.46 | 0.1251 ± 0.0045 | 9.88 ± 0.35 | 1 | 0 | 2.7 | not resolved | changes place |
| 2150 | Pd | 12 | 0 | 0.79 | none | none | 3 | 0 | 3.5 | not resolved | changes place |
| 2150 | Th | 24 | 20 | 0.37 | 0.0957 ± 0.0054 | 7.56 ± 0.43 | 0 | 0 | 1.2 | not resolved | vibrates |

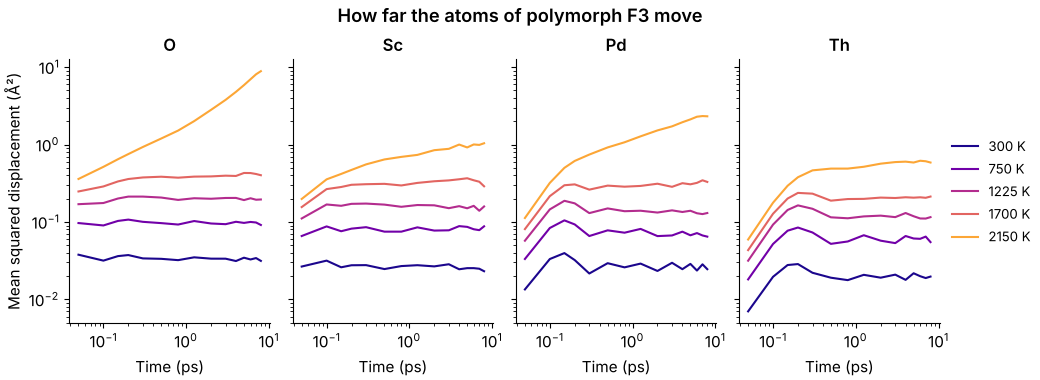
Each element's mean squared displacement against time in polymorph F3, with no defects put in. A level line is bounded motion, such as vibration or a group's turning, and one that keeps rising is hopping, diffusion or the sliding of layers or chains.

### Radial distributions

g(r) is the density of one element's atoms at a distance r from another's, over their mean density. It was gathered in the mean cell in steps of 0.05 Å, and is printed in steps of 0.1 Å from the first that isn't empty.

At 300 K:

| r (Å) | O–O | O–Sc | O–Pd | O–Th | Sc–Sc | Sc–Pd | Sc–Th | Pd–Pd | Pd–Th | Th–Th |
| --- | --- | --- | --- | --- | --- | --- | --- | --- | --- | --- |
| 1.85 | 0 | 0.02 | 0.20 | 0 | 0 | 0 | 0 | 0 | 0 | 0 |
| 1.95 | 0 | 0.75 | 5.59 | 0 | 0 | 0 | 0 | 0 | 0 | 0 |
| 2.05 | 0 | 5.80 | 9.34 | 0 | 0 | 0 | 0 | 0 | 0 | 0 |
| 2.15 | 0 | 7.93 | 1.82 | 0.03 | 0 | 0 | 0 | 0 | 0 | 0 |
| 2.25 | 0 | 4.91 | 0.01 | 1.93 | 0 | 0 | 0 | 0 | 0 | 0 |
| 2.35 | 0 | 1.97 | 0 | 7.51 | 0 | 0 | 0 | 0 | 0 | 0 |
| 2.45 | 0.21 | 0.65 | 0 | 8.44 | 0 | 0 | 0 | 0 | 0 | 0 |
| 2.55 | 1.31 | 0.16 | 0 | 4.06 | 0 | 0 | 0 | 0 | 0 | 0 |
| 2.65 | 2.51 | 0.13 | 0 | 1.16 | 0 | 0 | 0 | 0 | 0 | 0 |
| 2.75 | 3.03 | 0.28 | 0 | 0.31 | 0 | 0.64 | 0 | 0 | 0 | 0 |
| 2.85 | 2.73 | 0.64 | 0 | 0.03 | 0 | 4.81 | 0 | 0 | 0 | 0 |
| 2.95 | 1.78 | 0.66 | 0 | 0.01 | 0 | 6.23 | 0 | 0 | 0.04 | 0 |
| 3.05 | 1.17 | 0.37 | 0.02 | 0.01 | 0 | 1.56 | 0 | 0 | 0.60 | 0 |
| 3.15 | 0.54 | 0.43 | 0.19 | 0 | 0 | 0.08 | 0 | 0 | 4.16 | 0 |
| 3.25 | 0.41 | 0.62 | 0.93 | 0 | 0.92 | 0.07 | 0 | 0.50 | 6.69 | 0 |
| 3.35 | 0.39 | 0.45 | 2.00 | 0 | 5.49 | 0.26 | 0 | 3.20 | 3.56 | 0 |
| 3.45 | 0.39 | 0.11 | 2.32 | 0 | 8.97 | 2.46 | 0.12 | 4.45 | 0.97 | 0 |
| 3.55 | 0.28 | 0 | 2.21 | 0 | 3.49 | 5.80 | 2.06 | 1.56 | 0.03 | 0 |
| 3.65 | 0.41 | 0 | 1.65 | 0 | 0.34 | 5.56 | 5.39 | 0.62 | 0 | 0.20 |
| 3.75 | 1.18 | 0 | 1.24 | 0 | 1.45 | 2.93 | 6.28 | 2.19 | 0 | 1.73 |
| 3.85 | 2.13 | 0.02 | 0.63 | 0.02 | 5.33 | 0.33 | 4.31 | 3.71 | 0.14 | 8.36 |
| 3.95 | 2.49 | 0.12 | 0.46 | 0.09 | 5.53 | 0 | 1.69 | 5.22 | 0.93 | 11.71 |
| 4.05 | 2.29 | 0.43 | 0.79 | 0.27 | 2.18 | 0 | 0.29 | 2.49 | 2.41 | 3.55 |
| 4.15 | 1.72 | 0.95 | 0.64 | 0.49 | 0.31 | 0 | 0.03 | 0.44 | 2.46 | 0.68 |
| 4.25 | 1.31 | 2.00 | 0.27 | 0.54 | 0 | 0 | 0 | 0.08 | 1.00 | 0.52 |

At 750 K:

| r (Å) | O–O | O–Sc | O–Pd | O–Th | Sc–Sc | Sc–Pd | Sc–Th | Pd–Pd | Pd–Th | Th–Th |
| --- | --- | --- | --- | --- | --- | --- | --- | --- | --- | --- |
| 1.85 | 0 | 0.17 | 0.56 | 0 | 0 | 0 | 0 | 0 | 0 | 0 |
| 1.95 | 0 | 1.56 | 5.55 | 0 | 0 | 0 | 0 | 0 | 0 | 0 |
| 2.05 | 0 | 5.58 | 7.46 | 0.01 | 0 | 0 | 0 | 0 | 0 | 0 |
| 2.15 | 0 | 6.08 | 2.86 | 0.43 | 0 | 0 | 0 | 0 | 0 | 0 |
| 2.25 | 0.02 | 4.54 | 0.54 | 3.08 | 0 | 0 | 0 | 0 | 0 | 0 |
| 2.35 | 0.06 | 2.46 | 0.07 | 6.42 | 0 | 0 | 0 | 0 | 0 | 0 |
| 2.45 | 0.41 | 1.15 | 0 | 6.70 | 0 | 0 | 0 | 0 | 0 | 0 |
| 2.55 | 1.25 | 0.64 | 0 | 4.05 | 0 | 0 | 0 | 0 | 0 | 0 |
| 2.65 | 2.19 | 0.42 | 0 | 1.77 | 0 | 0.22 | 0 | 0 | 0 | 0 |
| 2.75 | 2.72 | 0.41 | 0 | 0.76 | 0 | 0.96 | 0 | 0 | 0 | 0 |
| 2.85 | 2.61 | 0.47 | 0.01 | 0.23 | 0 | 4.03 | 0 | 0 | 0 | 0 |
| 2.95 | 1.94 | 0.48 | 0.02 | 0.11 | 0 | 4.10 | 0 | 0 | 0.31 | 0 |
| 3.05 | 1.28 | 0.41 | 0.15 | 0.05 | 0.32 | 2.48 | 0 | 0 | 1.44 | 0 |
| 3.15 | 0.70 | 0.52 | 0.40 | 0.03 | 0.69 | 1.13 | 0 | 0.46 | 4.05 | 0 |
| 3.25 | 0.47 | 0.46 | 0.98 | 0.01 | 2.17 | 0.54 | 0 | 0.65 | 4.28 | 0 |
| 3.35 | 0.38 | 0.37 | 1.64 | 0.01 | 4.92 | 1.06 | 0.05 | 2.72 | 3.58 | 0 |
| 3.45 | 0.40 | 0.23 | 1.88 | 0 | 5.60 | 2.60 | 0.58 | 3.03 | 2.01 | 0 |
| 3.55 | 0.44 | 0.07 | 1.96 | 0 | 3.71 | 3.00 | 2.62 | 2.45 | 0.50 | 0.01 |
| 3.65 | 0.71 | 0.02 | 1.74 | 0 | 2.18 | 4.52 | 4.47 | 2.13 | 0.07 | 0.49 |
| 3.75 | 1.18 | 0.04 | 1.20 | 0.01 | 2.73 | 3.69 | 5.06 | 1.96 | 0.15 | 2.32 |
| 3.85 | 1.76 | 0.07 | 0.89 | 0.03 | 3.87 | 1.71 | 4.05 | 2.74 | 0.46 | 6.75 |
| 3.95 | 2.11 | 0.20 | 0.73 | 0.10 | 3.49 | 0.47 | 2.42 | 3.73 | 0.94 | 8.14 |
| 4.05 | 2.13 | 0.47 | 0.56 | 0.23 | 2.76 | 0.05 | 0.81 | 2.43 | 1.85 | 5.40 |
| 4.15 | 1.74 | 1.08 | 0.61 | 0.39 | 1.16 | 0.11 | 0.21 | 1.34 | 2.02 | 2.35 |
| 4.25 | 1.35 | 1.82 | 0.59 | 0.67 | 0.72 | 0.02 | 0.07 | 0.85 | 1.39 | 0.95 |

At 1225 K:

| r (Å) | O–O | O–Sc | O–Pd | O–Th | Sc–Sc | Sc–Pd | Sc–Th | Pd–Pd | Pd–Th | Th–Th |
| --- | --- | --- | --- | --- | --- | --- | --- | --- | --- | --- |
| 1.75 | 0 | 0.04 | 0.06 | 0 | 0 | 0 | 0 | 0 | 0 | 0 |
| 1.85 | 0 | 0.42 | 1.19 | 0 | 0 | 0 | 0 | 0 | 0 | 0 |
| 1.95 | 0 | 2.31 | 4.73 | 0 | 0 | 0 | 0 | 0 | 0 | 0 |
| 2.05 | 0 | 4.82 | 5.80 | 0.14 | 0 | 0 | 0 | 0 | 0 | 0 |
| 2.15 | 0.02 | 5.23 | 3.67 | 1.33 | 0 | 0 | 0 | 0 | 0 | 0 |
| 2.25 | 0.02 | 4.22 | 1.16 | 3.84 | 0 | 0 | 0 | 0 | 0 | 0 |
| 2.35 | 0.17 | 2.49 | 0.34 | 5.25 | 0 | 0 | 0 | 0 | 0 | 0 |
| 2.45 | 0.51 | 1.62 | 0.07 | 5.16 | 0 | 0 | 0 | 0 | 0 | 0 |
| 2.55 | 1.22 | 0.84 | 0.04 | 3.76 | 0 | 0 | 0 | 0 | 0 | 0 |
| 2.65 | 2.02 | 0.86 | 0.02 | 1.97 | 0 | 0.22 | 0 | 0 | 0 | 0 |
| 2.75 | 2.34 | 0.49 | 0.04 | 1.15 | 0 | 0.67 | 0 | 0 | 0 | 0 |
| 2.85 | 2.33 | 0.52 | 0.07 | 0.54 | 0 | 2.58 | 0 | 0 | 0.10 | 0 |
| 2.95 | 1.98 | 0.47 | 0.09 | 0.26 | 0.27 | 3.77 | 0 | 0 | 0.52 | 0 |
| 3.05 | 1.36 | 0.40 | 0.25 | 0.16 | 0.83 | 2.73 | 0 | 0 | 1.69 | 0 |
| 3.15 | 0.91 | 0.41 | 0.56 | 0.12 | 1.02 | 2.60 | 0 | 0.23 | 3.23 | 0 |
| 3.25 | 0.62 | 0.35 | 0.80 | 0.06 | 2.73 | 1.48 | 0 | 0.88 | 3.64 | 0 |
| 3.35 | 0.56 | 0.33 | 1.29 | 0.05 | 3.62 | 1.80 | 0.26 | 1.39 | 3.31 | 0 |
| 3.45 | 0.53 | 0.28 | 1.70 | 0.02 | 4.98 | 1.77 | 0.90 | 3.54 | 2.27 | 0 |
| 3.55 | 0.66 | 0.12 | 1.76 | 0.01 | 4.58 | 3.22 | 2.01 | 2.90 | 1.02 | 0.18 |
| 3.65 | 0.87 | 0.06 | 1.58 | 0.01 | 3.16 | 2.93 | 3.52 | 2.33 | 0.56 | 0.89 |
| 3.75 | 1.20 | 0.11 | 1.32 | 0.02 | 3.00 | 2.59 | 4.54 | 2.50 | 0.32 | 3.02 |
| 3.85 | 1.49 | 0.16 | 1.02 | 0.03 | 3.06 | 2.38 | 3.89 | 2.80 | 0.59 | 5.43 |
| 3.95 | 1.68 | 0.28 | 0.81 | 0.12 | 2.85 | 1.23 | 2.64 | 3.00 | 1.26 | 6.36 |
| 4.05 | 1.81 | 0.60 | 0.66 | 0.23 | 1.95 | 0.29 | 1.57 | 2.20 | 1.52 | 4.95 |
| 4.15 | 1.63 | 1.07 | 0.66 | 0.49 | 1.50 | 0.34 | 0.74 | 1.45 | 1.55 | 3.09 |
| 4.25 | 1.30 | 1.55 | 0.73 | 0.78 | 0.86 | 0.30 | 0.27 | 1.04 | 1.35 | 1.62 |
| 4.35 | 1.04 | 2.08 | 0.83 | 1.32 | 0.42 | 0.35 | 0.09 | 0.29 | 1.10 | 0.92 |

At 1700 K:

| r (Å) | O–O | O–Sc | O–Pd | O–Th | Sc–Sc | Sc–Pd | Sc–Th | Pd–Pd | Pd–Th | Th–Th |
| --- | --- | --- | --- | --- | --- | --- | --- | --- | --- | --- |
| 1.65 | 0 | 0.02 | 0 | 0 | 0 | 0 | 0 | 0 | 0 | 0 |
| 1.75 | 0 | 0.14 | 0.10 | 0 | 0 | 0 | 0 | 0 | 0 | 0 |
| 1.85 | 0 | 1.01 | 1.71 | 0 | 0 | 0 | 0 | 0 | 0 | 0 |
| 1.95 | 0 | 2.75 | 4.31 | 0.02 | 0 | 0 | 0 | 0 | 0 | 0 |
| 2.05 | 0 | 4.66 | 4.96 | 0.45 | 0 | 0 | 0 | 0 | 0 | 0 |
| 2.15 | 0.01 | 4.07 | 3.26 | 1.94 | 0 | 0 | 0 | 0 | 0 | 0 |
| 2.25 | 0.10 | 3.50 | 1.63 | 3.71 | 0 | 0 | 0 | 0 | 0 | 0 |
| 2.35 | 0.27 | 2.60 | 0.55 | 4.96 | 0 | 0 | 0 | 0 | 0 | 0 |
| 2.45 | 0.70 | 1.67 | 0.34 | 4.22 | 0 | 0 | 0 | 0 | 0 | 0 |
| 2.55 | 1.18 | 1.21 | 0.12 | 3.30 | 0 | 0.24 | 0 | 0 | 0.03 | 0 |
| 2.65 | 1.82 | 0.89 | 0.07 | 2.05 | 0 | 0.40 | 0 | 0.12 | 0 | 0 |
| 2.75 | 2.07 | 0.62 | 0.09 | 1.34 | 0 | 0.89 | 0 | 0 | 0.18 | 0 |
| 2.85 | 2.07 | 0.71 | 0.23 | 0.74 | 0.10 | 1.51 | 0 | 0.10 | 0.68 | 0 |
| 2.95 | 1.80 | 0.55 | 0.33 | 0.42 | 0.45 | 2.88 | 0 | 0.18 | 1.05 | 0 |
| 3.05 | 1.47 | 0.49 | 0.33 | 0.30 | 1.80 | 2.82 | 0 | 0.08 | 1.45 | 0 |
| 3.15 | 1.08 | 0.44 | 0.74 | 0.20 | 2.64 | 2.45 | 0.02 | 0.32 | 2.62 | 0 |
| 3.25 | 0.81 | 0.37 | 0.87 | 0.17 | 4.21 | 2.56 | 0.08 | 1.20 | 3.26 | 0 |
| 3.35 | 0.75 | 0.27 | 1.04 | 0.07 | 3.89 | 2.66 | 0.53 | 1.48 | 2.64 | 0.02 |
| 3.45 | 0.73 | 0.26 | 1.35 | 0.06 | 3.69 | 2.61 | 1.23 | 3.01 | 2.09 | 0.07 |
| 3.55 | 0.78 | 0.17 | 1.36 | 0.04 | 2.78 | 1.94 | 1.98 | 2.71 | 1.52 | 0.44 |
| 3.65 | 0.94 | 0.14 | 1.27 | 0.06 | 3.11 | 2.27 | 2.71 | 2.33 | 1.10 | 1.18 |
| 3.75 | 1.10 | 0.17 | 1.32 | 0.05 | 2.83 | 1.98 | 3.62 | 2.54 | 0.66 | 2.86 |
| 3.85 | 1.35 | 0.28 | 1.18 | 0.15 | 2.57 | 1.82 | 2.81 | 1.94 | 0.76 | 4.25 |
| 3.95 | 1.50 | 0.31 | 0.90 | 0.18 | 2.04 | 1.05 | 2.82 | 2.20 | 1.01 | 5.24 |
| 4.05 | 1.56 | 0.63 | 0.85 | 0.35 | 1.26 | 1.43 | 1.75 | 1.50 | 1.39 | 4.63 |
| 4.15 | 1.37 | 1.00 | 0.77 | 0.54 | 1.25 | 0.99 | 1.15 | 1.71 | 1.29 | 3.78 |
| 4.25 | 1.28 | 1.35 | 0.86 | 0.80 | 1.15 | 0.62 | 0.82 | 1.19 | 1.23 | 2.40 |

At 2150 K:

| r (Å) | O–O | O–Sc | O–Pd | O–Th | Sc–Sc | Sc–Pd | Sc–Th | Pd–Pd | Pd–Th | Th–Th |
| --- | --- | --- | --- | --- | --- | --- | --- | --- | --- | --- |
| 1.65 | 0 | 0.07 | 0 | 0 | 0 | 0 | 0 | 0 | 0 | 0 |
| 1.75 | 0 | 0.31 | 0.31 | 0 | 0 | 0 | 0 | 0 | 0 | 0 |
| 1.85 | 0 | 1.44 | 1.69 | 0.02 | 0 | 0 | 0 | 0 | 0 | 0 |
| 1.95 | 0.01 | 3.79 | 3.87 | 0.27 | 0 | 0 | 0 | 0 | 0 | 0 |
| 2.05 | 0 | 4.94 | 3.78 | 1.18 | 0 | 0 | 0 | 0 | 0 | 0 |
| 2.15 | 0.03 | 4.00 | 2.68 | 2.79 | 0 | 0 | 0 | 0 | 0 | 0 |
| 2.25 | 0.11 | 2.88 | 1.67 | 3.76 | 0 | 0.08 | 0 | 0.16 | 0 | 0 |
| 2.35 | 0.31 | 2.11 | 1.25 | 3.81 | 0 | 0.08 | 0 | 0.46 | 0 | 0 |
| 2.45 | 0.63 | 1.45 | 0.63 | 3.29 | 0 | 0.07 | 0 | 0.56 | 0 | 0 |
| 2.55 | 1.22 | 0.69 | 0.60 | 2.45 | 0 | 0.13 | 0 | 1.15 | 0.03 | 0 |
| 2.65 | 1.40 | 0.67 | 0.55 | 1.89 | 0 | 0.77 | 0 | 1.17 | 0.09 | 0 |
| 2.75 | 1.69 | 0.54 | 0.40 | 1.25 | 0.11 | 0.77 | 0 | 1.77 | 0.11 | 0 |
| 2.85 | 1.79 | 0.40 | 0.53 | 0.92 | 0.20 | 2.31 | 0 | 1.75 | 0.59 | 0 |
| 2.95 | 1.94 | 0.29 | 0.56 | 0.65 | 1.05 | 1.72 | 0.02 | 1.35 | 0.69 | 0 |
| 3.05 | 1.74 | 0.37 | 0.57 | 0.50 | 1.62 | 2.47 | 0.02 | 2.33 | 1.05 | 0 |
| 3.15 | 1.54 | 0.30 | 0.57 | 0.44 | 2.19 | 3.07 | 0.19 | 1.68 | 1.76 | 0.04 |
| 3.25 | 1.42 | 0.35 | 0.72 | 0.37 | 2.92 | 2.46 | 0.53 | 1.50 | 2.00 | 0.08 |
| 3.35 | 1.15 | 0.39 | 0.79 | 0.44 | 3.94 | 2.11 | 0.97 | 0.90 | 2.10 | 0.17 |
| 3.45 | 1.05 | 0.35 | 0.79 | 0.35 | 3.36 | 2.04 | 1.44 | 1.82 | 2.42 | 0.52 |
| 3.55 | 0.98 | 0.52 | 0.75 | 0.37 | 3.38 | 2.22 | 1.84 | 1.27 | 2.17 | 1.29 |
| 3.65 | 0.94 | 0.54 | 0.91 | 0.40 | 2.38 | 2.19 | 2.11 | 2.07 | 1.85 | 2.08 |
| 3.75 | 0.94 | 0.58 | 1.03 | 0.45 | 2.67 | 1.99 | 2.39 | 1.43 | 1.60 | 2.27 |
| 3.85 | 0.90 | 0.69 | 1.06 | 0.42 | 2.88 | 1.69 | 1.95 | 1.01 | 1.35 | 3.38 |
| 3.95 | 0.98 | 0.67 | 0.98 | 0.63 | 1.66 | 1.15 | 2.00 | 0.91 | 1.46 | 3.74 |
| 4.05 | 0.96 | 0.90 | 0.96 | 0.55 | 1.37 | 1.32 | 1.65 | 1.07 | 0.84 | 3.02 |
| 4.15 | 1.03 | 1.08 | 1.06 | 0.73 | 1.80 | 1.21 | 1.60 | 0.58 | 0.96 | 3.21 |
| 4.25 | 0.92 | 1.38 | 1.05 | 0.79 | 1.11 | 0.81 | 1.29 | 0.60 | 0.86 | 2.42 |
| 4.35 | 0.95 | 1.34 | 1.10 | 0.98 | 0.88 | 0.84 | 1.05 | 0.84 | 0.68 | 1.92 |
| 4.45 | 0.96 | 1.35 | 1.22 | 1.22 | 0.76 | 0.55 | 0.92 | 1.01 | 0.61 | 1.29 |

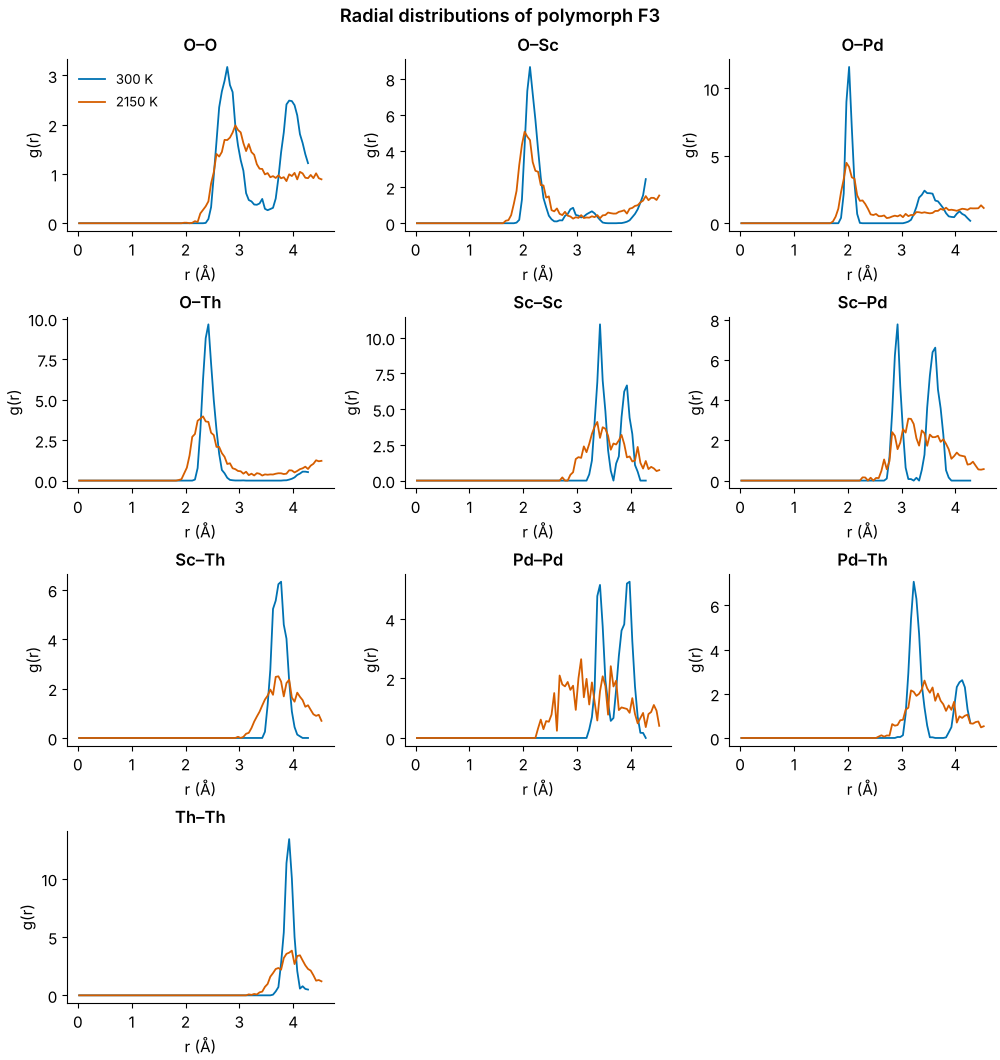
The radial distribution of each pair of elements in polymorph F3, at 300 and 2150 K.

The number of neighbours is the integral of 4πr²ρ g(r) out to the minimum after the first peak, on the finer steps. A peak under 0.8 doesn't count, and a pair is left out unless g(r), smoothed, then falls to under 1 and under 0.6 of the peak within the range gathered.

| T (K) | Pair | Peak (Å) | Height | Minimum (Å) | Of the second round the first | Of the first round the second |
| --- | --- | --- | --- | --- | --- | --- |
| 300 | O–O | 2.78 | 3.2 | 3.55 | 6.86 | 6.86 |
| 750 | O–O | 2.83 | 2.8 | 3.45 | 6.52 | 6.52 |
| 1225 | O–O | 2.78 | 2.4 | 3.40 | 6.36 | 6.36 |
| 1700 | O–O | 2.83 | 2.2 | 3.50 | 6.80 | 6.80 |
| 2150 | O–O | 2.93 | 2.0 | 3.90 | 9.92 | 9.92 |
| 300 | O–Sc | 2.12 | 8.7 | 3.70 | 1.23 | 8.00 |
| 750 | O–Sc | 2.12 | 6.5 | 3.70 | 1.23 | 8.01 |
| 1225 | O–Sc | 2.12 | 5.6 | 3.70 | 1.23 | 7.98 |
| 1700 | O–Sc | 2.08 | 5.2 | 3.70 | 1.23 | 8.02 |
| 2150 | O–Sc | 2.02 | 5.1 | 2.95 | 0.90 | 5.83 |
| 300 | O–Pd | 2.02 | 11.6 | 2.40 | 0.62 | 4.00 |
| 750 | O–Pd | 2.02 | 7.9 | 2.55 | 0.62 | 4.00 |
| 1225 | O–Pd | 2.02 | 6.2 | 2.65 | 0.61 | 4.00 |
| 1700 | O–Pd | 2.02 | 5.4 | 2.70 | 0.61 | 3.98 |
| 2150 | O–Pd | 1.98 | 4.5 | 2.80 | 0.64 | 4.14 |
| 300 | O–Th | 2.43 | 9.7 | 3.25 | 2.46 | 8.00 |
| 750 | O–Th | 2.43 | 7.2 | 3.55 | 2.46 | 8.00 |
| 1225 | O–Th | 2.38 | 5.4 | 3.65 | 2.46 | 8.00 |
| 1700 | O–Th | 2.38 | 5.0 | 3.55 | 2.45 | 7.97 |
| 2150 | O–Th | 2.33 | 4.0 | 3.50 | 2.43 | 7.91 |
| 300 | Sc–Sc | 3.43 | 10.9 | 3.70 | 2.00 | 2.00 |
| 300 | Sc–Pd | 2.93 | 7.8 | 3.25 | 1.00 | 1.00 |
| 750 | Sc–Pd | 2.88 | 5.4 | 3.30 | 1.02 | 1.02 |
| 300 | Pd–Th | 3.23 | 7.1 | 3.75 | 3.00 | 1.50 |
| 750 | Pd–Th | 3.18 | 4.6 | 3.70 | 3.00 | 1.50 |
| 1225 | Pd–Th | 3.28 | 3.8 | 3.75 | 3.04 | 1.52 |
| 1700 | Pd–Th | 3.23 | 3.6 | 3.85 | 3.24 | 1.62 |

### Vibrational spectra

Each element's spectrum is the power of the Fourier transform of its velocities, in overlapping windows of 4 ps, with the frequencies corrected for the time step. For comparison the 378 harmonic modes of the same box were found at 0 K by finite displacements, up to 19.2 THz, and none is imaginary beyond 0.3i THz. The difference between the two is from expansion and anharmonic motion.

The spectrum of O in 1/THz, smoothed by a Gaussian of σ = 0.15 THz, up to 21.9 THz and without the empty rows:

| THz | Harmonic | 300 K | 750 K | 1225 K | 1700 K | 2150 K |
| --- | --- | --- | --- | --- | --- | --- |
| 0.12 | 0.004 | 0.000 | 0.000 | 0.000 | 0.000 | 0.010 |
| 0.38 | 0.000 | 0.000 | 0.000 | 0.000 | 0.001 | 0.012 |
| 0.62 | 0.000 | 0.000 | 0.000 | 0.001 | 0.003 | 0.016 |
| 0.88 | 0.000 | 0.001 | 0.001 | 0.003 | 0.007 | 0.020 |
| 1.12 | 0.001 | 0.003 | 0.003 | 0.005 | 0.010 | 0.022 |
| 1.38 | 0.004 | 0.004 | 0.005 | 0.006 | 0.012 | 0.023 |
| 1.62 | 0.003 | 0.003 | 0.006 | 0.008 | 0.013 | 0.024 |
| 1.88 | 0.003 | 0.004 | 0.008 | 0.010 | 0.016 | 0.027 |
| 2.12 | 0.008 | 0.006 | 0.010 | 0.014 | 0.018 | 0.029 |
| 2.38 | 0.008 | 0.006 | 0.010 | 0.017 | 0.021 | 0.029 |
| 2.62 | 0.009 | 0.008 | 0.013 | 0.020 | 0.023 | 0.030 |
| 2.88 | 0.012 | 0.011 | 0.015 | 0.021 | 0.025 | 0.032 |
| 3.12 | 0.013 | 0.014 | 0.015 | 0.019 | 0.026 | 0.034 |
| 3.38 | 0.013 | 0.017 | 0.017 | 0.018 | 0.026 | 0.036 |
| 3.62 | 0.014 | 0.016 | 0.017 | 0.019 | 0.029 | 0.039 |
| 3.88 | 0.011 | 0.011 | 0.015 | 0.023 | 0.032 | 0.043 |
| 4.12 | 0.009 | 0.011 | 0.019 | 0.026 | 0.033 | 0.045 |
| 4.38 | 0.012 | 0.017 | 0.021 | 0.026 | 0.033 | 0.046 |
| 4.62 | 0.018 | 0.019 | 0.021 | 0.027 | 0.034 | 0.048 |
| 4.88 | 0.017 | 0.014 | 0.020 | 0.029 | 0.036 | 0.052 |
| 5.12 | 0.013 | 0.010 | 0.021 | 0.032 | 0.040 | 0.054 |
| 5.38 | 0.005 | 0.014 | 0.025 | 0.034 | 0.043 | 0.054 |
| 5.62 | 0.007 | 0.029 | 0.029 | 0.035 | 0.044 | 0.057 |
| 5.88 | 0.030 | 0.041 | 0.033 | 0.039 | 0.046 | 0.062 |
| 6.12 | 0.031 | 0.038 | 0.042 | 0.043 | 0.051 | 0.063 |
| 6.38 | 0.035 | 0.036 | 0.046 | 0.045 | 0.055 | 0.062 |
| 6.62 | 0.053 | 0.041 | 0.045 | 0.050 | 0.058 | 0.062 |
| 6.88 | 0.056 | 0.046 | 0.050 | 0.052 | 0.062 | 0.063 |
| 7.12 | 0.044 | 0.046 | 0.056 | 0.058 | 0.066 | 0.065 |
| 7.38 | 0.052 | 0.046 | 0.060 | 0.067 | 0.067 | 0.067 |
| 7.62 | 0.038 | 0.056 | 0.065 | 0.070 | 0.068 | 0.066 |
| 7.88 | 0.070 | 0.065 | 0.070 | 0.069 | 0.070 | 0.068 |
| 8.12 | 0.075 | 0.066 | 0.073 | 0.073 | 0.073 | 0.071 |
| 8.38 | 0.067 | 0.077 | 0.077 | 0.080 | 0.075 | 0.073 |
| 8.62 | 0.092 | 0.095 | 0.085 | 0.086 | 0.077 | 0.074 |
| 8.88 | 0.085 | 0.099 | 0.093 | 0.090 | 0.077 | 0.074 |
| 9.12 | 0.100 | 0.087 | 0.091 | 0.089 | 0.078 | 0.076 |
| 9.38 | 0.079 | 0.081 | 0.086 | 0.088 | 0.082 | 0.078 |
| 9.62 | 0.087 | 0.092 | 0.093 | 0.089 | 0.083 | 0.077 |
| 9.88 | 0.070 | 0.104 | 0.104 | 0.094 | 0.083 | 0.076 |
| 10.12 | 0.103 | 0.110 | 0.110 | 0.097 | 0.086 | 0.075 |
| 10.38 | 0.108 | 0.110 | 0.107 | 0.094 | 0.090 | 0.075 |
| 10.62 | 0.108 | 0.114 | 0.098 | 0.095 | 0.090 | 0.075 |
| 10.88 | 0.114 | 0.108 | 0.089 | 0.099 | 0.090 | 0.075 |
| 11.12 | 0.131 | 0.090 | 0.091 | 0.103 | 0.092 | 0.073 |
| 11.38 | 0.081 | 0.087 | 0.096 | 0.103 | 0.094 | 0.071 |
| 11.62 | 0.106 | 0.090 | 0.091 | 0.102 | 0.091 | 0.069 |
| 11.88 | 0.072 | 0.105 | 0.083 | 0.098 | 0.087 | 0.067 |
| 12.12 | 0.111 | 0.107 | 0.078 | 0.091 | 0.088 | 0.068 |
| 12.38 | 0.112 | 0.086 | 0.077 | 0.088 | 0.090 | 0.068 |
| 12.62 | 0.051 | 0.077 | 0.084 | 0.088 | 0.084 | 0.064 |
| 12.88 | 0.052 | 0.081 | 0.094 | 0.087 | 0.074 | 0.059 |
| 13.12 | 0.074 | 0.087 | 0.094 | 0.083 | 0.070 | 0.058 |
| 13.38 | 0.098 | 0.089 | 0.093 | 0.076 | 0.066 | 0.056 |
| 13.62 | 0.110 | 0.085 | 0.089 | 0.067 | 0.062 | 0.055 |
| 13.88 | 0.092 | 0.087 | 0.077 | 0.061 | 0.062 | 0.055 |
| 14.12 | 0.086 | 0.091 | 0.067 | 0.056 | 0.059 | 0.052 |
| 14.38 | 0.093 | 0.077 | 0.061 | 0.053 | 0.055 | 0.048 |
| 14.62 | 0.093 | 0.053 | 0.055 | 0.052 | 0.051 | 0.045 |
| 14.88 | 0.055 | 0.044 | 0.054 | 0.051 | 0.049 | 0.044 |
| 15.12 | 0.043 | 0.049 | 0.050 | 0.049 | 0.050 | 0.044 |
| 15.38 | 0.023 | 0.055 | 0.045 | 0.049 | 0.050 | 0.041 |
| 15.62 | 0.041 | 0.059 | 0.043 | 0.050 | 0.049 | 0.039 |
| 15.88 | 0.051 | 0.048 | 0.044 | 0.049 | 0.046 | 0.039 |
| 16.12 | 0.045 | 0.030 | 0.050 | 0.047 | 0.044 | 0.037 |
| 16.38 | 0.029 | 0.031 | 0.059 | 0.048 | 0.042 | 0.035 |
| 16.62 | 0.009 | 0.053 | 0.064 | 0.048 | 0.039 | 0.032 |
| 16.88 | 0.035 | 0.068 | 0.070 | 0.045 | 0.038 | 0.033 |
| 17.12 | 0.129 | 0.069 | 0.066 | 0.043 | 0.039 | 0.032 |
| 17.38 | 0.118 | 0.070 | 0.052 | 0.040 | 0.037 | 0.031 |
| 17.62 | 0.085 | 0.064 | 0.045 | 0.037 | 0.032 | 0.030 |
| 17.88 | 0.060 | 0.047 | 0.041 | 0.032 | 0.028 | 0.029 |
| 18.12 | 0.031 | 0.036 | 0.035 | 0.027 | 0.025 | 0.028 |
| 18.38 | 0.010 | 0.041 | 0.030 | 0.024 | 0.022 | 0.025 |
| 18.62 | 0.035 | 0.048 | 0.023 | 0.020 | 0.020 | 0.023 |
| 18.88 | 0.071 | 0.037 | 0.016 | 0.016 | 0.019 | 0.022 |
| 19.12 | 0.066 | 0.020 | 0.012 | 0.014 | 0.018 | 0.020 |
| 19.38 | 0.017 | 0.011 | 0.010 | 0.013 | 0.015 | 0.018 |
| 19.62 | 0.000 | 0.006 | 0.009 | 0.011 | 0.013 | 0.016 |
| 19.88 | 0.000 | 0.005 | 0.008 | 0.010 | 0.011 | 0.016 |
| 20.12 | 0.000 | 0.004 | 0.008 | 0.009 | 0.011 | 0.014 |
| 20.38 | 0.000 | 0.003 | 0.007 | 0.008 | 0.010 | 0.014 |
| 20.62 | 0.000 | 0.002 | 0.005 | 0.007 | 0.008 | 0.013 |
| 20.88 | 0.000 | 0.002 | 0.004 | 0.006 | 0.008 | 0.012 |
| 21.12 | 0.000 | 0.002 | 0.004 | 0.006 | 0.007 | 0.010 |
| 21.38 | 0.000 | 0.002 | 0.003 | 0.005 | 0.006 | 0.009 |
| 21.62 | 0.000 | 0.002 | 0.003 | 0.004 | 0.005 | 0.009 |
| 21.88 | 0.000 | 0.001 | 0.003 | 0.004 | 0.005 | 0.008 |

The spectrum of Sc in 1/THz, smoothed by a Gaussian of σ = 0.15 THz, up to 21.9 THz and without the empty rows:

| THz | Harmonic | 300 K | 750 K | 1225 K | 1700 K | 2150 K |
| --- | --- | --- | --- | --- | --- | --- |
| 0.12 | 0.010 | 0.000 | 0.000 | 0.000 | 0.001 | 0.007 |
| 0.38 | 0.001 | 0.000 | 0.000 | 0.001 | 0.002 | 0.013 |
| 0.62 | 0.000 | 0.000 | 0.001 | 0.003 | 0.005 | 0.023 |
| 0.88 | 0.000 | 0.001 | 0.002 | 0.008 | 0.012 | 0.032 |
| 1.12 | 0.002 | 0.006 | 0.008 | 0.012 | 0.023 | 0.036 |
| 1.38 | 0.011 | 0.009 | 0.013 | 0.015 | 0.031 | 0.042 |
| 1.62 | 0.009 | 0.007 | 0.016 | 0.021 | 0.034 | 0.050 |
| 1.88 | 0.008 | 0.009 | 0.023 | 0.024 | 0.038 | 0.053 |
| 2.12 | 0.019 | 0.013 | 0.025 | 0.030 | 0.046 | 0.058 |
| 2.38 | 0.017 | 0.013 | 0.023 | 0.039 | 0.055 | 0.064 |
| 2.62 | 0.020 | 0.017 | 0.030 | 0.051 | 0.065 | 0.065 |
| 2.88 | 0.030 | 0.027 | 0.036 | 0.060 | 0.077 | 0.064 |
| 3.12 | 0.036 | 0.039 | 0.040 | 0.058 | 0.089 | 0.071 |
| 3.38 | 0.030 | 0.049 | 0.048 | 0.064 | 0.100 | 0.080 |
| 3.62 | 0.039 | 0.049 | 0.053 | 0.080 | 0.101 | 0.088 |
| 3.88 | 0.033 | 0.039 | 0.060 | 0.093 | 0.097 | 0.092 |
| 4.12 | 0.035 | 0.052 | 0.083 | 0.097 | 0.100 | 0.098 |
| 4.38 | 0.059 | 0.101 | 0.092 | 0.099 | 0.107 | 0.102 |
| 4.62 | 0.100 | 0.120 | 0.081 | 0.105 | 0.105 | 0.105 |
| 4.88 | 0.079 | 0.076 | 0.084 | 0.103 | 0.104 | 0.113 |
| 5.12 | 0.042 | 0.049 | 0.107 | 0.113 | 0.115 | 0.118 |
| 5.38 | 0.027 | 0.096 | 0.138 | 0.143 | 0.122 | 0.119 |
| 5.62 | 0.090 | 0.208 | 0.163 | 0.150 | 0.122 | 0.117 |
| 5.88 | 0.263 | 0.249 | 0.179 | 0.157 | 0.124 | 0.117 |
| 6.12 | 0.179 | 0.195 | 0.193 | 0.166 | 0.135 | 0.119 |
| 6.38 | 0.157 | 0.159 | 0.177 | 0.152 | 0.140 | 0.112 |
| 6.62 | 0.224 | 0.135 | 0.144 | 0.136 | 0.135 | 0.104 |
| 6.88 | 0.198 | 0.115 | 0.139 | 0.130 | 0.142 | 0.110 |
| 7.12 | 0.122 | 0.110 | 0.145 | 0.146 | 0.152 | 0.118 |
| 7.38 | 0.131 | 0.115 | 0.153 | 0.166 | 0.145 | 0.116 |
| 7.62 | 0.082 | 0.137 | 0.152 | 0.169 | 0.125 | 0.111 |
| 7.88 | 0.154 | 0.158 | 0.145 | 0.156 | 0.116 | 0.106 |
| 8.12 | 0.177 | 0.149 | 0.150 | 0.133 | 0.111 | 0.091 |
| 8.38 | 0.215 | 0.140 | 0.159 | 0.119 | 0.097 | 0.078 |
| 8.62 | 0.132 | 0.172 | 0.157 | 0.106 | 0.086 | 0.080 |
| 8.88 | 0.192 | 0.189 | 0.128 | 0.093 | 0.084 | 0.080 |
| 9.12 | 0.202 | 0.145 | 0.092 | 0.081 | 0.078 | 0.075 |
| 9.38 | 0.118 | 0.103 | 0.076 | 0.068 | 0.068 | 0.070 |
| 9.62 | 0.095 | 0.083 | 0.068 | 0.059 | 0.058 | 0.070 |
| 9.88 | 0.054 | 0.073 | 0.060 | 0.052 | 0.049 | 0.067 |
| 10.12 | 0.056 | 0.066 | 0.054 | 0.044 | 0.045 | 0.059 |
| 10.38 | 0.068 | 0.060 | 0.051 | 0.036 | 0.040 | 0.055 |
| 10.62 | 0.067 | 0.059 | 0.046 | 0.032 | 0.032 | 0.050 |
| 10.88 | 0.051 | 0.048 | 0.035 | 0.032 | 0.030 | 0.041 |
| 11.12 | 0.061 | 0.030 | 0.025 | 0.028 | 0.030 | 0.034 |
| 11.38 | 0.024 | 0.021 | 0.021 | 0.024 | 0.030 | 0.029 |
| 11.62 | 0.018 | 0.018 | 0.020 | 0.022 | 0.030 | 0.026 |
| 11.88 | 0.011 | 0.017 | 0.017 | 0.020 | 0.028 | 0.027 |
| 12.12 | 0.016 | 0.016 | 0.014 | 0.018 | 0.024 | 0.031 |
| 12.38 | 0.013 | 0.015 | 0.014 | 0.018 | 0.023 | 0.029 |
| 12.62 | 0.008 | 0.016 | 0.014 | 0.017 | 0.022 | 0.025 |
| 12.88 | 0.008 | 0.013 | 0.015 | 0.014 | 0.020 | 0.021 |
| 13.12 | 0.010 | 0.012 | 0.014 | 0.013 | 0.017 | 0.019 |
| 13.38 | 0.014 | 0.011 | 0.012 | 0.013 | 0.014 | 0.018 |
| 13.62 | 0.014 | 0.009 | 0.010 | 0.011 | 0.013 | 0.018 |
| 13.88 | 0.007 | 0.008 | 0.009 | 0.011 | 0.013 | 0.016 |
| 14.12 | 0.006 | 0.008 | 0.009 | 0.011 | 0.012 | 0.015 |
| 14.38 | 0.006 | 0.007 | 0.009 | 0.010 | 0.011 | 0.014 |
| 14.62 | 0.009 | 0.006 | 0.009 | 0.009 | 0.010 | 0.013 |
| 14.88 | 0.006 | 0.006 | 0.009 | 0.009 | 0.008 | 0.013 |
| 15.12 | 0.004 | 0.007 | 0.008 | 0.008 | 0.008 | 0.012 |
| 15.38 | 0.001 | 0.009 | 0.008 | 0.008 | 0.008 | 0.011 |
| 15.62 | 0.005 | 0.010 | 0.008 | 0.008 | 0.008 | 0.010 |
| 15.88 | 0.007 | 0.009 | 0.008 | 0.009 | 0.007 | 0.010 |
| 16.12 | 0.008 | 0.006 | 0.008 | 0.008 | 0.007 | 0.009 |
| 16.38 | 0.008 | 0.006 | 0.008 | 0.008 | 0.007 | 0.008 |
| 16.62 | 0.005 | 0.009 | 0.009 | 0.008 | 0.006 | 0.008 |
| 16.88 | 0.008 | 0.010 | 0.010 | 0.007 | 0.005 | 0.008 |
| 17.12 | 0.017 | 0.008 | 0.009 | 0.006 | 0.006 | 0.008 |
| 17.38 | 0.014 | 0.007 | 0.007 | 0.006 | 0.006 | 0.007 |
| 17.62 | 0.008 | 0.007 | 0.006 | 0.006 | 0.005 | 0.007 |
| 17.88 | 0.004 | 0.006 | 0.006 | 0.005 | 0.005 | 0.007 |
| 18.12 | 0.002 | 0.006 | 0.006 | 0.004 | 0.005 | 0.006 |
| 18.38 | 0.001 | 0.008 | 0.005 | 0.004 | 0.005 | 0.006 |
| 18.62 | 0.006 | 0.009 | 0.005 | 0.004 | 0.004 | 0.005 |
| 18.88 | 0.012 | 0.007 | 0.004 | 0.003 | 0.004 | 0.005 |
| 19.12 | 0.013 | 0.004 | 0.003 | 0.003 | 0.003 | 0.005 |
| 19.38 | 0.003 | 0.002 | 0.002 | 0.003 | 0.003 | 0.004 |
| 19.62 | 0.000 | 0.001 | 0.002 | 0.002 | 0.003 | 0.004 |
| 19.88 | 0.000 | 0.001 | 0.002 | 0.002 | 0.002 | 0.004 |
| 20.12 | 0.000 | 0.001 | 0.002 | 0.002 | 0.002 | 0.003 |
| 20.38 | 0.000 | 0.001 | 0.001 | 0.002 | 0.002 | 0.003 |
| 20.62 | 0.000 | 0.001 | 0.001 | 0.001 | 0.002 | 0.003 |
| 20.88 | 0.000 | 0.001 | 0.001 | 0.001 | 0.002 | 0.003 |
| 21.12 | 0.000 | 0.001 | 0.001 | 0.001 | 0.002 | 0.003 |
| 21.38 | 0.000 | 0.000 | 0.001 | 0.001 | 0.002 | 0.002 |
| 21.62 | 0.000 | 0.000 | 0.001 | 0.001 | 0.001 | 0.002 |
| 21.88 | 0.000 | 0.000 | 0.001 | 0.001 | 0.001 | 0.002 |

The spectrum of Pd in 1/THz, smoothed by a Gaussian of σ = 0.15 THz, up to 21.9 THz and without the empty rows:

| THz | Harmonic | 300 K | 750 K | 1225 K | 1700 K | 2150 K |
| --- | --- | --- | --- | --- | --- | --- |
| 0.12 | 0.024 | 0.000 | 0.000 | 0.000 | 0.002 | 0.029 |
| 0.38 | 0.002 | 0.000 | 0.000 | 0.001 | 0.006 | 0.045 |
| 0.62 | 0.000 | 0.000 | 0.001 | 0.004 | 0.017 | 0.072 |
| 0.88 | 0.000 | 0.003 | 0.005 | 0.012 | 0.035 | 0.113 |
| 1.12 | 0.004 | 0.017 | 0.018 | 0.021 | 0.055 | 0.142 |
| 1.38 | 0.022 | 0.026 | 0.028 | 0.031 | 0.067 | 0.150 |
| 1.62 | 0.019 | 0.020 | 0.039 | 0.048 | 0.085 | 0.168 |
| 1.88 | 0.035 | 0.033 | 0.067 | 0.072 | 0.112 | 0.201 |
| 2.12 | 0.080 | 0.051 | 0.087 | 0.104 | 0.155 | 0.207 |
| 2.38 | 0.082 | 0.066 | 0.109 | 0.156 | 0.212 | 0.193 |
| 2.62 | 0.131 | 0.115 | 0.186 | 0.241 | 0.254 | 0.185 |
| 2.88 | 0.272 | 0.219 | 0.268 | 0.321 | 0.281 | 0.195 |
| 3.12 | 0.335 | 0.327 | 0.287 | 0.315 | 0.281 | 0.213 |
| 3.38 | 0.338 | 0.427 | 0.300 | 0.262 | 0.249 | 0.217 |
| 3.62 | 0.351 | 0.388 | 0.268 | 0.225 | 0.232 | 0.210 |
| 3.88 | 0.186 | 0.201 | 0.200 | 0.210 | 0.231 | 0.193 |
| 4.12 | 0.138 | 0.141 | 0.219 | 0.219 | 0.220 | 0.164 |
| 4.38 | 0.168 | 0.211 | 0.242 | 0.213 | 0.191 | 0.134 |
| 4.62 | 0.240 | 0.246 | 0.212 | 0.186 | 0.146 | 0.111 |
| 4.88 | 0.266 | 0.186 | 0.168 | 0.146 | 0.110 | 0.096 |
| 5.12 | 0.172 | 0.096 | 0.111 | 0.104 | 0.090 | 0.089 |
| 5.38 | 0.061 | 0.056 | 0.077 | 0.084 | 0.073 | 0.075 |
| 5.62 | 0.022 | 0.082 | 0.065 | 0.073 | 0.058 | 0.059 |
| 5.88 | 0.079 | 0.096 | 0.055 | 0.057 | 0.051 | 0.047 |
| 6.12 | 0.059 | 0.062 | 0.049 | 0.041 | 0.046 | 0.040 |
| 6.38 | 0.032 | 0.034 | 0.037 | 0.033 | 0.038 | 0.036 |
| 6.62 | 0.030 | 0.022 | 0.026 | 0.028 | 0.033 | 0.032 |
| 6.88 | 0.019 | 0.017 | 0.023 | 0.024 | 0.029 | 0.028 |
| 7.12 | 0.010 | 0.014 | 0.023 | 0.024 | 0.026 | 0.025 |
| 7.38 | 0.012 | 0.014 | 0.023 | 0.025 | 0.024 | 0.025 |
| 7.62 | 0.010 | 0.018 | 0.023 | 0.026 | 0.022 | 0.024 |
| 7.88 | 0.018 | 0.021 | 0.021 | 0.025 | 0.020 | 0.023 |
| 8.12 | 0.022 | 0.021 | 0.022 | 0.022 | 0.020 | 0.023 |
| 8.38 | 0.024 | 0.021 | 0.023 | 0.021 | 0.021 | 0.020 |
| 8.62 | 0.022 | 0.025 | 0.023 | 0.021 | 0.019 | 0.018 |
| 8.88 | 0.023 | 0.027 | 0.023 | 0.022 | 0.016 | 0.017 |
| 9.12 | 0.026 | 0.022 | 0.021 | 0.022 | 0.014 | 0.016 |
| 9.38 | 0.016 | 0.017 | 0.020 | 0.022 | 0.014 | 0.015 |
| 9.62 | 0.012 | 0.017 | 0.022 | 0.020 | 0.014 | 0.014 |
| 9.88 | 0.010 | 0.019 | 0.024 | 0.019 | 0.015 | 0.013 |
| 10.12 | 0.018 | 0.023 | 0.027 | 0.018 | 0.016 | 0.013 |
| 10.38 | 0.019 | 0.024 | 0.027 | 0.019 | 0.016 | 0.012 |
| 10.62 | 0.026 | 0.024 | 0.024 | 0.019 | 0.015 | 0.012 |
| 10.88 | 0.026 | 0.021 | 0.017 | 0.017 | 0.014 | 0.012 |
| 11.12 | 0.023 | 0.014 | 0.014 | 0.019 | 0.014 | 0.011 |
| 11.38 | 0.010 | 0.011 | 0.016 | 0.019 | 0.015 | 0.012 |
| 11.62 | 0.008 | 0.012 | 0.016 | 0.022 | 0.015 | 0.011 |
| 11.88 | 0.007 | 0.018 | 0.015 | 0.022 | 0.016 | 0.010 |
| 12.12 | 0.022 | 0.023 | 0.014 | 0.018 | 0.015 | 0.009 |
| 12.38 | 0.028 | 0.019 | 0.014 | 0.016 | 0.014 | 0.010 |
| 12.62 | 0.012 | 0.014 | 0.016 | 0.015 | 0.014 | 0.010 |
| 12.88 | 0.006 | 0.012 | 0.018 | 0.016 | 0.013 | 0.010 |
| 13.12 | 0.010 | 0.011 | 0.019 | 0.016 | 0.012 | 0.009 |
| 13.38 | 0.011 | 0.012 | 0.021 | 0.016 | 0.013 | 0.009 |
| 13.62 | 0.017 | 0.017 | 0.022 | 0.015 | 0.014 | 0.010 |
| 13.88 | 0.025 | 0.024 | 0.019 | 0.014 | 0.015 | 0.011 |
| 14.12 | 0.018 | 0.027 | 0.016 | 0.013 | 0.015 | 0.010 |
| 14.38 | 0.027 | 0.021 | 0.017 | 0.013 | 0.013 | 0.008 |
| 14.62 | 0.031 | 0.015 | 0.018 | 0.013 | 0.011 | 0.008 |
| 14.88 | 0.011 | 0.015 | 0.019 | 0.013 | 0.010 | 0.008 |
| 15.12 | 0.008 | 0.021 | 0.017 | 0.012 | 0.010 | 0.008 |
| 15.38 | 0.010 | 0.026 | 0.014 | 0.012 | 0.011 | 0.007 |
| 15.62 | 0.021 | 0.025 | 0.013 | 0.012 | 0.010 | 0.006 |
| 15.88 | 0.025 | 0.016 | 0.012 | 0.013 | 0.009 | 0.006 |
| 16.12 | 0.019 | 0.008 | 0.014 | 0.012 | 0.007 | 0.005 |
| 16.38 | 0.007 | 0.007 | 0.018 | 0.010 | 0.007 | 0.004 |
| 16.62 | 0.001 | 0.012 | 0.017 | 0.009 | 0.006 | 0.004 |
| 16.88 | 0.008 | 0.015 | 0.017 | 0.009 | 0.006 | 0.003 |
| 17.12 | 0.025 | 0.017 | 0.016 | 0.007 | 0.006 | 0.003 |
| 17.38 | 0.018 | 0.022 | 0.013 | 0.007 | 0.006 | 0.003 |
| 17.62 | 0.011 | 0.021 | 0.010 | 0.007 | 0.005 | 0.003 |
| 17.88 | 0.029 | 0.013 | 0.008 | 0.007 | 0.004 | 0.003 |
| 18.12 | 0.017 | 0.008 | 0.007 | 0.005 | 0.004 | 0.003 |
| 18.38 | 0.003 | 0.010 | 0.006 | 0.004 | 0.003 | 0.003 |
| 18.62 | 0.005 | 0.013 | 0.005 | 0.003 | 0.003 | 0.002 |
| 18.88 | 0.016 | 0.010 | 0.003 | 0.003 | 0.003 | 0.002 |
| 19.12 | 0.022 | 0.005 | 0.002 | 0.002 | 0.003 | 0.002 |
| 19.38 | 0.006 | 0.002 | 0.001 | 0.002 | 0.002 | 0.002 |
| 19.62 | 0.000 | 0.001 | 0.001 | 0.002 | 0.002 | 0.002 |
| 19.88 | 0.000 | 0.001 | 0.001 | 0.002 | 0.001 | 0.002 |
| 20.12 | 0.000 | 0.001 | 0.001 | 0.001 | 0.001 | 0.001 |
| 20.38 | 0.000 | 0.000 | 0.001 | 0.001 | 0.001 | 0.001 |
| 20.62 | 0.000 | 0.000 | 0.001 | 0.001 | 0.001 | 0.001 |
| 20.88 | 0.000 | 0.000 | 0.001 | 0.001 | 0.001 | 0.001 |
| 21.12 | 0.000 | 0.000 | 0.001 | 0.001 | 0.001 | 0.001 |
| 21.38 | 0.000 | 0.000 | 0.001 | 0.001 | 0.001 | 0.001 |
| 21.62 | 0.000 | 0.000 | 0.001 | 0.001 | 0.001 | 0.001 |
| 21.88 | 0.000 | 0.000 | 0.001 | 0.001 | 0.001 | 0.001 |

The spectrum of Th in 1/THz, smoothed by a Gaussian of σ = 0.15 THz, up to 21.9 THz and without the empty rows:

| THz | Harmonic | 300 K | 750 K | 1225 K | 1700 K | 2150 K |
| --- | --- | --- | --- | --- | --- | --- |
| 0.12 | 0.052 | 0.000 | 0.000 | 0.001 | 0.002 | 0.023 |
| 0.38 | 0.003 | 0.000 | 0.001 | 0.003 | 0.008 | 0.047 |
| 0.62 | 0.000 | 0.001 | 0.003 | 0.010 | 0.027 | 0.094 |
| 0.88 | 0.000 | 0.010 | 0.012 | 0.039 | 0.066 | 0.161 |
| 1.12 | 0.011 | 0.050 | 0.056 | 0.068 | 0.113 | 0.208 |
| 1.38 | 0.075 | 0.082 | 0.096 | 0.109 | 0.160 | 0.227 |
| 1.62 | 0.074 | 0.074 | 0.142 | 0.189 | 0.229 | 0.267 |
| 1.88 | 0.124 | 0.138 | 0.262 | 0.256 | 0.300 | 0.286 |
| 2.12 | 0.307 | 0.246 | 0.342 | 0.355 | 0.340 | 0.274 |
| 2.38 | 0.400 | 0.276 | 0.341 | 0.439 | 0.355 | 0.271 |
| 2.62 | 0.379 | 0.301 | 0.343 | 0.402 | 0.332 | 0.252 |
| 2.88 | 0.371 | 0.360 | 0.303 | 0.312 | 0.286 | 0.216 |
| 3.12 | 0.284 | 0.356 | 0.246 | 0.234 | 0.248 | 0.192 |
| 3.38 | 0.211 | 0.296 | 0.231 | 0.199 | 0.224 | 0.187 |
| 3.62 | 0.206 | 0.233 | 0.214 | 0.194 | 0.202 | 0.178 |
| 3.88 | 0.173 | 0.173 | 0.217 | 0.187 | 0.178 | 0.159 |
| 4.12 | 0.187 | 0.210 | 0.258 | 0.184 | 0.152 | 0.141 |
| 4.38 | 0.254 | 0.297 | 0.228 | 0.164 | 0.131 | 0.116 |
| 4.62 | 0.261 | 0.261 | 0.141 | 0.120 | 0.104 | 0.093 |
| 4.88 | 0.177 | 0.140 | 0.086 | 0.080 | 0.076 | 0.079 |
| 5.12 | 0.066 | 0.056 | 0.055 | 0.058 | 0.059 | 0.063 |
| 5.38 | 0.019 | 0.029 | 0.041 | 0.046 | 0.046 | 0.049 |
| 5.62 | 0.006 | 0.039 | 0.037 | 0.037 | 0.035 | 0.039 |
| 5.88 | 0.025 | 0.046 | 0.035 | 0.031 | 0.030 | 0.032 |
| 6.12 | 0.023 | 0.034 | 0.035 | 0.026 | 0.027 | 0.030 |
| 6.38 | 0.024 | 0.026 | 0.030 | 0.022 | 0.023 | 0.027 |
| 6.62 | 0.032 | 0.023 | 0.023 | 0.019 | 0.021 | 0.023 |
| 6.88 | 0.025 | 0.018 | 0.020 | 0.017 | 0.019 | 0.020 |
| 7.12 | 0.012 | 0.016 | 0.018 | 0.015 | 0.017 | 0.017 |
| 7.38 | 0.013 | 0.015 | 0.016 | 0.015 | 0.015 | 0.015 |
| 7.62 | 0.009 | 0.016 | 0.015 | 0.014 | 0.014 | 0.015 |
| 7.88 | 0.015 | 0.016 | 0.013 | 0.012 | 0.013 | 0.014 |
| 8.12 | 0.015 | 0.013 | 0.013 | 0.012 | 0.011 | 0.012 |
| 8.38 | 0.013 | 0.013 | 0.012 | 0.011 | 0.010 | 0.011 |
| 8.62 | 0.010 | 0.016 | 0.011 | 0.009 | 0.009 | 0.010 |
| 8.88 | 0.012 | 0.015 | 0.009 | 0.008 | 0.008 | 0.009 |
| 9.12 | 0.012 | 0.010 | 0.008 | 0.007 | 0.007 | 0.008 |
| 9.38 | 0.005 | 0.007 | 0.006 | 0.006 | 0.007 | 0.008 |
| 9.62 | 0.005 | 0.006 | 0.005 | 0.006 | 0.007 | 0.007 |
| 9.88 | 0.003 | 0.006 | 0.005 | 0.005 | 0.005 | 0.007 |
| 10.12 | 0.004 | 0.006 | 0.005 | 0.004 | 0.005 | 0.006 |
| 10.38 | 0.005 | 0.005 | 0.005 | 0.004 | 0.005 | 0.006 |
| 10.62 | 0.004 | 0.004 | 0.004 | 0.004 | 0.004 | 0.006 |
| 10.88 | 0.003 | 0.003 | 0.003 | 0.004 | 0.004 | 0.005 |
| 11.12 | 0.003 | 0.003 | 0.003 | 0.003 | 0.003 | 0.005 |
| 11.38 | 0.002 | 0.002 | 0.003 | 0.003 | 0.003 | 0.004 |
| 11.62 | 0.002 | 0.002 | 0.002 | 0.003 | 0.003 | 0.004 |
| 11.88 | 0.001 | 0.002 | 0.002 | 0.003 | 0.003 | 0.004 |
| 12.12 | 0.002 | 0.002 | 0.002 | 0.002 | 0.003 | 0.003 |
| 12.38 | 0.002 | 0.002 | 0.002 | 0.002 | 0.003 | 0.003 |
| 12.62 | 0.001 | 0.002 | 0.001 | 0.002 | 0.002 | 0.003 |
| 12.88 | 0.001 | 0.001 | 0.002 | 0.002 | 0.002 | 0.003 |
| 13.12 | 0.001 | 0.001 | 0.002 | 0.002 | 0.002 | 0.003 |
| 13.38 | 0.001 | 0.001 | 0.002 | 0.002 | 0.002 | 0.002 |
| 13.62 | 0.001 | 0.001 | 0.002 | 0.002 | 0.002 | 0.002 |
| 13.88 | 0.001 | 0.002 | 0.002 | 0.001 | 0.002 | 0.002 |
| 14.12 | 0.001 | 0.002 | 0.001 | 0.001 | 0.002 | 0.002 |
| 14.38 | 0.002 | 0.002 | 0.001 | 0.001 | 0.002 | 0.002 |
| 14.62 | 0.002 | 0.001 | 0.001 | 0.001 | 0.002 | 0.002 |
| 14.88 | 0.001 | 0.001 | 0.001 | 0.001 | 0.001 | 0.002 |
| 15.12 | 0.001 | 0.001 | 0.001 | 0.001 | 0.001 | 0.002 |
| 15.38 | 0.000 | 0.001 | 0.001 | 0.001 | 0.001 | 0.002 |
| 15.62 | 0.000 | 0.001 | 0.001 | 0.001 | 0.001 | 0.002 |
| 15.88 | 0.000 | 0.001 | 0.001 | 0.001 | 0.001 | 0.002 |
| 16.12 | 0.001 | 0.001 | 0.001 | 0.001 | 0.001 | 0.001 |
| 16.38 | 0.001 | 0.001 | 0.001 | 0.001 | 0.001 | 0.001 |
| 16.62 | 0.000 | 0.002 | 0.002 | 0.001 | 0.001 | 0.001 |
| 16.88 | 0.001 | 0.002 | 0.002 | 0.001 | 0.001 | 0.001 |
| 17.12 | 0.003 | 0.002 | 0.002 | 0.001 | 0.001 | 0.001 |
| 17.38 | 0.003 | 0.002 | 0.001 | 0.001 | 0.001 | 0.001 |
| 17.62 | 0.002 | 0.002 | 0.001 | 0.001 | 0.001 | 0.001 |
| 17.88 | 0.001 | 0.001 | 0.001 | 0.001 | 0.001 | 0.001 |
| 18.12 | 0.000 | 0.001 | 0.001 | 0.001 | 0.001 | 0.001 |
| 18.38 | 0.000 | 0.001 | 0.001 | 0.001 | 0.001 | 0.001 |
| 18.62 | 0.000 | 0.001 | 0.001 | 0.001 | 0.001 | 0.001 |
| 18.88 | 0.001 | 0.001 | 0.000 | 0.000 | 0.001 | 0.001 |
| 19.12 | 0.001 | 0.000 | 0.000 | 0.000 | 0.001 | 0.001 |
| 19.38 | 0.000 | 0.000 | 0.000 | 0.000 | 0.001 | 0.001 |
| 19.62 | 0.000 | 0.000 | 0.000 | 0.000 | 0.000 | 0.001 |
| 19.88 | 0.000 | 0.000 | 0.000 | 0.000 | 0.000 | 0.001 |
| 20.12 | 0.000 | 0.000 | 0.000 | 0.000 | 0.000 | 0.001 |
| 20.38 | 0.000 | 0.000 | 0.000 | 0.000 | 0.000 | 0.001 |

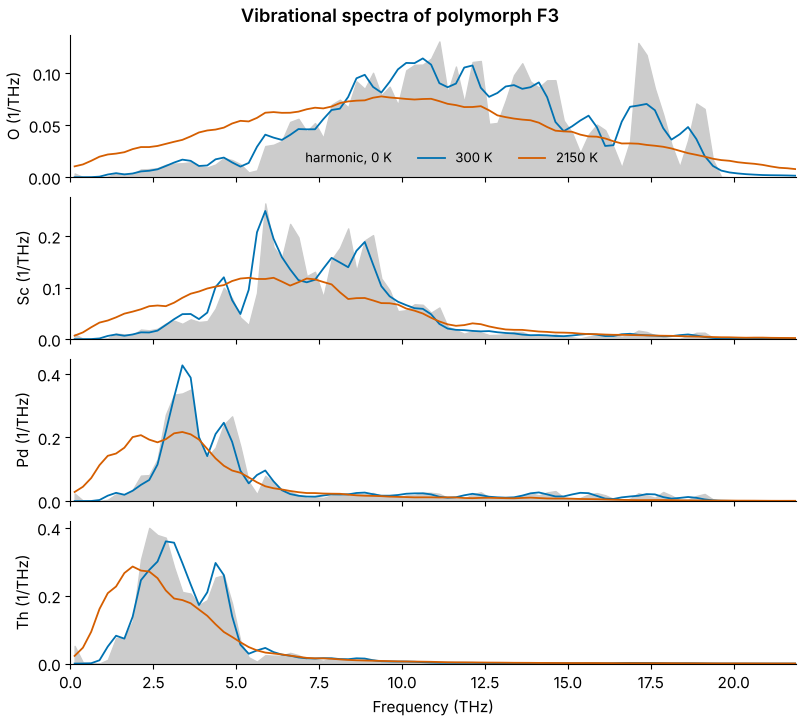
Each element's vibrational spectrum in polymorph F3, from its velocities at 300 and 2150 K, over the harmonic spectrum of the same box at 0 K (grey). Each curve has an area of 1.

Each element's mean frequency is the first moment of its spectrum before smoothing, from 0.2 THz to a quarter above the highest harmonic mode. Broad tails count in it, so it can rise while the peaks fall. The table has it in THz, with the error from the scatter between parts of the run, as a root mean square over the temperatures, and its change from the harmonic one.

| Element | Harmonic | 300 K | 750 K | 1225 K | 1700 K | 2150 K |
| --- | --- | --- | --- | --- | --- | --- |
| O | 11.97 | 11.79 ± 0.04 (−1.5%) | 11.50 ± 0.04 (−3.9%) | 11.16 ± 0.04 (−6.8%) | 10.85 ± 0.04 (−9.4%) | 10.29 ± 0.04 (−14.0%) |
| Sc | 7.77 | 7.64 ± 0.08 (−1.6%) | 7.40 ± 0.08 (−4.7%) | 7.12 ± 0.08 (−8.4%) | 6.94 ± 0.08 (−10.7%) | 7.08 ± 0.08 (−8.8%) |
| Pd | 5.68 | 5.77 ± 0.08 (+1.5%) | 5.58 ± 0.08 (−1.8%) | 5.23 ± 0.08 (−7.9%) | 4.79 ± 0.08 (−15.6%) | 4.20 ± 0.08 (−26.1%) |
| Th | 3.54 | 3.75 ± 0.06 (+6.1%) | 3.53 ± 0.06 (−0.1%) | 3.38 ± 0.06 (−4.6%) | 3.30 ± 0.06 (−6.7%) | 3.19 ± 0.06 (−9.9%) |

## NMR shieldings of Th4Sc2Pd2O13, polymorph F3

A magnetic field drives currents in the electrons, whose own field at a nucleus is −σB. The shielding tensor σ has principal values σ₁₁ ≤ σ₂₂ ≤ σ₃₃. Their mean is the isotropic shielding, which places a line under fast spinning. The span σ₃₃ − σ₁₁ and the skew, 3(mean − σ₂₂)/span, give the shape of a powder's line at rest. A spectrum shows shifts and not shieldings, δ = σ(reference) − σ, so each reference here is calculated too.

VASP finds the currents by linear response with gauge-including projectors (GIPAW), at a cutoff of 600 eV and with scalar relativity. It has that response neither for hybrids nor with the kinetic-energy density, so the functional is r²SCAN-L, the form of r²SCAN that takes the density's Laplacian in its place, on the structures as r²SCAN+rVV10 relaxed them. Its gaps are too narrow, which tends to stretch the differences between sites. The k-meshes are moved off Γ, which makes them converge faster, and each crystal is run on two. Their difference is the error bar, which leaves out the functional's error, vibrations and spin–orbit coupling. That last omission matters at and beside Th.

VASP lists each atom's tensor without and with the field of the sample's own magnetisation. The first is used here, and that field is added for a sphere from the valence electrons' susceptibility, since spherical cores add nothing to another nucleus's isotropic shielding. VASP has two approximations to that susceptibility, and this is the one called vGv, whereas its own second column takes pGv. The tensors are then averaged over the crystal's symmetry, of which VASP may use only a part.

Ordering of polymorph F3: F3-1, C2, 21 atoms, standing for orderings with 100% of the polymorph's weight at 300 K. Taken as metals: ScPd6O8, Pd.

For reference, ThO2, ScPd6O8, Sc2O3 and Pd are relaxed in the same way and put through the same calculation. They made up the lowest mixture of competing phases at 0 K in the learned potential of the structure search. DFT may favour another mixture, so a sample that split could hold other phases, with other spectra.

### Th4Sc2Pd2O13, polymorph F3, ordering F3-1

Within 0.02 Å its space group is C2, and its cell of 21 atoms has these vectors in Å, which fix x, y and z: a₁ = (0.0000, -3.8993, 0.0000); a₂ = (-8.3865, 1.9497, 0.0000); a₃ = (1.3293, 0.0000, -8.5574). Each atom's number in VASP's tables for this cell (a supercell has its own), its site and its fractional coordinates are:

```
  1 O1    0.28029 0.65812 0.55247
  2 O1    0.62218 0.34188 0.44753
  3 O2    0.49405 0.00000 0.50000
  4 O3    0.59168 0.15029 0.97305
  5 O3    0.44139 0.84971 0.02695
  6 O4    0.22232 0.40609 0.68367
  7 O5    0.88152 0.74675 0.79545
  8 O6    0.04840 0.06368 0.73975
  9 O4    0.81623 0.59391 0.31633
 10 O7    0.29549 0.54485 0.11061
 11 O6    0.98472 0.93632 0.26025
 12 O7    0.75064 0.45515 0.88939
 13 O5    0.13477 0.25325 0.20455
 14 Sc1   0.29010 0.48672 0.33860
 15 Sc1   0.80339 0.51328 0.66140
 16 Pd1   0.12588 0.80302 0.41670
 17 Pd1   0.32286 0.19698 0.58330
 18 Th1   0.56786 0.09436 0.23795
 19 Th2   0.16748 0.30448 0.93249
 20 Th2   0.86301 0.69553 0.06751
 21 Th1   0.47350 0.90564 0.76205
```

| Site | Atoms in the cell | Neighbours (within 1.2 times either atom's nearest, as they are or scaled by covalent radii, with no atom but hydrogen between; a cation among anions lists only those) |
| --- | --- | --- |
| O1 | 2 | 1 Pd at 2.02 Å; 2 Sc at 2.20–2.28 Å; 1 Th at 2.55 Å |
| O2 | 1 | 2 Pd at 2.00 Å; 2 Th at 2.52 Å |
| O3 | 2 | 4 Th at 2.39–2.53 Å; 6 O at 2.63–2.86 Å |
| O4 | 2 | 1 Pd at 2.00 Å; 2 Sc at 2.07–2.26 Å; 1 Th at 2.44 Å |
| O5 | 2 | 1 Sc at 2.12 Å; 3 Th at 2.36–2.46 Å; 2 O at 2.81–2.86 Å |
| O6 | 2 | 1 Pd at 2.05 Å; 3 Th at 2.37–2.41 Å; 2 O at 2.82 Å |
| O7 | 2 | 1 Sc at 2.11 Å; 3 Th at 2.34–2.41 Å; 1 O at 2.76 Å |
| Sc1 | 2 | 6 O at 2.07–2.28 Å |
| Pd1 | 2 | 4 O at 2.00–2.05 Å |
| Th1 | 2 | 8 O at 2.36–2.55 Å |
| Th2 | 2 | 8 O at 2.34–2.46 Å |

The main mesh makes the crystal repeat after at least 26 Å, with 84 k-points. On it r²SCAN-L's least direct gap is 2.24 eV. VASP's susceptibility, in 10⁻⁶ cm³ per mole of cells, and its tensors, in ppm, are:

```
Approximate magnetic susceptibility, vGv (10^-6 cm^3/mole)
     1       -138.861929         -0.000000         -1.101410
     2         -0.000000       -139.869317          0.000000
     3         -1.141895          0.000000       -127.516071

CSA tensor (J. Mason, Solid State Nucl. Magn. Reson. 2, 285 (1993))
  for chemical shielding  (including the isotropic core contribution)
  BDIR labels direction of applied magnetic field (i.e. B0)
  For BDIR==1, B0 along x-axis, etc.
  Induced field listed along cartesian directions for each BDIR
 ------------------------------------------------------------------------------------------
                 EXCLUDING G=0 CONTRIBUTION              INCLUDING G=0 CONTRIBUTION
 ------------------------------------------------------------------------------------------
  ion  BDIR            X           Y           Z                X           Y           Z
          (   iso_shield        span        skew ) (   iso_shield        span        skew )
 ------------------------------------------------------------------------------------------
    1     1     -43.3148     41.3537    133.1086         -29.2358     41.3537    133.1573
          2      42.7316    -54.2939   -110.4573          42.7316    -40.3940   -110.4573
          3      87.3062   -105.6532     90.4481          87.3384   -105.6532    103.9187
          (      -2.3869    358.1551      0.0366 ) (      11.4296    357.9480      0.0352 )
    2     1     -43.3148    -41.3537    133.1086         -29.2358    -41.3537    133.1573
          2     -42.7316    -54.2939    110.4573         -42.7316    -40.3940    110.4573
          3      87.3062    105.6532     90.4481          87.3384    105.6532    103.9187
          (      -2.3869    358.1551      0.0366 ) (      11.4296    357.9480      0.0352 )
    3     1     -74.3157      0.0000   -106.6428         -60.2367      0.0000   -106.5941
          2       0.0000     60.0055     -0.0000           0.0000     73.9053     -0.0000
          3     -42.7809      0.0000    249.7320         -42.7487     -0.0000    263.2025
          (      78.4739    356.8394      0.1553 ) (      92.2904    356.2531      0.1548 )
    4     1    -417.0640     -4.0299    -43.3491        -402.9850     -4.0299    -43.3004
          2       0.0622   -330.4578      1.4317           0.0622   -316.5579      1.4317
          3     -40.7337      3.0642   -419.3420         -40.7016      3.0642   -405.8715
          (    -388.9546    129.9977     -0.2911 ) (    -375.1381    130.0910     -0.2892 )
    5     1    -417.0640      4.0299    -43.3491        -402.9850      4.0299    -43.3004
          2      -0.0622   -330.4578     -1.4317          -0.0622   -316.5579     -1.4317
          3     -40.7337     -3.0642   -419.3420         -40.7016     -3.0642   -405.8715
          (    -388.9546    129.9977     -0.2911 ) (    -375.1381    130.0910     -0.2892 )
    6     1    -124.3168     28.6667    -93.6014        -110.2378     28.6667    -93.5526
          2     -47.3504    -16.1959    117.6753         -47.3504     -2.2960    117.6753
          3     -94.2567    137.7490    -29.6614         -94.2246    137.7490    -16.1908
          (     -56.7247    334.1302      0.2898 ) (     -42.9082    333.9737      0.2890 )
    7     1    -340.2683    -57.6465    -28.1654        -326.1893    -57.6465    -28.1167
          2     -61.4408   -262.6424     12.6806         -61.4408   -248.7426     12.6806
          3     -25.4317     19.2375   -426.3150         -25.3996     19.2375   -412.8444
          (    -343.0753    207.2382      0.3679 ) (    -329.2588    207.6280      0.3649 )
    8     1    -197.6579    -22.4690    141.2402        -183.5789    -22.4690    141.2889
          2      18.8683    -81.7493     70.2434          18.8683    -67.8494     70.2434
          3     167.3746     99.8324   -272.8028         167.4067     99.8324   -259.3322
          (    -184.0700    386.9038     -0.4810 ) (    -170.2535    387.0863     -0.4818 )
    9     1    -124.3168    -28.6667    -93.6014        -110.2378    -28.6667    -93.5526
          2      47.3504    -16.1959   -117.6753          47.3504     -2.2960   -117.6753
          3     -94.2567   -137.7490    -29.6614         -94.2246   -137.7490    -16.1908
          (     -56.7247    334.1302      0.2898 ) (     -42.9082    333.9737      0.2890 )
   10     1    -330.6193     14.6916     78.9340        -316.5403     14.6916     78.9827
          2      12.3209   -360.5120      1.1104          12.3209   -346.6121      1.1104
          3      64.0068    -11.3778   -388.3160          64.0389    -11.3778   -374.8455
          (    -359.8158    156.8355     -0.0042 ) (    -345.9993    157.1326     -0.0055 )
   11     1    -197.6579     22.4690    141.2402        -183.5789     22.4690    141.2889
          2     -18.8683    -81.7493    -70.2434         -18.8683    -67.8494    -70.2434
          3     167.3746    -99.8324   -272.8028         167.4067    -99.8324   -259.3322
          (    -184.0700    386.9038     -0.4810 ) (    -170.2535    387.0863     -0.4818 )
   12     1    -330.6193    -14.6916     78.9340        -316.5403    -14.6916     78.9827
          2     -12.3209   -360.5120     -1.1104         -12.3209   -346.6121     -1.1104
          3      64.0068     11.3778   -388.3160          64.0389     11.3778   -374.8455
          (    -359.8158    156.8355     -0.0042 ) (    -345.9993    157.1326     -0.0055 )
   13     1    -340.2683     57.6465    -28.1654        -326.1893     57.6465    -28.1167
          2      61.4408   -262.6424    -12.6806          61.4408   -248.7426    -12.6806
          3     -25.4317    -19.2375   -426.3150         -25.3996    -19.2375   -412.8444
          (    -343.0753    207.2382      0.3679 ) (    -329.2588    207.6280      0.3649 )
   14     1     724.9674     12.9471     44.7055         739.0464     12.9471     44.7543
          2     -18.3176    726.0220    -37.6974         -18.3176    739.9219    -37.6974
          3      71.4079    -34.6999    689.5966          71.4400    -34.6999    703.0671
          (     713.5286    142.0762     -0.2063 ) (     727.3451    142.2887     -0.2088 )
   15     1     724.9674    -12.9471     44.7055         739.0464    -12.9471     44.7543
          2      18.3176    726.0220     37.6974          18.3176    739.9219     37.6974
          3      71.4079     34.6999    689.5966          71.4400     34.6999    703.0671
          (     713.5286    142.0762     -0.2063 ) (     727.3451    142.2887     -0.2088 )
   16     1     527.6414    394.3056   -181.3334         541.7204    394.3056   -181.2846
          2     512.2307  -2199.1292   2729.5552         512.2307  -2185.2294   2729.5552
          3    -211.9082   2694.3353  -2480.8292        -211.8760   2694.3353  -2467.3586
          (   -1384.1057   5777.0333     -0.8514 ) (   -1370.2892   5777.3575     -0.8513 )
   17     1     527.6414   -394.3056   -181.3334         541.7204   -394.3056   -181.2846
          2    -512.2307  -2199.1292  -2729.5552        -512.2307  -2185.2294  -2729.5552
          3    -211.9082  -2694.3353  -2480.8292        -211.8760  -2694.3353  -2467.3586
          (   -1384.1057   5777.0333     -0.8514 ) (   -1370.2892   5777.3575     -0.8513 )
   18     1    7693.7458      7.7903    -76.6902        7707.8248      7.7903    -76.6414
          2     188.6579   8208.0131    -72.1432         188.6579   8221.9130    -72.1432
          3    -192.8642   -105.0586   7779.8661        -192.8321   -105.0586   7793.3366
          (    7893.8750    659.7791      0.2729 ) (    7907.6915    659.7411      0.2737 )
   19     1    7942.7615    -83.6537    107.3770        7956.8405    -83.6537    107.4258
          2     -59.8912   7862.8929     85.6677         -59.8912   7876.7927     85.6677
          3     114.0067    -14.4618   7735.0480         114.0388    -14.4618   7748.5186
          (    7846.9008    343.2244     -0.1423 ) (    7860.7173    343.6537     -0.1423 )
   20     1    7942.7615     83.6537    107.3770        7956.8405     83.6537    107.4258
          2      59.8912   7862.8929    -85.6677          59.8912   7876.7927    -85.6677
          3     114.0067     14.4618   7735.0480         114.0388     14.4618   7748.5186
          (    7846.9008    343.2244     -0.1423 ) (    7860.7173    343.6537     -0.1423 )
   21     1    7693.7458     -7.7903    -76.6902        7707.8248     -7.7903    -76.6414
          2    -188.6579   8208.0131     72.1432        -188.6579   8221.9130     72.1432
          3    -192.8642    105.0586   7779.8661        -192.8321    105.0586   7793.3366
          (    7893.8750    659.7791      0.2729 ) (    7907.6915    659.7411      0.2737 )
```

The susceptibility's mean is -135.4. For a cell of 279.8 Å³ that is -0.804×10⁻⁶ by volume, so the sample's own field adds −(8π/3) × (-0.804) = 6.73 ppm. Atom 1's tensor without that term has the diagonal -43.31, -54.29, 90.45, whose mean is -2.39. With the term, and averaged over like atoms, O1 has 4.34 ppm. Like atoms differ by at most 0.00 ppm before they are averaged.

| Site | σ₁₁ | σ₂₂ | σ₃₃ | Isotropic |
| --- | --- | --- | --- | --- |
| O1 | -172.5 | 0.2 | 185.4 | 4.3 |
| O2 | -83.8 | 67.0 | 272.5 | 85.2 |
| O3 | -453.6 | -369.8 | -323.3 | -382.2 |
| O4 | -200.9 | -82.2 | 133.1 | -50.0 |
| O5 | -427.6 | -361.6 | -219.8 | -336.3 |
| O6 | -402.0 | -115.2 | -14.8 | -177.3 |
| O7 | -431.9 | -352.7 | -274.7 | -353.1 |
| Sc1 | 644.1 | 730.2 | 786.4 | 720.3 |
| Pd1 | -5085.8 | 262.1 | 691.5 | -1377.4 |
| Th1 | 7600.8 | 7840.4 | 8260.7 | 7900.6 |
| Th2 | 7673.6 | 7870.0 | 8017.3 | 7853.6 |

The coarser mesh makes the crystal repeat after at least 16.8 Å, with 30 k-points. On it r²SCAN-L's least direct gap is 2.33 eV. VASP's susceptibility, in 10⁻⁶ cm³ per mole of cells, and its tensors, in ppm, are:

```
Approximate magnetic susceptibility, vGv (10^-6 cm^3/mole)
     1       -147.006339         -0.000000         -1.495206
     2         -0.000000       -147.730186          0.000000
     3         -1.665741          0.000000       -134.151310

CSA tensor (J. Mason, Solid State Nucl. Magn. Reson. 2, 285 (1993))
  for chemical shielding  (including the isotropic core contribution)
  BDIR labels direction of applied magnetic field (i.e. B0)
  For BDIR==1, B0 along x-axis, etc.
  Induced field listed along cartesian directions for each BDIR
 ------------------------------------------------------------------------------------------
                 EXCLUDING G=0 CONTRIBUTION              INCLUDING G=0 CONTRIBUTION
 ------------------------------------------------------------------------------------------
  ion  BDIR            X           Y           Z                X           Y           Z
          (   iso_shield        span        skew ) (   iso_shield        span        skew )
 ------------------------------------------------------------------------------------------
    1     1     -43.2429     41.2484    133.3347         -28.4784     41.2484    133.4090
          2      42.9816    -54.1729   -110.3718          42.9816    -39.6247   -110.3718
          3      86.3538   -105.6722     90.9065          86.4349   -105.6722    104.9926
          (      -2.1697    357.8877      0.0369 ) (      12.2965    357.7006      0.0354 )
    2     1     -43.2429    -41.2484    133.3347         -28.4784    -41.2484    133.4090
          2     -42.9816    -54.1729    110.3718         -42.9816    -39.6247    110.3718
          3      86.3538    105.6722     90.9065          86.4349    105.6722    104.9926
          (      -2.1697    357.8877      0.0369 ) (      12.2965    357.7006      0.0354 )
    3     1     -74.3938      0.0000   -107.3610         -59.6293      0.0000   -107.2866
          2       0.0000     61.0884     -0.0000           0.0000     75.6366     -0.0000
          3     -36.8523      0.0000    243.2270         -36.7712      0.0000    257.3131
          (      76.6405    348.8273      0.1338 ) (      91.1068    348.1453      0.1333 )
    4     1    -417.0130     -4.0614    -43.3335        -402.2485     -4.0614    -43.2592
          2       0.3435   -330.0773      1.3065           0.3435   -315.5291      1.3065
          3     -40.8629      2.8776   -418.9187         -40.7818      2.8776   -404.8326
          (    -388.6697    130.1678     -0.2914 ) (    -374.2034    130.2213     -0.2888 )
    5     1    -417.0130      4.0614    -43.3335        -402.2485      4.0614    -43.2592
          2      -0.3435   -330.0773     -1.3065          -0.3435   -315.5291     -1.3065
          3     -40.8629     -2.8776   -418.9187         -40.7818     -2.8776   -404.8326
          (    -388.6697    130.1678     -0.2914 ) (    -374.2034    130.2213     -0.2888 )
    6     1    -124.2895     29.1557    -93.4710        -109.5249     29.1557    -93.3967
          2     -47.9912    -16.7845    116.0078         -47.9912     -2.2363    116.0078
          3     -92.9982    137.6921    -30.6032         -92.9171    137.6921    -16.5171
          (     -57.2257    331.7781      0.2905 ) (     -42.7594    331.5591      0.2898 )
    7     1    -340.5534    -57.6608    -28.1129        -325.7889    -57.6608    -28.0385
          2     -61.6459   -261.9213     11.5733         -61.6459   -247.3730     11.5733
          3     -25.8558     19.5885   -425.8899         -25.7747     19.5885   -411.8038
          (    -342.7882    207.4869      0.3703 ) (    -328.3219    207.8844      0.3671 )
    8     1    -197.8187    -22.4647    141.2384        -183.0542    -22.4647    141.3127
          2      18.7501    -80.9373     70.7136          18.7501    -66.3891     70.7136
          3     167.7404    101.3850   -271.4067         167.8216    101.3850   -257.3207
          (    -183.3876    388.1596     -0.4751 ) (    -168.9213    388.3977     -0.4761 )
    9     1    -124.2895    -29.1557    -93.4710        -109.5249    -29.1557    -93.3967
          2      47.9912    -16.7845   -116.0078          47.9912     -2.2363   -116.0078
          3     -92.9982   -137.6921    -30.6032         -92.9171   -137.6921    -16.5171
          (     -57.2257    331.7781      0.2905 ) (     -42.7594    331.5591      0.2898 )
   10     1    -330.6585     14.8380     78.9685        -315.8940     14.8380     79.0429
          2      11.7435   -359.1900      0.2098          11.7435   -344.6418      0.2098
          3      64.2775    -11.7315   -387.2426          64.3586    -11.7315   -373.1565
          (    -359.0304    156.7091     -0.0186 ) (    -344.5641    157.0957     -0.0199 )
   11     1    -197.8187     22.4647    141.2384        -183.0542     22.4647    141.3127
          2     -18.7501    -80.9373    -70.7136         -18.7501    -66.3891    -70.7136
          3     167.7404   -101.3850   -271.4067         167.8216   -101.3850   -257.3207
          (    -183.3876    388.1596     -0.4751 ) (    -168.9213    388.3977     -0.4761 )
   12     1    -330.6585    -14.8380     78.9685        -315.8940    -14.8380     79.0429
          2     -11.7435   -359.1900     -0.2098         -11.7435   -344.6418     -0.2098
          3      64.2775     11.7315   -387.2426          64.3586     11.7315   -373.1565
          (    -359.0304    156.7091     -0.0186 ) (    -344.5641    157.0957     -0.0199 )
   13     1    -340.5534     57.6608    -28.1129        -325.7889     57.6608    -28.0385
          2      61.6459   -261.9213    -11.5733          61.6459   -247.3730    -11.5733
          3     -25.8558    -19.5885   -425.8899         -25.7747    -19.5885   -411.8038
          (    -342.7882    207.4869      0.3703 ) (    -328.3219    207.8844      0.3671 )
   14     1     725.0181     12.9850     44.6079         739.7827     12.9850     44.6823
          2     -18.2416    726.0602    -37.3476         -18.2416    740.6085    -37.3476
          3      71.2163    -34.3026    690.2876          71.2974    -34.3026    704.3736
          (     713.7886    141.2707     -0.2041 ) (     728.2549    141.5579     -0.2068 )
   15     1     725.0181    -12.9850     44.6079         739.7827    -12.9850     44.6823
          2      18.2416    726.0602     37.3476          18.2416    740.6085     37.3476
          3      71.2163     34.3026    690.2876          71.2974     34.3026    704.3736
          (     713.7886    141.2707     -0.2041 ) (     728.2549    141.5579     -0.2068 )
   16     1     526.1362    395.2993   -181.5206         540.9007    395.2993   -181.4463
          2     516.2112  -2204.1538   2728.7175         516.2112  -2189.6055   2728.7175
          3    -217.2838   2701.6106  -2467.9325        -217.2027   2701.6106  -2453.8464
          (   -1381.9833   5777.0345     -0.8531 ) (   -1367.5171   5777.4112     -0.8530 )
   17     1     526.1362   -395.2993   -181.5206         540.9007   -395.2993   -181.4463
          2    -516.2112  -2204.1538  -2728.7175        -516.2112  -2189.6055  -2728.7175
          3    -217.2838  -2701.6106  -2467.9325        -217.2027  -2701.6106  -2453.8464
          (   -1381.9833   5777.0345     -0.8531 ) (   -1367.5171   5777.4112     -0.8530 )
   18     1    7694.1839      7.6510    -76.4971        7708.9484      7.6510    -76.4227
          2     189.2961   8207.4034    -69.2007         189.2961   8221.9516    -69.2007
          3    -190.0511   -106.8053   7773.9477        -189.9700   -106.8053   7788.0338
          (    7891.8450    658.9030      0.2850 ) (    7906.3113    658.8184      0.2860 )
   19     1    7943.0466    -83.2706    106.8653        7957.8111    -83.2706    106.9397
          2     -59.8988   7862.9889     86.7786         -59.8988   7877.5371     86.7786
          3     115.5594    -14.8894   7736.4364         115.6405    -14.8894   7750.5225
          (    7847.4906    343.1262     -0.1438 ) (    7861.9569    343.6440     -0.1437 )
   20     1    7943.0466     83.2706    106.8653        7957.8111     83.2706    106.9397
          2      59.8988   7862.9889    -86.7786          59.8988   7877.5371    -86.7786
          3     115.5594     14.8894   7736.4364         115.6405     14.8894   7750.5225
          (    7847.4906    343.1262     -0.1438 ) (    7861.9569    343.6440     -0.1437 )
   21     1    7694.1839     -7.6510    -76.4971        7708.9484     -7.6510    -76.4227
          2    -189.2961   8207.4034     69.2007        -189.2961   8221.9516     69.2007
          3    -190.0511    106.8053   7773.9477        -189.9700    106.8053   7788.0338
          (    7891.8450    658.9030      0.2850 ) (    7906.3113    658.8184      0.2860 )
```

The susceptibility's mean is -143.0. For a cell of 279.8 Å³ that is -0.848×10⁻⁶ by volume, so the sample's own field adds −(8π/3) × (-0.848) = 7.11 ppm. Atom 1's tensor without that term has the diagonal -43.24, -54.17, 90.91, whose mean is -2.17. With the term, and averaged over like atoms, O1 has 4.94 ppm. Like atoms differ by at most 0.00 ppm before they are averaged.

| Site | σ₁₁ | σ₂₂ | σ₃₃ | Isotropic |
| --- | --- | --- | --- | --- |
| O1 | -171.8 | 0.7 | 185.9 | 4.9 |
| O2 | -82.7 | 68.4 | 265.5 | 83.7 |
| O3 | -453.0 | -369.1 | -322.6 | -381.6 |
| O4 | -199.9 | -82.1 | 131.7 | -50.1 |
| O5 | -427.0 | -361.2 | -218.9 | -335.7 |
| O6 | -401.4 | -114.6 | -12.9 | -176.3 |
| O7 | -431.1 | -350.7 | -274.0 | -351.9 |
| Sc1 | 645.2 | 730.7 | 786.8 | 720.9 |
| Pd1 | -5084.9 | 267.9 | 692.4 | -1374.9 |
| Th1 | 7600.9 | 7836.1 | 8259.9 | 7899.0 |
| Th2 | 7674.5 | 7871.2 | 8018.1 | 7854.6 |

| Site | Atoms | Isotropic shielding (ppm) | Span (ppm) | Skew |
| --- | --- | --- | --- | --- |
| O1 | 2 | 4.3 ± 0.6 | 357.9 ± 0.3 | +0.04 |
| O2 | 1 | 85.2 ± 1.5 | 356.3 ± 8.1 | +0.15 |
| O3 | 2 | -382.2 ± 0.7 | 130.3 ± 0.2 | -0.29 |
| O4 | 2 | -50.0 ± 0.1 | 334.0 ± 2.4 | +0.29 |
| O5 | 2 | -336.3 ± 0.7 | 207.7 ± 0.3 | +0.37 |
| O6 | 2 | -177.3 ± 1.1 | 387.2 ± 1.3 | -0.48 |
| O7 | 2 | -353.1 ± 1.2 | 157.1 ± 0.1 | -0.01 |
| Sc1 | 2 | 720.3 ± 0.6 | 142.3 ± 0.8 | -0.21 |
| Pd1 | 2 | -1377.4 ± 2.5 | 5777.3 ± <0.1 | -0.85 |
| Th1 | 2 | 7900.6 ± 1.7 | 659.9 ± 0.9 | +0.27 |
| Th2 | 2 | 7853.6 ± 1.0 | 343.7 ± <0.1 | -0.14 |

### ThO2, a competing phase

Within 0.02 Å its space group is Fm-3m, and its cell of 3 atoms has these vectors in Å, which fix x, y and z: a₁ = (0.0000, 2.7948, 2.7948); a₂ = (2.7948, 0.0000, 2.7948); a₃ = (2.7948, 2.7948, 0.0000). Each atom's number in VASP's tables for this cell (a supercell has its own), its site and its fractional coordinates are:

```
  1 O1    0.25000 0.25000 0.25000
  2 O1    0.75000 0.75000 0.75000
  3 Th1   0.50000 0.50000 0.50000
```

| Site | Atoms in the cell | Neighbours (within 1.2 times either atom's nearest, as they are or scaled by covalent radii, with no atom but hydrogen between; a cation among anions lists only those) |
| --- | --- | --- |
| O1 | 2 | 4 Th at 2.42 Å; 6 O at 2.79 Å |
| Th1 | 1 | 8 O at 2.42 Å |

The main mesh makes the crystal repeat after at least 27.9 Å, with 500 k-points. On it r²SCAN-L's least direct gap is 4.75 eV. VASP's susceptibility, in 10⁻⁶ cm³ per mole of cells, and its tensors, in ppm, are:

```
Approximate magnetic susceptibility, vGv (10^-6 cm^3/mole)
     1        -18.969711         -0.000000         -0.000000
     2         -0.000000        -18.969711          0.000000
     3         -0.000000          0.000000        -18.969711

CSA tensor (J. Mason, Solid State Nucl. Magn. Reson. 2, 285 (1993))
  for chemical shielding  (including the isotropic core contribution)
  BDIR labels direction of applied magnetic field (i.e. B0)
  For BDIR==1, B0 along x-axis, etc.
  Induced field listed along cartesian directions for each BDIR
 ------------------------------------------------------------------------------------------
                 EXCLUDING G=0 CONTRIBUTION              INCLUDING G=0 CONTRIBUTION
 ------------------------------------------------------------------------------------------
  ion  BDIR            X           Y           Z                X           Y           Z
          (   iso_shield        span        skew ) (   iso_shield        span        skew )
 ------------------------------------------------------------------------------------------
    1     1    -397.2469     -0.0000     -0.0000        -379.9717     -0.0000     -0.0000
          2      -0.0000   -397.2469      0.0000          -0.0000   -379.9717      0.0000
          3      -0.0000      0.0000   -397.2469          -0.0000      0.0000   -379.9717
          (    -397.2469      0.0000      0.0000 ) (    -379.9717      0.0000      0.0000 )
    2     1    -397.2469     -0.0000     -0.0000        -379.9717     -0.0000     -0.0000
          2      -0.0000   -397.2469      0.0000          -0.0000   -379.9717      0.0000
          3      -0.0000      0.0000   -397.2469          -0.0000      0.0000   -379.9717
          (    -397.2469      0.0000      0.0000 ) (    -379.9717      0.0000      0.0000 )
    3     1    7978.4791     -0.0000     -0.0000        7995.7542     -0.0000     -0.0000
          2      -0.0000   7978.4791      0.0000          -0.0000   7995.7542      0.0000
          3       0.0000      0.0000   7978.4791           0.0000      0.0000   7995.7542
          (    7978.4791      0.0000      0.0000 ) (    7995.7542      0.0000      0.0000 )
```

The susceptibility's mean is -19.0. For a cell of 43.7 Å³ that is -0.721×10⁻⁶ by volume, so the sample's own field adds −(8π/3) × (-0.721) = 6.04 ppm. Atom 1's tensor without that term has the diagonal -397.25, -397.25, -397.25, whose mean is -397.25. With the term, and averaged over like atoms, O1 has -391.20 ppm. Like atoms differ by at most 0.00 ppm before they are averaged.

| Site | σ₁₁ | σ₂₂ | σ₃₃ | Isotropic |
| --- | --- | --- | --- | --- |
| O1 | -391.2 | -391.2 | -391.2 | -391.2 |
| Th1 | 7984.5 | 7984.5 | 7984.5 | 7984.5 |

The coarser mesh makes the crystal repeat after at least 22.4 Å, with 256 k-points. On it r²SCAN-L's least direct gap is 4.70 eV. VASP's susceptibility, in 10⁻⁶ cm³ per mole of cells, and its tensors, in ppm, are:

```
Approximate magnetic susceptibility, vGv (10^-6 cm^3/mole)
     1        -18.778096         -0.000000          0.000000
     2          0.000000        -18.778096          0.000000
     3          0.000000         -0.000000        -18.778096

CSA tensor (J. Mason, Solid State Nucl. Magn. Reson. 2, 285 (1993))
  for chemical shielding  (including the isotropic core contribution)
  BDIR labels direction of applied magnetic field (i.e. B0)
  For BDIR==1, B0 along x-axis, etc.
  Induced field listed along cartesian directions for each BDIR
 ------------------------------------------------------------------------------------------
                 EXCLUDING G=0 CONTRIBUTION              INCLUDING G=0 CONTRIBUTION
 ------------------------------------------------------------------------------------------
  ion  BDIR            X           Y           Z                X           Y           Z
          (   iso_shield        span        skew ) (   iso_shield        span        skew )
 ------------------------------------------------------------------------------------------
    1     1    -397.1934     -0.0000      0.0000        -380.2040     -0.0000      0.0000
          2      -0.0000   -397.1934     -0.0000          -0.0000   -380.2040     -0.0000
          3       0.0000     -0.0000   -397.1934           0.0000     -0.0000   -380.2040
          (    -397.1934      0.0000      0.0000 ) (    -380.2040      0.0000      0.0000 )
    2     1    -397.1934     -0.0000      0.0000        -380.2040     -0.0000      0.0000
          2      -0.0000   -397.1934     -0.0000          -0.0000   -380.2040     -0.0000
          3       0.0000     -0.0000   -397.1934           0.0000     -0.0000   -380.2040
          (    -397.1934      0.0000      0.0000 ) (    -380.2040      0.0000      0.0000 )
    3     1    7979.8452      0.0000      0.0000        7996.8346      0.0000      0.0000
          2       0.0000   7979.8452     -0.0000           0.0000   7996.8346     -0.0000
          3       0.0000      0.0000   7979.8452           0.0000      0.0000   7996.8346
          (    7979.8452      0.0000      0.0000 ) (    7996.8346      0.0000      0.0000 )
```

The susceptibility's mean is -18.8. For a cell of 43.7 Å³ that is -0.714×10⁻⁶ by volume, so the sample's own field adds −(8π/3) × (-0.714) = 5.98 ppm. Atom 1's tensor without that term has the diagonal -397.19, -397.19, -397.19, whose mean is -397.19. With the term, and averaged over like atoms, O1 has -391.21 ppm. Like atoms differ by at most 0.00 ppm before they are averaged.

| Site | σ₁₁ | σ₂₂ | σ₃₃ | Isotropic |
| --- | --- | --- | --- | --- |
| O1 | -391.2 | -391.2 | -391.2 | -391.2 |
| Th1 | 7985.8 | 7985.8 | 7985.8 | 7985.8 |

| Site | Atoms | Isotropic shielding (ppm) | Span (ppm) | Skew |
| --- | --- | --- | --- | --- |
| O1 | 2 | -391.2 ± <0.1 | 0.0 ± <0.1 | none |
| Th1 | 1 | 7984.5 ± 1.3 | 0.0 ± <0.1 | none |

### ScPd6O8, a competing phase

It has no shieldings, since it has next to no gap in r²SCAN.

### Sc2O3, a competing phase

Within 0.02 Å its space group is Ia-3, and its cell of 40 atoms has these vectors in Å, which fix x, y and z: a₁ = (-4.9054, 4.9054, 4.9054); a₂ = (4.9054, -4.9054, 4.9054); a₃ = (4.9054, 4.9054, -4.9054). Each atom's number in VASP's tables for this cell (a supercell has its own), its site and its fractional coordinates are:

```
  1 O1    0.95374 0.72648 0.98938
  2 O1    0.77352 0.72726 0.26290
  3 O1    0.77274 0.54626 0.53564
  4 O1    0.53564 0.77274 0.54626
  5 O1    0.51062 0.23710 0.96436
  6 O1    0.72648 0.98938 0.95374
  7 O1    0.98938 0.95374 0.72648
  8 O1    0.72726 0.26290 0.77352
  9 O1    0.96436 0.51062 0.23710
 10 O1    0.54626 0.53564 0.77274
 11 O1    0.23710 0.96436 0.51062
 12 O1    0.26290 0.77352 0.72726
 13 O1    0.04626 0.27352 0.01062
 14 O1    0.22648 0.27274 0.73710
 15 O1    0.22726 0.45374 0.46436
 16 O1    0.46436 0.22726 0.45374
 17 O1    0.48938 0.76290 0.03564
 18 O1    0.27352 0.01062 0.04626
 19 O1    0.01062 0.04626 0.27352
 20 O1    0.27274 0.73710 0.22648
 21 O1    0.03564 0.48938 0.76290
 22 O1    0.45374 0.46436 0.22726
 23 O1    0.76290 0.03564 0.48938
 24 O1    0.73710 0.22648 0.27274
 25 Sc1   0.00000 0.50000 0.00000
 26 Sc1   0.00000 0.00000 0.50000
 27 Sc1   0.50000 0.50000 0.50000
 28 Sc1   0.50000 0.00000 0.00000
 29 Sc2   0.53583 0.75000 0.28583
 30 Sc2   0.75000 0.28583 0.53583
 31 Sc2   0.21417 0.96417 0.25000
 32 Sc2   0.25000 0.21417 0.96417
 33 Sc2   0.28583 0.53583 0.75000
 34 Sc2   0.96417 0.25000 0.21417
 35 Sc2   0.46417 0.25000 0.71417
 36 Sc2   0.25000 0.71417 0.46417
 37 Sc2   0.78583 0.03583 0.75000
 38 Sc2   0.75000 0.78583 0.03583
 39 Sc2   0.71417 0.46417 0.25000
 40 Sc2   0.03583 0.75000 0.78583
```

| Site | Atoms in the cell | Neighbours (within 1.2 times either atom's nearest, as they are or scaled by covalent radii, with no atom but hydrogen between; a cation among anions lists only those) |
| --- | --- | --- |
| O1 | 24 | 4 Sc at 2.08–2.16 Å |
| Sc1 | 4 | 6 O at 2.11 Å |
| Sc2 | 12 | 6 O at 2.08–2.16 Å |

The main mesh makes the crystal repeat after at least 29.4 Å, with 54 k-points. On it r²SCAN-L's least direct gap is 4.24 eV. VASP's susceptibility, in 10⁻⁶ cm³ per mole of cells, and its tensors, in ppm, are:

```
Approximate magnetic susceptibility, vGv (10^-6 cm^3/mole)
     1       -206.408284         -0.000000         -0.000000
     2          0.000000       -206.408284         -0.000000
     3         -0.000000          0.000000       -206.408284

CSA tensor (J. Mason, Solid State Nucl. Magn. Reson. 2, 285 (1993))
  for chemical shielding  (including the isotropic core contribution)
  BDIR labels direction of applied magnetic field (i.e. B0)
  For BDIR==1, B0 along x-axis, etc.
  Induced field listed along cartesian directions for each BDIR
 ------------------------------------------------------------------------------------------
                 EXCLUDING G=0 CONTRIBUTION              INCLUDING G=0 CONTRIBUTION
 ------------------------------------------------------------------------------------------
  ion  BDIR            X           Y           Z                X           Y           Z
          (   iso_shield        span        skew ) (   iso_shield        span        skew )
 ------------------------------------------------------------------------------------------
    1     1    -181.9293    -49.8324    -62.4374        -175.6870    -49.8324    -62.4374
          2     -79.1697   -181.4942    -24.3682         -79.1697   -175.2518    -24.3682
          3     -70.2889    -31.8911   -172.1836         -70.2889    -31.8911   -165.9412
          (    -178.5357    186.8872     -0.4741 ) (    -172.2933    186.8872     -0.4741 )
    2     1    -181.4942     24.3682     79.1697        -175.2518     24.3682     79.1697
          2      31.8911   -172.1836    -70.2889          31.8911   -165.9412    -70.2889
          3      49.8324    -62.4374   -181.9293          49.8324    -62.4374   -175.6870
          (    -178.5357    186.8872     -0.4741 ) (    -172.2933    186.8872     -0.4741 )
    3     1    -172.1836     70.2889    -31.8911        -165.9412     70.2889    -31.8911
          2      62.4374   -181.9293     49.8324          62.4374   -175.6870     49.8324
          3     -24.3682     79.1697   -181.4942         -24.3682     79.1697   -175.2518
          (    -178.5357    186.8872     -0.4741 ) (    -172.2933    186.8872     -0.4741 )
    4     1    -181.4942    -24.3682     79.1697        -175.2518    -24.3682     79.1697
          2     -31.8911   -172.1836     70.2889         -31.8911   -165.9412     70.2889
          3      49.8324     62.4374   -181.9293          49.8324     62.4374   -175.6870
          (    -178.5357    186.8872     -0.4741 ) (    -172.2933    186.8872     -0.4741 )
    5     1    -172.1836     70.2889     31.8911        -165.9412     70.2889     31.8911
          2      62.4374   -181.9293    -49.8324          62.4374   -175.6870    -49.8324
          3      24.3682    -79.1697   -181.4942          24.3682    -79.1697   -175.2518
          (    -178.5357    186.8872     -0.4741 ) (    -172.2933    186.8872     -0.4741 )
    6     1    -181.4942    -24.3682    -79.1697        -175.2518    -24.3682    -79.1697
          2     -31.8911   -172.1836    -70.2889         -31.8911   -165.9412    -70.2889
          3     -49.8324    -62.4374   -181.9293         -49.8324    -62.4374   -175.6870
          (    -178.5357    186.8872     -0.4741 ) (    -172.2933    186.8872     -0.4741 )
    7     1    -172.1836    -70.2889    -31.8911        -165.9412    -70.2889    -31.8911
          2     -62.4374   -181.9293    -49.8324         -62.4374   -175.6870    -49.8324
          3     -24.3682    -79.1697   -181.4942         -24.3682    -79.1697   -175.2518
          (    -178.5357    186.8872     -0.4741 ) (    -172.2933    186.8872     -0.4741 )
    8     1    -172.1836    -70.2889     31.8911        -165.9412    -70.2889     31.8911
          2     -62.4374   -181.9293     49.8324         -62.4374   -175.6870     49.8324
          3      24.3682     79.1697   -181.4942          24.3682     79.1697   -175.2518
          (    -178.5357    186.8872     -0.4741 ) (    -172.2933    186.8872     -0.4741 )
    9     1    -181.4942     24.3682    -79.1697        -175.2518     24.3682    -79.1697
          2      31.8911   -172.1836     70.2889          31.8911   -165.9412     70.2889
          3     -49.8324     62.4374   -181.9293         -49.8324     62.4374   -175.6870
          (    -178.5357    186.8872     -0.4741 ) (    -172.2933    186.8872     -0.4741 )
   10     1    -181.9293     49.8324     62.4374        -175.6870     49.8324     62.4374
          2      79.1697   -181.4942    -24.3682          79.1697   -175.2518    -24.3682
          3      70.2889    -31.8911   -172.1836          70.2889    -31.8911   -165.9412
          (    -178.5357    186.8872     -0.4741 ) (    -172.2933    186.8872     -0.4741 )
   11     1    -181.9293    -49.8324     62.4374        -175.6870    -49.8324     62.4374
          2     -79.1697   -181.4942     24.3682         -79.1697   -175.2518     24.3682
          3      70.2889     31.8911   -172.1836          70.2889     31.8911   -165.9412
          (    -178.5357    186.8872     -0.4741 ) (    -172.2933    186.8872     -0.4741 )
   12     1    -181.9293     49.8324    -62.4374        -175.6870     49.8324    -62.4374
          2      79.1697   -181.4942     24.3682          79.1697   -175.2518     24.3682
          3     -70.2889     31.8911   -172.1836         -70.2889     31.8911   -165.9412
          (    -178.5357    186.8872     -0.4741 ) (    -172.2933    186.8872     -0.4741 )
   13     1    -181.9293    -49.8324    -62.4374        -175.6870    -49.8324    -62.4374
          2     -79.1697   -181.4942    -24.3682         -79.1697   -175.2518    -24.3682
          3     -70.2889    -31.8911   -172.1836         -70.2889    -31.8911   -165.9412
          (    -178.5357    186.8872     -0.4741 ) (    -172.2933    186.8872     -0.4741 )
   14     1    -181.4942     24.3682     79.1697        -175.2518     24.3682     79.1697
          2      31.8911   -172.1836    -70.2889          31.8911   -165.9412    -70.2889
          3      49.8324    -62.4374   -181.9293          49.8324    -62.4374   -175.6870
          (    -178.5357    186.8872     -0.4741 ) (    -172.2933    186.8872     -0.4741 )
   15     1    -172.1836     70.2889    -31.8911        -165.9412     70.2889    -31.8911
          2      62.4374   -181.9293     49.8324          62.4374   -175.6870     49.8324
          3     -24.3682     79.1697   -181.4942         -24.3682     79.1697   -175.2518
          (    -178.5357    186.8872     -0.4741 ) (    -172.2933    186.8872     -0.4741 )
   16     1    -181.4942    -24.3682     79.1697        -175.2518    -24.3682     79.1697
          2     -31.8911   -172.1836     70.2889         -31.8911   -165.9412     70.2889
          3      49.8324     62.4374   -181.9293          49.8324     62.4374   -175.6870
          (    -178.5357    186.8872     -0.4741 ) (    -172.2933    186.8872     -0.4741 )
   17     1    -172.1836     70.2889     31.8911        -165.9412     70.2889     31.8911
          2      62.4374   -181.9293    -49.8324          62.4374   -175.6870    -49.8324
          3      24.3682    -79.1697   -181.4942          24.3682    -79.1697   -175.2518
          (    -178.5357    186.8872     -0.4741 ) (    -172.2933    186.8872     -0.4741 )
   18     1    -181.4942    -24.3682    -79.1697        -175.2518    -24.3682    -79.1697
          2     -31.8911   -172.1836    -70.2889         -31.8911   -165.9412    -70.2889
          3     -49.8324    -62.4374   -181.9293         -49.8324    -62.4374   -175.6870
          (    -178.5357    186.8872     -0.4741 ) (    -172.2933    186.8872     -0.4741 )
   19     1    -172.1836    -70.2889    -31.8911        -165.9412    -70.2889    -31.8911
          2     -62.4374   -181.9293    -49.8324         -62.4374   -175.6870    -49.8324
          3     -24.3682    -79.1697   -181.4942         -24.3682    -79.1697   -175.2518
          (    -178.5357    186.8872     -0.4741 ) (    -172.2933    186.8872     -0.4741 )
   20     1    -172.1836    -70.2889     31.8911        -165.9412    -70.2889     31.8911
          2     -62.4374   -181.9293     49.8324         -62.4374   -175.6870     49.8324
          3      24.3682     79.1697   -181.4942          24.3682     79.1697   -175.2518
          (    -178.5357    186.8872     -0.4741 ) (    -172.2933    186.8872     -0.4741 )
   21     1    -181.4942     24.3682    -79.1697        -175.2518     24.3682    -79.1697
          2      31.8911   -172.1836     70.2889          31.8911   -165.9412     70.2889
          3     -49.8324     62.4374   -181.9293         -49.8324     62.4374   -175.6870
          (    -178.5357    186.8872     -0.4741 ) (    -172.2933    186.8872     -0.4741 )
   22     1    -181.9293     49.8324     62.4374        -175.6870     49.8324     62.4374
          2      79.1697   -181.4942    -24.3682          79.1697   -175.2518    -24.3682
          3      70.2889    -31.8911   -172.1836          70.2889    -31.8911   -165.9412
          (    -178.5357    186.8872     -0.4741 ) (    -172.2933    186.8872     -0.4741 )
   23     1    -181.9293    -49.8324     62.4374        -175.6870    -49.8324     62.4374
          2     -79.1697   -181.4942     24.3682         -79.1697   -175.2518     24.3682
          3      70.2889     31.8911   -172.1836          70.2889     31.8911   -165.9412
          (    -178.5357    186.8872     -0.4741 ) (    -172.2933    186.8872     -0.4741 )
   24     1    -181.9293     49.8324    -62.4374        -175.6870     49.8324    -62.4374
          2      79.1697   -181.4942     24.3682          79.1697   -175.2518     24.3682
          3     -70.2889     31.8911   -172.1836         -70.2889     31.8911   -165.9412
          (    -178.5357    186.8872     -0.4741 ) (    -172.2933    186.8872     -0.4741 )
   25     1     734.7054     18.4372     25.1994         740.9478     18.4372     25.1994
          2      25.1994    734.7054    -18.4372          25.1994    740.9478    -18.4372
          3      18.4372    -25.1994    734.7054          18.4372    -25.1994    740.9478
          (     734.7054     65.4549     -1.0000 ) (     740.9478     65.4549     -1.0000 )
   26     1     734.7054     18.4372    -25.1994         740.9478     18.4372    -25.1994
          2      25.1994    734.7054     18.4372          25.1994    740.9478     18.4372
          3     -18.4372     25.1994    734.7054         -18.4372     25.1994    740.9478
          (     734.7054     65.4549     -1.0000 ) (     740.9478     65.4549     -1.0000 )
   27     1     734.7054    -18.4372    -25.1994         740.9478    -18.4372    -25.1994
          2     -25.1994    734.7054    -18.4372         -25.1994    740.9478    -18.4372
          3     -18.4372    -25.1994    734.7054         -18.4372    -25.1994    740.9478
          (     734.7054     65.4549     -1.0000 ) (     740.9478     65.4549     -1.0000 )
   28     1     734.7054    -18.4372     25.1994         740.9478    -18.4372     25.1994
          2     -25.1994    734.7054     18.4372         -25.1994    740.9478     18.4372
          3      18.4372     25.1994    734.7054          18.4372     25.1994    740.9478
          (     734.7054     65.4549     -1.0000 ) (     740.9478     65.4549     -1.0000 )
   29     1     698.1094      0.0000     22.2225         704.3518      0.0000     22.2225
          2       0.0000    738.5068     -0.0000           0.0000    744.7492     -0.0000
          3      23.7011      0.0000    701.0491          23.7011      0.0000    707.2914
          (     712.5551     61.9363     -0.4860 ) (     718.7975     61.9363     -0.4860 )
   30     1     738.5068      0.0000     -0.0000         744.7492      0.0000     -0.0000
          2       0.0000    701.0491     23.7011           0.0000    707.2914     23.7011
          3       0.0000     22.2225    698.1094           0.0000     22.2225    704.3518
          (     712.5551     61.9363     -0.4860 ) (     718.7975     61.9363     -0.4860 )
   31     1     701.0491    -23.7011      0.0000         707.2914    -23.7011     -0.0000
          2     -22.2225    698.1094      0.0000         -22.2225    704.3518      0.0000
          3      -0.0000      0.0000    738.5068          -0.0000      0.0000    744.7492
          (     712.5551     61.9363     -0.4860 ) (     718.7975     61.9363     -0.4860 )
   32     1     738.5068      0.0000     -0.0000         744.7492      0.0000     -0.0000
          2       0.0000    701.0491    -23.7011           0.0000    707.2914    -23.7011
          3      -0.0000    -22.2225    698.1094          -0.0000    -22.2225    704.3518
          (     712.5551     61.9363     -0.4860 ) (     718.7975     61.9363     -0.4860 )
   33     1     701.0491     23.7011      0.0000         707.2914     23.7011      0.0000
          2      22.2225    698.1094      0.0000          22.2225    704.3518      0.0000
          3       0.0000      0.0000    738.5068           0.0000     -0.0000    744.7492
          (     712.5551     61.9363     -0.4860 ) (     718.7975     61.9363     -0.4860 )
   34     1     698.1094      0.0000    -22.2225         704.3518      0.0000    -22.2225
          2       0.0000    738.5068      0.0000           0.0000    744.7492      0.0000
          3     -23.7011     -0.0000    701.0491         -23.7011     -0.0000    707.2914
          (     712.5551     61.9363     -0.4860 ) (     718.7975     61.9363     -0.4860 )
   35     1     698.1094     -0.0000     22.2225         704.3518     -0.0000     22.2225
          2      -0.0000    738.5068     -0.0000          -0.0000    744.7492     -0.0000
          3      23.7011      0.0000    701.0491          23.7011      0.0000    707.2914
          (     712.5551     61.9363     -0.4860 ) (     718.7975     61.9363     -0.4860 )
   36     1     738.5068     -0.0000      0.0000         744.7492     -0.0000      0.0000
          2      -0.0000    701.0491     23.7011          -0.0000    707.2914     23.7011
          3      -0.0000     22.2225    698.1094          -0.0000     22.2225    704.3518
          (     712.5551     61.9363     -0.4860 ) (     718.7975     61.9363     -0.4860 )
   37     1     701.0491    -23.7011      0.0000         707.2914    -23.7011     -0.0000
          2     -22.2225    698.1094      0.0000         -22.2225    704.3518      0.0000
          3      -0.0000      0.0000    738.5068          -0.0000      0.0000    744.7492
          (     712.5551     61.9363     -0.4860 ) (     718.7975     61.9363     -0.4860 )
   38     1     738.5068      0.0000     -0.0000         744.7492      0.0000     -0.0000
          2       0.0000    701.0491    -23.7011           0.0000    707.2914    -23.7011
          3       0.0000    -22.2225    698.1094           0.0000    -22.2225    704.3518
          (     712.5551     61.9363     -0.4860 ) (     718.7975     61.9363     -0.4860 )
   39     1     701.0491     23.7011     -0.0000         707.2914     23.7011     -0.0000
          2      22.2225    698.1094     -0.0000          22.2225    704.3518     -0.0000
          3       0.0000      0.0000    738.5068           0.0000     -0.0000    744.7492
          (     712.5551     61.9363     -0.4860 ) (     718.7975     61.9363     -0.4860 )
   40     1     698.1094      0.0000    -22.2225         704.3518      0.0000    -22.2225
          2       0.0000    738.5068      0.0000           0.0000    744.7492      0.0000
          3     -23.7011      0.0000    701.0491         -23.7011      0.0000    707.2914
          (     712.5551     61.9363     -0.4860 ) (     718.7975     61.9363     -0.4860 )
```

The susceptibility's mean is -206.4. For a cell of 472.1 Å³ that is -0.726×10⁻⁶ by volume, so the sample's own field adds −(8π/3) × (-0.726) = 6.08 ppm. Atom 1's tensor without that term has the diagonal -181.93, -181.49, -172.18, whose mean is -178.54. With the term, and averaged over like atoms, O1 has -172.45 ppm. Like atoms differ by at most 0.00 ppm before they are averaged.

| Site | σ₁₁ | σ₂₂ | σ₃₃ | Isotropic |
| --- | --- | --- | --- | --- |
| O1 | -280.7 | -142.9 | -93.8 | -172.5 |
| Sc1 | 697.2 | 762.6 | 762.6 | 740.8 |
| Sc2 | 682.7 | 728.7 | 744.6 | 718.6 |

The coarser mesh makes the crystal repeat after at least 19.6 Å, with 16 k-points. On it r²SCAN-L's least direct gap is 4.41 eV. VASP's susceptibility, in 10⁻⁶ cm³ per mole of cells, and its tensors, in ppm, are:

```
Approximate magnetic susceptibility, vGv (10^-6 cm^3/mole)
     1       -178.771328          0.000000          0.000000
     2          0.000000       -178.771328          0.000000
     3         -0.000000          0.000000       -178.771328

CSA tensor (J. Mason, Solid State Nucl. Magn. Reson. 2, 285 (1993))
  for chemical shielding  (including the isotropic core contribution)
  BDIR labels direction of applied magnetic field (i.e. B0)
  For BDIR==1, B0 along x-axis, etc.
  Induced field listed along cartesian directions for each BDIR
 ------------------------------------------------------------------------------------------
                 EXCLUDING G=0 CONTRIBUTION              INCLUDING G=0 CONTRIBUTION
 ------------------------------------------------------------------------------------------
  ion  BDIR            X           Y           Z                X           Y           Z
          (   iso_shield        span        skew ) (   iso_shield        span        skew )
 ------------------------------------------------------------------------------------------
    1     1    -181.7076    -49.8878    -62.4409        -176.0072    -49.8878    -62.4409
          2     -79.2087   -181.4142    -24.3217         -79.2087   -175.7138    -24.3217
          3     -70.3013    -31.8628   -172.0381         -70.3013    -31.8628   -166.3377
          (    -178.3866    186.9742     -0.4728 ) (    -172.6862    186.9742     -0.4728 )
    2     1    -181.4142     24.3217     79.2087        -175.7138     24.3217     79.2087
          2      31.8628   -172.0381    -70.3013          31.8628   -166.3377    -70.3013
          3      49.8878    -62.4409   -181.7076          49.8878    -62.4409   -176.0072
          (    -178.3866    186.9742     -0.4728 ) (    -172.6862    186.9742     -0.4728 )
    3     1    -172.0381     70.3013    -31.8628        -166.3377     70.3013    -31.8628
          2      62.4409   -181.7076     49.8878          62.4409   -176.0072     49.8878
          3     -24.3217     79.2087   -181.4142         -24.3217     79.2087   -175.7138
          (    -178.3866    186.9742     -0.4728 ) (    -172.6862    186.9742     -0.4728 )
    4     1    -181.4142    -24.3217     79.2087        -175.7138    -24.3217     79.2087
          2     -31.8628   -172.0381     70.3013         -31.8628   -166.3377     70.3013
          3      49.8878     62.4409   -181.7076          49.8878     62.4409   -176.0072
          (    -178.3866    186.9742     -0.4728 ) (    -172.6862    186.9742     -0.4728 )
    5     1    -172.0381     70.3013     31.8628        -166.3377     70.3013     31.8628
          2      62.4409   -181.7076    -49.8878          62.4409   -176.0072    -49.8878
          3      24.3217    -79.2087   -181.4142          24.3217    -79.2087   -175.7138
          (    -178.3866    186.9742     -0.4728 ) (    -172.6862    186.9742     -0.4728 )
    6     1    -181.4142    -24.3217    -79.2087        -175.7138    -24.3217    -79.2087
          2     -31.8628   -172.0381    -70.3013         -31.8628   -166.3377    -70.3013
          3     -49.8878    -62.4409   -181.7076         -49.8878    -62.4409   -176.0072
          (    -178.3866    186.9742     -0.4728 ) (    -172.6862    186.9742     -0.4728 )
    7     1    -172.0381    -70.3013    -31.8628        -166.3377    -70.3013    -31.8628
          2     -62.4409   -181.7076    -49.8878         -62.4409   -176.0072    -49.8878
          3     -24.3217    -79.2087   -181.4142         -24.3217    -79.2087   -175.7138
          (    -178.3866    186.9742     -0.4728 ) (    -172.6862    186.9742     -0.4728 )
    8     1    -172.0381    -70.3013     31.8628        -166.3377    -70.3013     31.8628
          2     -62.4409   -181.7076     49.8878         -62.4409   -176.0072     49.8878
          3      24.3217     79.2087   -181.4142          24.3217     79.2087   -175.7138
          (    -178.3866    186.9742     -0.4728 ) (    -172.6862    186.9742     -0.4728 )
    9     1    -181.4142     24.3217    -79.2087        -175.7138     24.3217    -79.2087
          2      31.8628   -172.0381     70.3013          31.8628   -166.3377     70.3013
          3     -49.8878     62.4409   -181.7076         -49.8878     62.4409   -176.0072
          (    -178.3866    186.9742     -0.4728 ) (    -172.6862    186.9742     -0.4728 )
   10     1    -181.7076     49.8878     62.4409        -176.0072     49.8878     62.4409
          2      79.2087   -181.4142    -24.3217          79.2087   -175.7138    -24.3217
          3      70.3013    -31.8628   -172.0381          70.3013    -31.8628   -166.3377
          (    -178.3866    186.9742     -0.4728 ) (    -172.6862    186.9742     -0.4728 )
   11     1    -181.7076    -49.8878     62.4409        -176.0072    -49.8878     62.4409
          2     -79.2087   -181.4142     24.3217         -79.2087   -175.7138     24.3217
          3      70.3013     31.8628   -172.0381          70.3013     31.8628   -166.3377
          (    -178.3866    186.9742     -0.4728 ) (    -172.6862    186.9742     -0.4728 )
   12     1    -181.7076     49.8878    -62.4409        -176.0072     49.8878    -62.4409
          2      79.2087   -181.4142     24.3217          79.2087   -175.7138     24.3217
          3     -70.3013     31.8628   -172.0381         -70.3013     31.8628   -166.3377
          (    -178.3866    186.9742     -0.4728 ) (    -172.6862    186.9742     -0.4728 )
   13     1    -181.7076    -49.8878    -62.4409        -176.0072    -49.8878    -62.4409
          2     -79.2087   -181.4142    -24.3217         -79.2087   -175.7138    -24.3217
          3     -70.3013    -31.8628   -172.0381         -70.3013    -31.8628   -166.3377
          (    -178.3866    186.9742     -0.4728 ) (    -172.6862    186.9742     -0.4728 )
   14     1    -181.4142     24.3217     79.2087        -175.7138     24.3217     79.2087
          2      31.8628   -172.0381    -70.3013          31.8628   -166.3377    -70.3013
          3      49.8878    -62.4409   -181.7076          49.8878    -62.4409   -176.0072
          (    -178.3866    186.9742     -0.4728 ) (    -172.6862    186.9742     -0.4728 )
   15     1    -172.0381     70.3013    -31.8628        -166.3377     70.3013    -31.8628
          2      62.4409   -181.7076     49.8878          62.4409   -176.0072     49.8878
          3     -24.3217     79.2087   -181.4142         -24.3217     79.2087   -175.7138
          (    -178.3866    186.9742     -0.4728 ) (    -172.6862    186.9742     -0.4728 )
   16     1    -181.4142    -24.3217     79.2087        -175.7138    -24.3217     79.2087
          2     -31.8628   -172.0381     70.3013         -31.8628   -166.3377     70.3013
          3      49.8878     62.4409   -181.7076          49.8878     62.4409   -176.0072
          (    -178.3866    186.9742     -0.4728 ) (    -172.6862    186.9742     -0.4728 )
   17     1    -172.0381     70.3013     31.8628        -166.3377     70.3013     31.8628
          2      62.4409   -181.7076    -49.8878          62.4409   -176.0072    -49.8878
          3      24.3217    -79.2087   -181.4142          24.3217    -79.2087   -175.7138
          (    -178.3866    186.9742     -0.4728 ) (    -172.6862    186.9742     -0.4728 )
   18     1    -181.4142    -24.3217    -79.2087        -175.7138    -24.3217    -79.2087
          2     -31.8628   -172.0381    -70.3013         -31.8628   -166.3377    -70.3013
          3     -49.8878    -62.4409   -181.7076         -49.8878    -62.4409   -176.0072
          (    -178.3866    186.9742     -0.4728 ) (    -172.6862    186.9742     -0.4728 )
   19     1    -172.0381    -70.3013    -31.8628        -166.3377    -70.3013    -31.8628
          2     -62.4409   -181.7076    -49.8878         -62.4409   -176.0072    -49.8878
          3     -24.3217    -79.2087   -181.4142         -24.3217    -79.2087   -175.7138
          (    -178.3866    186.9742     -0.4728 ) (    -172.6862    186.9742     -0.4728 )
   20     1    -172.0381    -70.3013     31.8628        -166.3377    -70.3013     31.8628
          2     -62.4409   -181.7076     49.8878         -62.4409   -176.0072     49.8878
          3      24.3217     79.2087   -181.4142          24.3217     79.2087   -175.7138
          (    -178.3866    186.9742     -0.4728 ) (    -172.6862    186.9742     -0.4728 )
   21     1    -181.4142     24.3217    -79.2087        -175.7138     24.3217    -79.2087
          2      31.8628   -172.0381     70.3013          31.8628   -166.3377     70.3013
          3     -49.8878     62.4409   -181.7076         -49.8878     62.4409   -176.0072
          (    -178.3866    186.9742     -0.4728 ) (    -172.6862    186.9742     -0.4728 )
   22     1    -181.7076     49.8878     62.4409        -176.0072     49.8878     62.4409
          2      79.2087   -181.4142    -24.3217          79.2087   -175.7138    -24.3217
          3      70.3013    -31.8628   -172.0381          70.3013    -31.8628   -166.3377
          (    -178.3866    186.9742     -0.4728 ) (    -172.6862    186.9742     -0.4728 )
   23     1    -181.7076    -49.8878     62.4409        -176.0072    -49.8878     62.4409
          2     -79.2087   -181.4142     24.3217         -79.2087   -175.7138     24.3217
          3      70.3013     31.8628   -172.0381          70.3013     31.8628   -166.3377
          (    -178.3866    186.9742     -0.4728 ) (    -172.6862    186.9742     -0.4728 )
   24     1    -181.7076     49.8878    -62.4409        -176.0072     49.8878    -62.4409
          2      79.2087   -181.4142     24.3217          79.2087   -175.7138     24.3217
          3     -70.3013     31.8628   -172.0381         -70.3013     31.8628   -166.3377
          (    -178.3866    186.9742     -0.4728 ) (    -172.6862    186.9742     -0.4728 )
   25     1     734.7707     18.3967     25.1734         740.4711     18.3967     25.1734
          2      25.1734    734.7707    -18.3967          25.1734    740.4711    -18.3967
          3      18.3967    -25.1734    734.7707          18.3967    -25.1734    740.4711
          (     734.7707     65.3551     -1.0000 ) (     740.4711     65.3551     -1.0000 )
   26     1     734.7707     18.3967    -25.1734         740.4711     18.3967    -25.1734
          2      25.1734    734.7707     18.3967          25.1734    740.4711     18.3967
          3     -18.3967     25.1734    734.7707         -18.3967     25.1734    740.4711
          (     734.7707     65.3551     -1.0000 ) (     740.4711     65.3551     -1.0000 )
   27     1     734.7707    -18.3967    -25.1734         740.4711    -18.3967    -25.1734
          2     -25.1734    734.7707    -18.3967         -25.1734    740.4711    -18.3967
          3     -18.3967    -25.1734    734.7707         -18.3967    -25.1734    740.4711
          (     734.7707     65.3551     -1.0000 ) (     740.4711     65.3551     -1.0000 )
   28     1     734.7707    -18.3967     25.1734         740.4711    -18.3967     25.1734
          2     -25.1734    734.7707     18.3967         -25.1734    740.4711     18.3967
          3      18.3967     25.1734    734.7707          18.3967     25.1734    740.4711
          (     734.7707     65.3551     -1.0000 ) (     740.4711     65.3551     -1.0000 )
   29     1     698.1670      0.0000     22.3405         703.8674      0.0000     22.3405
          2      -0.0000    738.4974     -0.0000          -0.0000    744.1978     -0.0000
          3      23.8147      0.0000    701.1412          23.8147      0.0000    706.8416
          (     712.6019     61.9688     -0.4927 ) (     718.3023     61.9688     -0.4927 )
   30     1     738.4974     -0.0000      0.0000         744.1978     -0.0000      0.0000
          2       0.0000    701.1412     23.8147           0.0000    706.8416     23.8147
          3       0.0000     22.3405    698.1670           0.0000     22.3405    703.8674
          (     712.6019     61.9688     -0.4927 ) (     718.3023     61.9688     -0.4927 )
   31     1     701.1412    -23.8147      0.0000         706.8416    -23.8147     -0.0000
          2     -22.3405    698.1670      0.0000         -22.3405    703.8674     -0.0000
          3       0.0000     -0.0000    738.4974           0.0000     -0.0000    744.1978
          (     712.6019     61.9688     -0.4927 ) (     718.3023     61.9688     -0.4927 )
   32     1     738.4974     -0.0000      0.0000         744.1978     -0.0000      0.0000
          2       0.0000    701.1412    -23.8147           0.0000    706.8416    -23.8147
          3       0.0000    -22.3405    698.1670           0.0000    -22.3405    703.8674
          (     712.6019     61.9688     -0.4927 ) (     718.3023     61.9688     -0.4927 )
   33     1     701.1412     23.8147     -0.0000         706.8416     23.8147     -0.0000
          2      22.3405    698.1670      0.0000          22.3405    703.8674     -0.0000
          3      -0.0000      0.0000    738.4974          -0.0000      0.0000    744.1978
          (     712.6019     61.9688     -0.4927 ) (     718.3023     61.9688     -0.4927 )
   34     1     698.1670     -0.0000    -22.3405         703.8674     -0.0000    -22.3405
          2      -0.0000    738.4974      0.0000          -0.0000    744.1978      0.0000
          3     -23.8147     -0.0000    701.1412         -23.8147     -0.0000    706.8416
          (     712.6019     61.9688     -0.4927 ) (     718.3023     61.9688     -0.4927 )
   35     1     698.1670     -0.0000     22.3405         703.8674     -0.0000     22.3405
          2       0.0000    738.4974     -0.0000           0.0000    744.1978     -0.0000
          3      23.8147      0.0000    701.1412          23.8147      0.0000    706.8416
          (     712.6019     61.9688     -0.4927 ) (     718.3023     61.9688     -0.4927 )
   36     1     738.4974     -0.0000      0.0000         744.1978     -0.0000      0.0000
          2       0.0000    701.1412     23.8147           0.0000    706.8416     23.8147
          3      -0.0000     22.3405    698.1670          -0.0000     22.3405    703.8674
          (     712.6019     61.9688     -0.4927 ) (     718.3023     61.9688     -0.4927 )
   37     1     701.1412    -23.8147      0.0000         706.8416    -23.8147      0.0000
          2     -22.3405    698.1670     -0.0000         -22.3405    703.8674     -0.0000
          3       0.0000      0.0000    738.4974           0.0000      0.0000    744.1978
          (     712.6019     61.9688     -0.4927 ) (     718.3023     61.9688     -0.4927 )
   38     1     738.4974     -0.0000      0.0000         744.1978     -0.0000      0.0000
          2       0.0000    701.1412    -23.8147           0.0000    706.8416    -23.8147
          3       0.0000    -22.3405    698.1670           0.0000    -22.3405    703.8674
          (     712.6019     61.9688     -0.4927 ) (     718.3023     61.9688     -0.4927 )
   39     1     701.1412     23.8147      0.0000         706.8416     23.8147     -0.0000
          2      22.3405    698.1670      0.0000          22.3405    703.8674     -0.0000
          3       0.0000      0.0000    738.4974           0.0000      0.0000    744.1978
          (     712.6019     61.9688     -0.4927 ) (     718.3023     61.9688     -0.4927 )
   40     1     698.1670     -0.0000    -22.3405         703.8674     -0.0000    -22.3405
          2      -0.0000    738.4974      0.0000          -0.0000    744.1978      0.0000
          3     -23.8147     -0.0000    701.1412         -23.8147     -0.0000    706.8416
          (     712.6019     61.9688     -0.4927 ) (     718.3023     61.9688     -0.4927 )
```

The susceptibility's mean is -178.8. For a cell of 472.1 Å³ that is -0.629×10⁻⁶ by volume, so the sample's own field adds −(8π/3) × (-0.629) = 5.27 ppm. Atom 1's tensor without that term has the diagonal -181.71, -181.41, -172.04, whose mean is -178.39. With the term, and averaged over like atoms, O1 has -173.12 ppm. Like atoms differ by at most 0.00 ppm before they are averaged.

| Site | σ₁₁ | σ₂₂ | σ₃₃ | Isotropic |
| --- | --- | --- | --- | --- |
| O1 | -281.3 | -143.7 | -94.4 | -173.1 |
| Sc1 | 696.5 | 761.8 | 761.8 | 740.0 |
| Sc2 | 681.8 | 728.0 | 743.8 | 717.9 |

| Site | Atoms | Isotropic shielding (ppm) | Span (ppm) | Skew |
| --- | --- | --- | --- | --- |
| O1 | 24 | -172.5 ± 0.7 | 186.9 ± 0.1 | -0.47 |
| Sc1 | 4 | 740.8 ± 0.7 | 65.5 ± 0.1 | -1.00 |
| Sc2 | 12 | 718.6 ± 0.8 | 61.9 ± <0.1 | -0.49 |

### Pd, a competing phase

It has no shieldings, since it has next to no gap in r²SCAN.

### Shifts

O's mean shielding in ThO2 is -391.2 ppm, so O1 has a shift of -391.2 − (4.3) = -395.5 ppm. The others follow in the same way. With VASP's other approximation to the susceptibility, the sample's own field would move Th4Sc2Pd2O13's shifts from ThO2 by +2.5 ppm. With VASP's other approximation to the susceptibility, the sample's own field would move Th4Sc2Pd2O13's shifts from Sc2O3 by -3.8 ppm.

| Element | Reference | Its mean shielding (ppm) |
| --- | --- | --- |
| O | ThO2 | -391.2 |
| Sc | Sc2O3 | 724.2 |
| Th | ThO2 | 7984.5 |

| Phase | Site | Reference | Shift (ppm) |
| --- | --- | --- | --- |
| F3-1 | O1 | ThO2 | -395.5 ± 0.6 |
| F3-1 | O2 | ThO2 | -476.4 ± 1.5 |
| F3-1 | O3 | ThO2 | -9.0 ± 0.7 |
| F3-1 | O4 | ThO2 | -341.2 ± 0.1 |
| F3-1 | O5 | ThO2 | -54.9 ± 0.7 |
| F3-1 | O6 | ThO2 | -213.9 ± 1.1 |
| F3-1 | O7 | ThO2 | -38.1 ± 1.2 |
| Sc2O3 | O1 | ThO2 | -218.7 ± 0.7 |
| F3-1 | Sc1 | Sc2O3 | +3.9 ± 1.4 |
| Sc2O3 | Sc1 | Sc2O3 | -16.6 ± <0.1 |
| Sc2O3 | Sc2 | Sc2O3 | +5.5 ± <0.1 |
| F3-1 | Th1 | ThO2 | +83.9 ± 3.0 |
| F3-1 | Th2 | ThO2 | +130.9 ± 0.3 |

### Pictures

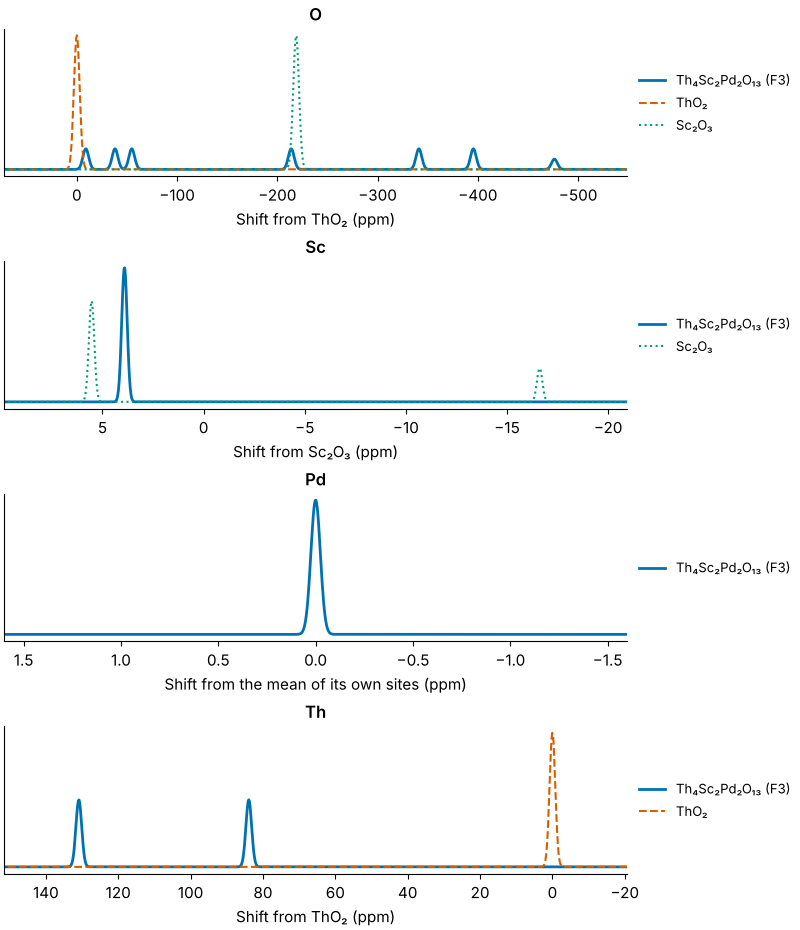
The isotropic NMR lines of Th4Sc2Pd2O13 (F3) and of its competing phases, as fast spinning would leave them, in r²SCAN-L. Areas follow the numbers of atoms. The widths are only for drawing, and quadrupolar shifts and broadening are left out.

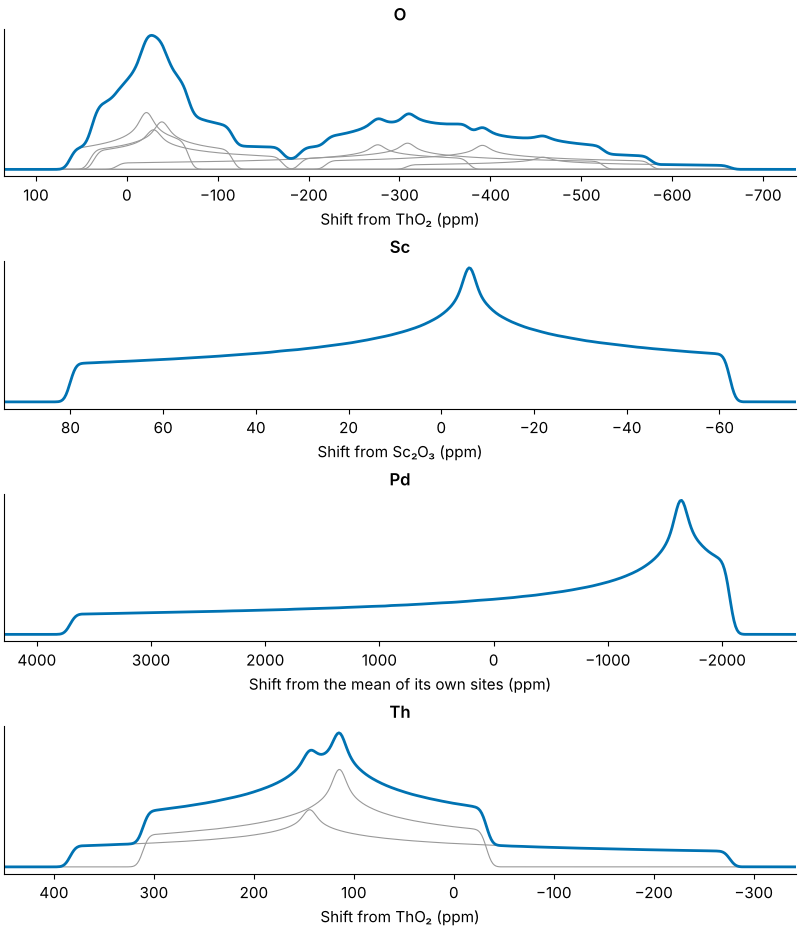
The lines of a powder of Th4Sc2Pd2O13 (F3-1) at rest, from the shieldings' anisotropy alone. Thick lines are the sums, and thin ones single sites. Quadrupolar and dipolar broadening are left out.

Each is the whole time from the start to the converged result. Like runs can differ several times over from one machine to another.

```
```

## Core-level photoemission of Th4Sc2Pd2O13, polymorph F3

A core electron's binding energy is the cost of taking it out, and has two parts. The first is the depth of its level in the ground state, which follows the electrostatic potential at the atom. The second is the energy that the other electrons gain as they screen the hole. The second's change between crystals can outweigh the first's, so both are calculated. What the hole adds to the depth is E(hole) − E(ground) + the level in that supercell + the images' correction, or in a metal less the Fermi level in place of that correction. Softer PAW files move the zero of all levels, so a supercell's level differs from that in the crystal's own cell.

The depths come from the crystal's own cell, in r²SCAN at a cutoff of 500 eV, on the structure that r²SCAN+rVV10 relaxed. They are repeated in LAK, a meta-GGA of another design, for an error bar. A level includes exchange and correlation, and feels the potential over its own shell, so its shifts differ from shell to shell, and from those of the electrostatic potential at the core. The holes are made one at a time in supercells, in the same functional at 450 eV with the atoms held, and with softer PAW files for the atoms that only screen. They are made on sites that are picked to differ in depth and in neighbours, and each other site takes the screening of the one that is most like it in both.

Every energy with a hole holds a constant of that atom's PAW file, so the sums below aren't binding energies, and only their differences between crystals or sites have meaning. Each crystal's energies are counted from its own valence top, or from its Fermi level if it has no gap. A spectrometer counts from the Fermi level, whose place in a gap depends on the sample, so a measurement would shift all of one insulator's lines together, and their spacings are the safer test. Spin–orbit partners, multiplets and satellites aren't calculated.

Ordering of polymorph F3: F3-1, C2, 21 atoms, standing for orderings with 100% of the polymorph's weight at 300 K. Taken as metals: ScPd6O8, Pd.

For reference, ThO2, ScPd6O8, Sc2O3 and Pd are relaxed in the same way and put through the same calculation. They made up the lowest mixture of competing phases at 0 K in the learned potential of the structure search. DFT may favour another mixture, so a sample that split could hold other phases, with other spectra.

### Th4Sc2Pd2O13, polymorph F3, ordering F3-1

Within 0.02 Å its space group is C2, and its cell of 21 atoms has these vectors in Å, which fix x, y and z: a₁ = (0.0000, -3.8993, 0.0000); a₂ = (-8.3865, 1.9497, 0.0085); a₃ = (1.3206, 0.0000, -8.5588). Each atom's number in VASP's tables for this cell (a supercell has its own), its site and its fractional coordinates are:

```
  1 O1    0.28029 0.65812 0.55247
  2 O1    0.62218 0.34188 0.44753
  3 O2    0.49405 0.00000 0.50000
  4 O3    0.59168 0.15029 0.97305
  5 O3    0.44139 0.84971 0.02695
  6 O4    0.22232 0.40609 0.68367
  7 O5    0.88152 0.74675 0.79545
  8 O6    0.04840 0.06368 0.73975
  9 O4    0.81623 0.59391 0.31633
 10 O7    0.29549 0.54485 0.11061
 11 O6    0.98472 0.93632 0.26025
 12 O7    0.75064 0.45515 0.88939
 13 O5    0.13477 0.25325 0.20455
 14 Sc1   0.29010 0.48672 0.33860
 15 Sc1   0.80339 0.51329 0.66140
 16 Pd1   0.12588 0.80302 0.41670
 17 Pd1   0.32286 0.19698 0.58330
 18 Th1   0.56786 0.09436 0.23795
 19 Th2   0.16748 0.30448 0.93249
 20 Th2   0.86301 0.69553 0.06751
 21 Th1   0.47350 0.90564 0.76205
```

(This table is printed above, under “NMR shieldings of Th4Sc2Pd2O13, polymorph F3”.)

The ground state in r²SCAN, on a 6×3×3 mesh, where the highest filled level is at 5.8569 and the lowest empty one at 8.2649 eV. Its core levels, by atom, are:

```
       N       E                     dE             d eps       ncg     rms          rms(c)
DAV:  12    -0.512781827752E+03   -0.10097E-05   -0.34563E-06  4320   0.229E-02
   1 F= -.51278183E+03 E0= -.51278183E+03  d E =-.140297E-55

the core state eigenenergies are
   1-  1s   -511.8459
   2-  1s   -511.8459
   3-  1s   -512.3640
   4-  1s   -511.3623
   5-  1s   -511.3623
   6-  1s   -511.6478
   7-  1s   -511.5416
   8-  1s   -511.9343
   9-  1s   -511.6478
  10-  1s   -511.3582
  11-  1s   -511.9343
  12-  1s   -511.3582
  13-  1s   -511.5416
  14-  1s  -4427.5522  2s   -475.3790  2p   -389.7655
  15-  1s  -4427.5521  2s   -475.3790  2p   -389.7655
  16-  1s -24261.6445  2s  -3559.4446  2p  -3196.3438  3s   -646.3339  3p   -525.7229
       3d   -334.0719
  17-  1s -24261.6445  2s  -3559.4446  2p  -3196.3438  3s   -646.3338  3p   -525.7229
       3d   -334.0719
  18-  1s-110238.6742  2s -20481.1900  2p -17140.7174  3s  -5147.8666  3p  -4213.3596
       3d  -3379.4041  4s  -1298.9838  4p   -992.2168  4d   -674.6618  4f   -335.1917
       5s   -279.4869  5p   -185.6560  5d    -83.9606
  19-  1s-110237.9390  2s -20480.4617  2p -17139.9886  3s  -5147.1537  3p  -4212.6474
       3d  -3378.6898  4s  -1298.2963  4p   -991.5324  4d   -673.9792  4f   -334.5091
       5s   -278.8439  5p   -185.0239  5d    -83.3476
  20-  1s-110237.9390  2s -20480.4617  2p -17139.9885  3s  -5147.1537  3p  -4212.6474
       3d  -3378.6898  4s  -1298.2963  4p   -991.5323  4d   -673.9791  4f   -334.5091
       5s   -278.8439  5p   -185.0239  5d    -83.3475
  21-  1s-110238.6742  2s -20481.1900  2p -17140.7174  3s  -5147.8666  3p  -4213.3596
       3d  -3379.4041  4s  -1298.9838  4p   -992.2167  4d   -674.6618  4f   -335.1917
       5s   -279.4869  5p   -185.6560  5d    -83.9606
```

The ground state in LAK, on a 6×3×3 mesh, where the highest filled level is at 6.0118 and the lowest empty one at 8.6237 eV. Its core levels, by atom, are:

```
       N       E                     dE             d eps       ncg     rms          rms(c)
DAV:  12     0.117574702708E+03    0.15472E-05   -0.94146E-06  4712   0.251E-02
   1 F= 0.11757470E+03 E0= 0.11757470E+03  d E =-.102231E-15

the core state eigenenergies are
   1-  1s   -512.1910
   2-  1s   -512.1868
   3-  1s   -512.6562
   4-  1s   -511.7445
   5-  1s   -511.7411
   6-  1s   -511.9922
   7-  1s   -511.9324
   8-  1s   -512.2928
   9-  1s   -511.9904
  10-  1s   -511.7471
  11-  1s   -512.2909
  12-  1s   -511.7444
  13-  1s   -511.9336
  14-  1s  -4435.0059  2s   -478.8459  2p   -393.4797
  15-  1s  -4435.0042  2s   -478.8442  2p   -393.4780
  16-  1s -24282.1477  2s  -3570.6193  2p  -3208.5312  3s   -650.7651  3p   -530.1315
       3d   -338.6456
  17-  1s -24282.1476  2s  -3570.6192  2p  -3208.5311  3s   -650.7650  3p   -530.1314
       3d   -338.6455
  18-  1s-110274.5690  2s -20506.6177  2p -17169.1440  3s  -5160.1120  3p  -4226.3957
       3d  -3393.8530  4s  -1305.0893  4p   -998.2217  4d   -680.9171  4f   -341.2418
       5s   -282.4843  5p   -188.3355  5d    -86.2553
  19-  1s-110273.8200  2s -20505.8760  2p -17168.4017  3s  -5159.3863  3p  -4225.6707
       3d  -3393.1258  4s  -1304.3897  4p   -997.5253  4d   -680.2225  4f   -340.5473
       5s   -281.8302  5p   -187.6923  5d    -85.6316
  20-  1s-110273.8200  2s -20505.8760  2p -17168.4017  3s  -5159.3863  3p  -4225.6707
       3d  -3393.1258  4s  -1304.3897  4p   -997.5253  4d   -680.2225  4f   -340.5473
       5s   -281.8302  5p   -187.6923  5d    -85.6316
  21-  1s-110274.5690  2s -20506.6177  2p -17169.1440  3s  -5160.1120  3p  -4226.3957
       3d  -3393.8530  4s  -1305.0893  4p   -998.2217  4d   -680.9170  4f   -341.2418
       5s   -282.4843  5p   -188.3355  5d    -86.2553
```

A level's depth is the highest filled level less its own energy:

| Site | Shell | Depth in r²SCAN (eV) | Depth in LAK (eV) |
| --- | --- | --- | --- |
| O1 | 1s | 517.703 | 518.201 |
| O2 | 1s | 518.221 | 518.668 |
| O3 | 1s | 517.219 | 517.755 |
| O4 | 1s | 517.505 | 518.003 |
| O5 | 1s | 517.399 | 517.945 |
| O6 | 1s | 517.791 | 518.304 |
| O7 | 1s | 517.215 | 517.758 |
| Sc1 | 2p | 395.622 | 399.491 |
| Pd1 | 3d | 339.929 | 344.657 |
| Th1 | 4f | 341.049 | 347.254 |
| Th2 | 4f | 340.366 | 346.559 |

Its holes are made in a supercell of 63 atoms, in which a hole's images lie at least 9.5 Å away. The electron leaves the cell, whose charge a uniform background cancels.

The charge's images are screened by the electrons' permittivity, which r²SCAN gives, for independent particles and at zero frequency, as:

```
  frequency dependent      REAL DIELECTRIC FUNCTION (independent particle, no local field effects) density-density
     E(ev)        X           Y           Z
  ------------------------------------------------
    0.000000    5.960766    5.082273    5.271744
```

Only the diagonal is shown and used.

With it, Ewald's sum for a point charge in this supercell gives 0.404 eV, which the images have taken off the hole's energy and is added back.

A hole in O1's 1s shell, on a 2×2×2 mesh. The settings with the hole are below, and then the last cycles without it and with it.

```
ENCUT = 450
LREAL = Auto
NBANDS = 262
ISMEAR = 0
SIGMA = 0.03
METAGGA = R2SCAN
ICORELEVEL = 2
CLNT = 1
CLN = 1
CLL = 0
CLZ = 1
NELECT = 504.0

       N       E                     dE             d eps       ncg     rms          rms(c)
DAV:   9    -0.153179419538E+04    0.78752E-05   -0.16567E-03  5488   0.105E-01    0.491E-02
DAV:  10    -0.153179419722E+04   -0.18380E-05   -0.17610E-04  2720   0.513E-02
   1 F= -.15317942E+04 E0= -.15317942E+04  d E =-.131585E-32
the core state eigenenergies are
   1-  1s   -512.7490

       N       E                     dE             d eps       ncg     rms          rms(c)
DAV:  14    -0.166505962353E+04    0.17660E-03   -0.18135E-03  6000   0.118E-01    0.130E-01
DAV:  15    -0.166505958790E+04    0.35632E-04   -0.16482E-04  3232   0.453E-02
   1 F= -.16650596E+04 E0= -.16650596E+04  d E =-.205334E-46
```

VASP's list of core levels for the supercell without the hole has it at -512.7490 eV. So the hole adds (-1665.060) − (-1531.794) + (-512.749) + 0.404 = -645.610 eV to the level's depth.

A hole in O2's 1s shell, on a 2×2×2 mesh. The settings with the hole are below, and then the last cycles without it and with it.

```
ENCUT = 450
LREAL = Auto
NBANDS = 262
ISMEAR = 0
SIGMA = 0.03
METAGGA = R2SCAN
ICORELEVEL = 2
CLNT = 1
CLN = 1
CLL = 0
CLZ = 1
NELECT = 504.0

       N       E                     dE             d eps       ncg     rms          rms(c)
DAV:   9    -0.153179509254E+04   -0.14351E-04   -0.22830E-03  5984   0.117E-01    0.521E-02
DAV:  10    -0.153179509756E+04   -0.50275E-05   -0.18123E-04  2736   0.544E-02
   1 F= -.15317951E+04 E0= -.15317951E+04  d E =-.754265E-33
the core state eigenenergies are
   1-  1s   -513.2790

       N       E                     dE             d eps       ncg     rms          rms(c)
DAV:  14    -0.166468153514E+04    0.15312E-03   -0.23921E-03  5416   0.131E-01    0.112E-01
DAV:  15    -0.166468149662E+04    0.38526E-04   -0.57205E-04  4632   0.735E-02
   1 F= -.16646815E+04 E0= -.16646815E+04  d E =-.220483E-11
```

VASP's list of core levels for the supercell without the hole has it at -513.2790 eV. So the hole adds (-1664.681) − (-1531.795) + (-513.279) + 0.404 = -645.761 eV to the level's depth.

A hole in O3's 1s shell, on a 2×2×2 mesh. The settings with the hole are below, and then the last cycles without it and with it.

```
ENCUT = 450
LREAL = Auto
NBANDS = 262
ISMEAR = 0
SIGMA = 0.03
METAGGA = R2SCAN
ICORELEVEL = 2
CLNT = 1
CLN = 1
CLL = 0
CLZ = 1
NELECT = 504.0

       N       E                     dE             d eps       ncg     rms          rms(c)
DAV:   9    -0.153179185715E+04   -0.42668E-04   -0.19587E-03  5840   0.111E-01    0.527E-02
DAV:  10    -0.153179185061E+04    0.65388E-05   -0.16243E-04  2648   0.523E-02
   1 F= -.15317919E+04 E0= -.15317919E+04  d E =-.213173E-39
the core state eigenenergies are
   1-  1s   -512.2678

       N       E                     dE             d eps       ncg     rms          rms(c)
DAV:  13    -0.166525342672E+04   -0.42801E-04   -0.11322E-03  5384   0.814E-02    0.188E-01
DAV:  14    -0.166525347073E+04   -0.44019E-04   -0.42113E-04  4016   0.571E-02
   1 F= -.16652535E+04 E0= -.16652535E+04  d E =-.291582E-46
```

VASP's list of core levels for the supercell without the hole has it at -512.2678 eV. So the hole adds (-1665.253) − (-1531.792) + (-512.268) + 0.404 = -645.325 eV to the level's depth.

A hole in O4's 1s shell, on a 2×2×2 mesh. The settings with the hole are below, and then the last cycles without it and with it.

```
ENCUT = 450
LREAL = Auto
NBANDS = 262
ISMEAR = 0
SIGMA = 0.03
METAGGA = R2SCAN
ICORELEVEL = 2
CLNT = 1
CLN = 1
CLL = 0
CLZ = 1
NELECT = 504.0

       N       E                     dE             d eps       ncg     rms          rms(c)
DAV:   9    -0.153179238667E+04   -0.96225E-05   -0.18652E-03  5672   0.112E-01    0.486E-02
DAV:  10    -0.153179238905E+04   -0.23812E-05   -0.17822E-04  2744   0.536E-02
   1 F= -.15317924E+04 E0= -.15317924E+04  d E =-.946312E-33
the core state eigenenergies are
   1-  1s   -512.5582

       N       E                     dE             d eps       ncg     rms          rms(c)
DAV:  14    -0.166515406924E+04    0.63077E-03   -0.24586E-03  6544   0.140E-01    0.255E-01
DAV:  15    -0.166515401932E+04    0.49923E-04   -0.24896E-04  3720   0.461E-02
   1 F= -.16651540E+04 E0= -.16651540E+04  d E =-.302339E-39
```

VASP's list of core levels for the supercell without the hole has it at -512.5582 eV. So the hole adds (-1665.154) − (-1531.792) + (-512.558) + 0.404 = -645.516 eV to the level's depth.

A hole in O6's 1s shell, on a 2×2×2 mesh. The settings with the hole are below, and then the last cycles without it and with it.

```
ENCUT = 450
LREAL = Auto
NBANDS = 262
ISMEAR = 0
SIGMA = 0.03
METAGGA = R2SCAN
ICORELEVEL = 2
CLNT = 1
CLN = 1
CLL = 0
CLZ = 1
NELECT = 504.0

       N       E                     dE             d eps       ncg     rms          rms(c)
DAV:   9    -0.153179167979E+04   -0.32276E-04   -0.23074E-03  5968   0.119E-01    0.544E-02
DAV:  10    -0.153179167913E+04    0.65631E-06   -0.17487E-04  2728   0.533E-02
   1 F= -.15317917E+04 E0= -.15317917E+04  d E =-.476424E-34
the core state eigenenergies are
   1-  1s   -512.8405

       N       E                     dE             d eps       ncg     rms          rms(c)
DAV:  14    -0.166480546085E+04    0.20048E-03   -0.13077E-03  5096   0.103E-01    0.132E-01
DAV:  15    -0.166480547330E+04   -0.12450E-04   -0.28197E-04  3736   0.551E-02
   1 F= -.16648055E+04 E0= -.16648055E+04  d E =-.823908E-35
```

VASP's list of core levels for the supercell without the hole has it at -512.8405 eV. So the hole adds (-1664.805) − (-1531.792) + (-512.841) + 0.404 = -645.450 eV to the level's depth.

A hole in O7's 1s shell, on a 2×2×2 mesh. The settings with the hole are below, and then the last cycles without it and with it.

```
ENCUT = 450
LREAL = Auto
NBANDS = 262
ISMEAR = 0
SIGMA = 0.03
METAGGA = R2SCAN
ICORELEVEL = 2
CLNT = 1
CLN = 1
CLL = 0
CLZ = 1
NELECT = 504.0

       N       E                     dE             d eps       ncg     rms          rms(c)
DAV:   9    -0.153179189908E+04   -0.25290E-04   -0.17259E-03  5584   0.107E-01    0.488E-02
DAV:  10    -0.153179189661E+04    0.24726E-05   -0.14792E-04  2576   0.506E-02
   1 F= -.15317919E+04 E0= -.15317919E+04  d E =-.180825E-33
the core state eigenenergies are
   1-  1s   -512.2672

       N       E                     dE             d eps       ncg     rms          rms(c)
DAV:  14    -0.166516243468E+04   -0.84632E-04   -0.33087E-04  3280   0.576E-02    0.178E-01
DAV:  15    -0.166516243763E+04   -0.29517E-05   -0.24300E-04  3520   0.467E-02
   1 F= -.16651624E+04 E0= -.16651624E+04  d E =-.144123E-30
```

VASP's list of core levels for the supercell without the hole has it at -512.2672 eV. So the hole adds (-1665.162) − (-1531.792) + (-512.267) + 0.404 = -645.233 eV to the level's depth.

A hole in Sc1's 2p shell, on a 2×2×2 mesh. The settings with the hole are below, and then the last cycles without it and with it.

```
ENCUT = 450
LREAL = Auto
NBANDS = 262
ISMEAR = 0
SIGMA = 0.03
METAGGA = R2SCAN
ICORELEVEL = 2
CLNT = 2
CLN = 2
CLL = 1
CLZ = 1
NELECT = 504.0

       N       E                     dE             d eps       ncg     rms          rms(c)
DAV:  10    -0.153433200727E+04   -0.42283E-04   -0.32043E-03  5680   0.142E-01    0.113E-01
DAV:  11    -0.153433196568E+04    0.41590E-04   -0.23888E-04  3146   0.810E-02
   1 F= -.15343320E+04 E0= -.15343320E+04  d E =-.322431E-36
the core state eigenenergies are
  40-  1s  -4428.2359  2s   -476.0825  2p   -390.4668

       N       E                     dE             d eps       ncg     rms          rms(c)
DAV:  12    -0.174224315605E+04   -0.14806E-03   -0.12585E-03  6936   0.960E-02    0.111E-01
DAV:  13    -0.174224310532E+04    0.50732E-04   -0.18146E-04  2672   0.825E-02
   1 F= -.17422431E+04 E0= -.17422431E+04  d E =-.156838E-17
```

VASP's list of core levels for the supercell without the hole has it at -390.4668 eV. So the hole adds (-1742.243) − (-1534.332) + (-390.467) + 0.404 = -597.974 eV to the level's depth.

A hole in Pd1's 3d shell, on a 2×2×2 mesh. The settings with the hole are below, and then the last cycles without it and with it.

```
ENCUT = 450
LREAL = Auto
NBANDS = 266
ISMEAR = 0
SIGMA = 0.03
NELECT = 512.0
METAGGA = R2SCAN
ICORELEVEL = 2
CLNT = 3
CLN = 3
CLL = 2
CLZ = 1

       N       E                     dE             d eps       ncg     rms          rms(c)
DAV:   9    -0.153033658083E+04    0.49421E-04   -0.12083E-03  5720   0.138E-01    0.830E-02
DAV:  10    -0.153033658478E+04   -0.39492E-05   -0.31943E-04  3728   0.706E-02
   1 F= -.15303366E+04 E0= -.15303366E+04  d E =-.945134E-36
the core state eigenenergies are
  46-  1s -24262.3651  2s  -3560.1817  2p  -3197.0781  3s   -647.1056  3p   -526.4946
       3d   -334.8410

       N       E                     dE             d eps       ncg     rms          rms(c)
DAV:  16    -0.191870841385E+04   -0.51605E-04   -0.14747E-03  5848   0.123E-01    0.113E-01
DAV:  17    -0.191870838961E+04    0.24248E-04   -0.27574E-04  3440   0.758E-02
   1 F= -.19187084E+04 E0= -.19187084E+04  d E =-.256225E-34
```

VASP's list of core levels for the supercell without the hole has it at -334.8410 eV. So the hole adds (-1918.708) − (-1530.337) + (-334.841) + 0.404 = -722.809 eV to the level's depth.

A hole in Th1's 4f shell, on a 2×2×2 mesh. The settings with the hole are below, and then the last cycles without it and with it.

```
ENCUT = 450
LREAL = Auto
NBANDS = 262
ISMEAR = 0
SIGMA = 0.03
METAGGA = R2SCAN
ICORELEVEL = 2
CLNT = 4
CLN = 4
CLL = 3
CLZ = 1
NELECT = 504.0

       N       E                     dE             d eps       ncg     rms          rms(c)
DAV:   9    -0.153180366295E+04   -0.66526E-04   -0.13700E-03  5568   0.900E-02    0.504E-02
DAV:  10    -0.153180365277E+04    0.10176E-04   -0.11882E-04  2400   0.447E-02
   1 F= -.15318037E+04 E0= -.15318037E+04  d E =-.254865E-33
the core state eigenenergies are
  52-  1s-110239.4616  2s -20481.9771  2p -17141.5046  3s  -5148.6536  3p  -4214.1466
       3d  -3380.1911  4s  -1299.7707  4p   -993.0036  4d   -675.4486  4f   -335.9785
       5s   -280.2735  5p   -186.4426  5d    -84.7471

       N       E                     dE             d eps       ncg     rms          rms(c)
DAV:  56    -0.160785038618E+04    0.13131E-03   -0.54658E-04  4472   0.648E-02    0.387E-01
DAV:  57    -0.160785034001E+04    0.46166E-04   -0.31951E-04  3472   0.644E-02
   1 F= -.16078503E+04 E0= -.16078503E+04  d E =-.314962E-34
```

VASP's list of core levels for the supercell without the hole has it at -335.9785 eV. So the hole adds (-1607.850) − (-1531.804) + (-335.978) + 0.404 = -411.621 eV to the level's depth.

A hole in Th2's 4f shell, on a 2×2×2 mesh. The settings with the hole are below, and then the last cycles without it and with it.

```
ENCUT = 450
LREAL = Auto
NBANDS = 262
ISMEAR = 0
SIGMA = 0.03
METAGGA = R2SCAN
ICORELEVEL = 2
CLNT = 4
CLN = 4
CLL = 3
CLZ = 1
NELECT = 504.0

       N       E                     dE             d eps       ncg     rms          rms(c)
DAV:   9    -0.153180366295E+04   -0.66526E-04   -0.13700E-03  5568   0.900E-02    0.504E-02
DAV:  10    -0.153180365277E+04    0.10175E-04   -0.11882E-04  2400   0.447E-02
   1 F= -.15318037E+04 E0= -.15318037E+04  d E =-.254865E-33
the core state eigenenergies are
  52-  1s-110238.7279  2s -20481.2504  2p -17140.7773  3s  -5147.9423  3p  -4213.4360
       3d  -3379.4784  4s  -1299.0848  4p   -992.3209  4d   -674.7677  4f   -335.2976
       5s   -279.6323  5p   -185.8123  5d    -84.1359

       N       E                     dE             d eps       ncg     rms          rms(c)
DAV:  68    -0.160834250310E+04   -0.72254E-03   -0.74194E-03  6352   0.213E-01    0.125E-01
DAV:  69    -0.160834246172E+04    0.41381E-04   -0.42576E-04  4056   0.654E-02
   1 F= -.16083425E+04 E0= -.16083425E+04  d E =-.137864E-12
```

VASP's list of core levels for the supercell without the hole has it at -335.2976 eV. So the hole adds (-1608.342) − (-1531.804) + (-335.298) + 0.404 = -411.432 eV to the level's depth.

| Site | Depth (eV) | Hole taken from | What it adds (eV) | Sum (eV) |
| --- | --- | --- | --- | --- |
| O1 | 517.703 | O1 | -645.610 | -127.907 |
| O2 | 518.221 | O2 | -645.761 | -127.540 |
| O3 | 517.219 | O3 | -645.325 | -128.106 |
| O4 | 517.505 | O4 | -645.516 | -128.011 |
| O5 | 517.399 | O7 | -645.233 | -127.835 |
| O6 | 517.791 | O6 | -645.450 | -127.659 |
| O7 | 517.215 | O7 | -645.233 | -128.018 |
| Sc1 | 395.622 | Sc1 | -597.974 | -202.351 |
| Pd1 | 339.929 | Pd1 | -722.809 | -382.880 |
| Th1 | 341.049 | Th1 | -411.621 | -70.572 |
| Th2 | 340.366 | Th2 | -411.432 | -71.066 |

### ThO2, a competing phase

Within 0.02 Å its space group is Fm-3m, and its cell of 3 atoms has these vectors in Å, which fix x, y and z: a₁ = (0.0000, 2.7948, 2.7948); a₂ = (2.7948, 0.0000, 2.7948); a₃ = (2.7948, 2.7948, 0.0000). Each atom's number in VASP's tables for this cell (a supercell has its own), its site and its fractional coordinates are:

```
  1 O1    0.25000 0.25000 0.25000
  2 O1    0.75000 0.75000 0.75000
  3 Th1   0.50000 0.50000 0.50000
```

| Site | Atoms in the cell | Neighbours (within 1.2 times either atom's nearest, as they are or scaled by covalent radii, with no atom but hydrogen between; a cation among anions lists only those) |
| --- | --- | --- |
| O1 | 2 | 4 Th at 2.42 Å; 6 O at 2.79 Å |
| Th1 | 1 | 8 O at 2.42 Å |

The ground state in r²SCAN, on a 7×7×7 mesh, where the highest filled level is at 4.9382 and the lowest empty one at 9.9396 eV. Its core levels, by atom, are:

```
       N       E                     dE             d eps       ncg     rms          rms(c)
DAV:   7    -0.981174318471E+02   -0.23040E-06   -0.53269E-06  1808   0.155E-02
   1 F= -.98117432E+02 E0= -.98117432E+02  d E =-.341605E-44

the core state eigenenergies are
   1-  1s   -511.4058
   2-  1s   -511.4058
   3-  1s-110238.2748  2s -20480.7954  2p -17140.3224  3s  -5147.4794  3p  -4212.9726
       3d  -3379.0164  4s  -1298.6057  4p   -991.8397  4d   -674.2854  4f   -334.8155
       5s   -279.1247  5p   -185.2973  5d    -83.6079
```

The ground state in LAK, on a 7×7×7 mesh, where the highest filled level is at 5.1437 and the lowest empty one at 10.2385 eV. Its core levels, by atom, are:

```
       N       E                     dE             d eps       ncg     rms          rms(c)
DAV:   8     0.291543747851E+02    0.52787E-06   -0.36639E-06  1984   0.120E-02
   1 F= 0.29154375E+02 E0= 0.29154375E+02  d E =-.620027E-17

the core state eigenenergies are
   1-  1s   -511.7890
   2-  1s   -511.7890
   3-  1s-110274.1556  2s -20506.2093  2p -17168.7352  3s  -5159.7113  3p  -4225.9952
       3d  -3393.4518  4s  -1304.6979  4p   -997.8314  4d   -680.5276  4f   -340.8525
       5s   -282.1094  5p   -187.9640  5d    -85.8898
```

A level's depth is the highest filled level less its own energy:

| Site | Shell | Depth in r²SCAN (eV) | Depth in LAK (eV) |
| --- | --- | --- | --- |
| O1 | 1s | 516.344 | 516.933 |
| Th1 | 4f | 339.754 | 345.996 |

Its holes are made in a supercell of 39 atoms, in which a hole's images lie at least 8.8 Å away. The electron leaves the cell, whose charge a uniform background cancels.

The charge's images are screened by the electrons' permittivity, which r²SCAN gives, for independent particles and at zero frequency, as:

```
  frequency dependent      REAL DIELECTRIC FUNCTION (independent particle, no local field effects) density-density
     E(ev)        X           Y           Z          XY          YZ          ZX
  --------------------------------------------------------------------------------------------------------------
    0.000000    4.516754    4.516754    4.516754   -0.000000   -0.000000    0.000000
```

With it, Ewald's sum for a point charge in this supercell gives 0.555 eV, which the images have taken off the hole's energy and is added back.

A hole in O1's 1s shell, on a 3×3×3 mesh. The settings with the hole are below, and then the last cycles without it and with it.

```
ENCUT = 450
LREAL = Auto
NBANDS = 164
ISMEAR = 0
SIGMA = 0.03
METAGGA = R2SCAN
ICORELEVEL = 2
CLNT = 1
CLN = 1
CLL = 0
CLZ = 1
NELECT = 312.0

       N       E                     dE             d eps       ncg     rms          rms(c)
DAV:   8    -0.127548626148E+04    0.67140E-04   -0.13704E-03  2560   0.141E-01    0.196E-01
DAV:   9    -0.127548626230E+04   -0.81709E-06   -0.93897E-05  1280   0.493E-02
   1 F= -.12754863E+04 E0= -.12754863E+04  d E =-.377741E-19
the core state eigenenergies are
   1-  1s   -512.0557

       N       E                     dE             d eps       ncg     rms          rms(c)
DAV:  12    -0.140919784421E+04   -0.26221E-04   -0.52694E-04  2400   0.736E-02    0.197E-01
DAV:  13    -0.140919783025E+04    0.13968E-04   -0.13702E-04  1560   0.406E-02
   1 F= -.14091978E+04 E0= -.14091978E+04  d E =-.103047E-26
```

VASP's list of core levels for the supercell without the hole has it at -512.0557 eV. So the hole adds (-1409.198) − (-1275.486) + (-512.056) + 0.555 = -645.212 eV to the level's depth.

The hole in Th1 gave nothing, since the electrons didn't settle.

| Site | Depth (eV) | Hole taken from | What it adds (eV) | Sum (eV) |
| --- | --- | --- | --- | --- |
| O1 | 516.344 | O1 | -645.212 | -128.868 |

### ScPd6O8, a competing phase

Within 0.02 Å its space group is Fm-3m, and its cell of 15 atoms has these vectors in Å, which fix x, y and z: a₁ = (0.0000, 4.7247, 4.7247); a₂ = (4.7247, 0.0000, 4.7247); a₃ = (4.7247, 4.7247, 0.0000). Each atom's number in VASP's tables for this cell (a supercell has its own), its site and its fractional coordinates are:

```
  1 O1    0.63629 0.63629 0.09112
  2 O1    0.36371 0.90888 0.36371
  3 O1    0.63629 0.09112 0.63629
  4 O1    0.36371 0.36371 0.36371
  5 O1    0.09112 0.63629 0.63629
  6 O1    0.63629 0.63629 0.63629
  7 O1    0.90888 0.36371 0.36371
  8 O1    0.36371 0.36371 0.90888
  9 Sc1   0.50000 0.50000 0.50000
 10 Pd1   0.00000 0.50000 0.50000
 11 Pd1   0.50000 0.00000 0.50000
 12 Pd1   0.00000 0.00000 0.50000
 13 Pd1   0.50000 0.00000 0.00000
 14 Pd1   0.00000 0.50000 0.00000
 15 Pd1   0.50000 0.50000 0.00000
```

| Site | Atoms in the cell | Neighbours (within 1.2 times either atom's nearest, as they are or scaled by covalent radii, with no atom but hydrogen between; a cation among anions lists only those) |
| --- | --- | --- |
| O1 | 8 | 3 Pd at 1.99 Å; 1 Sc at 2.23 Å |
| Sc1 | 1 | 8 O at 2.23 Å |
| Pd1 | 6 | 4 O at 1.99 Å |

The ground state in r²SCAN, on a 6×6×6 mesh, where the Fermi level is at 4.2132 eV. Its core levels, by atom, are:

```
       N       E                     dE             d eps       ncg     rms          rms(c)
DAV:   9    -0.207674851349E+03    0.40016E-06   -0.14522E-06  2414   0.156E-02
   1 F= -.20767485E+03 E0= -.20765517E+03  d E =-.393550E-01

the core state eigenenergies are
   1-  1s   -514.8596
   2-  1s   -514.8596
   3-  1s   -514.8596
   4-  1s   -514.8596
   5-  1s   -514.8596
   6-  1s   -514.8596
   7-  1s   -514.8596
   8-  1s   -514.8596
   9-  1s  -4430.0053  2s   -477.9049  2p   -392.2854
  10-  1s -24263.7149  2s  -3561.5147  2p  -3198.4139  3s   -648.4033  3p   -527.7924
       3d   -336.1416
  11-  1s -24263.7149  2s  -3561.5147  2p  -3198.4139  3s   -648.4033  3p   -527.7924
       3d   -336.1416
  12-  1s -24263.7149  2s  -3561.5147  2p  -3198.4139  3s   -648.4033  3p   -527.7924
       3d   -336.1416
  13-  1s -24263.7149  2s  -3561.5147  2p  -3198.4139  3s   -648.4033  3p   -527.7924
       3d   -336.1416
  14-  1s -24263.7149  2s  -3561.5147  2p  -3198.4139  3s   -648.4033  3p   -527.7924
       3d   -336.1416
  15-  1s -24263.7149  2s  -3561.5147  2p  -3198.4139  3s   -648.4033  3p   -527.7924
       3d   -336.1416
```

The ground state in LAK, on a 6×6×6 mesh, where the Fermi level is at 4.3828 eV. Its core levels, by atom, are:

```
       N       E                     dE             d eps       ncg     rms          rms(c)
DAV:  10     0.949640338846E+02    0.13489E-05   -0.30746E-06  2448   0.182E-02
   1 F= 0.94964034E+02 E0= 0.94983098E+02  d E =-.381286E-01

the core state eigenenergies are
   1-  1s   -515.1306
   2-  1s   -515.1306
   3-  1s   -515.1306
   4-  1s   -515.1306
   5-  1s   -515.1306
   6-  1s   -515.1306
   7-  1s   -515.1306
   8-  1s   -515.1306
   9-  1s  -4437.3994  2s   -481.3123  2p   -395.9407
  10-  1s -24284.2570  2s  -3572.7320  2p  -3210.6438  3s   -652.8756  3p   -532.2420
       3d   -340.7565
  11-  1s -24284.2570  2s  -3572.7320  2p  -3210.6438  3s   -652.8756  3p   -532.2420
       3d   -340.7565
  12-  1s -24284.2572  2s  -3572.7322  2p  -3210.6440  3s   -652.8758  3p   -532.2422
       3d   -340.7567
  13-  1s -24284.2570  2s  -3572.7320  2p  -3210.6438  3s   -652.8756  3p   -532.2420
       3d   -340.7565
  14-  1s -24284.2570  2s  -3572.7320  2p  -3210.6438  3s   -652.8756  3p   -532.2420
       3d   -340.7565
  15-  1s -24284.2572  2s  -3572.7322  2p  -3210.6440  3s   -652.8758  3p   -532.2422
       3d   -340.7567
```

A level's depth is the Fermi level less its own energy:

| Site | Shell | Depth in r²SCAN (eV) | Depth in LAK (eV) |
| --- | --- | --- | --- |
| O1 | 1s | 519.073 | 519.513 |
| Sc1 | 2p | 396.499 | 400.324 |
| Pd1 | 3d | 340.355 | 345.139 |

Its holes are made in a supercell of 60 atoms, in which a hole's images lie at least 9.4 Å away. It has no gap, so the electron stays in the cell, at the Fermi level.

A hole in O1's 1s shell, on a 4×4×4 mesh. The settings with the hole are below, and then the last cycles without it and with it.

```
ENCUT = 450
LREAL = Auto
NBANDS = 265
ISMEAR = 0
SIGMA = 0.1
METAGGA = R2SCAN
ICORELEVEL = 2
CLNT = 1
CLN = 1
CLL = 0
CLZ = 1
NELECT = 477.0

       N       E                     dE             d eps       ncg     rms          rms(c)
DAV:  11    -0.855634705527E+03    0.39139E-04   -0.69455E-04 13698   0.927E-02    0.818E-02
DAV:  12    -0.855634684435E+03    0.21091E-04   -0.26373E-04  7893   0.643E-02
   1 F= -.85563468E+03 E0= -.85555725E+03  d E =-.154865E+00
the core state eigenenergies are
   1-  1s   -515.1306

       N       E                     dE             d eps       ncg     rms          rms(c)
DAV:  13    -0.982764825148E+03    0.95314E-04   -0.40385E-04 14742   0.952E-02    0.708E-02
DAV:  14    -0.982764848393E+03   -0.23245E-04   -0.52296E-04 14715   0.664E-02
   1 F= -.98276485E+03 E0= -.98270439E+03  d E =-.120921E+00
```

VASP's list of core levels for the supercell without the hole has it at -515.1306 eV, and that run has its Fermi level at 4.1018 eV. So the hole adds (-982.704) − (-855.557) + (-515.131) − (4.102) = -646.380 eV to the level's depth.

A hole in Sc1's 2p shell, on a 4×4×4 mesh. The settings with the hole are below, and then the last cycles without it and with it.

```
ENCUT = 450
LREAL = Auto
NBANDS = 265
ISMEAR = 0
SIGMA = 0.1
METAGGA = R2SCAN
ICORELEVEL = 2
CLNT = 2
CLN = 2
CLL = 1
CLZ = 1
NELECT = 477.0

       N       E                     dE             d eps       ncg     rms          rms(c)
DAV:   9    -0.858175525833E+03   -0.11458E-04   -0.10415E-03  9300   0.140E-01    0.555E-02
DAV:  10    -0.858175518589E+03    0.72441E-05   -0.93946E-05  4766   0.489E-02
   1 F= -.85817552E+03 E0= -.85809809E+03  d E =-.154853E+00
the core state eigenenergies are
  33-  1s  -4430.0389  2s   -477.9593  2p   -392.3376

       N       E                     dE             d eps       ncg     rms          rms(c)
DAV:  13    -0.106017251795E+04   -0.15019E-04   -0.66426E-04  8442   0.983E-02    0.672E-02
DAV:  14    -0.106017251608E+04    0.18669E-05   -0.85244E-05  4818   0.656E-02
   1 F= -.10601725E+04 E0= -.10601042E+04  d E =-.136585E+00
```

VASP's list of core levels for the supercell without the hole has it at -392.3376 eV, and that run has its Fermi level at 4.1531 eV. So the hole adds (-1060.104) − (-858.098) + (-392.338) − (4.153) = -598.497 eV to the level's depth.

A hole in Pd1's 3d shell, on a 4×4×4 mesh. The settings with the hole are below, and then the last cycles without it and with it.

```
ENCUT = 450
LREAL = Auto
NBANDS = 269
ISMEAR = 0
SIGMA = 0.1
NELECT = 485.0
METAGGA = R2SCAN
ICORELEVEL = 2
CLNT = 3
CLN = 3
CLL = 2
CLZ = 1

       N       E                     dE             d eps       ncg     rms          rms(c)
DAV:  14    -0.854181203991E+03    0.73901E-04   -0.35621E-04 11760   0.735E-02    0.835E-02
DAV:  15    -0.854181216179E+03   -0.12188E-04   -0.90731E-05  7664   0.473E-02
   1 F= -.85418122E+03 E0= -.85410374E+03  d E =-.154949E+00
the core state eigenenergies are
  37-  1s -24263.7817  2s  -3561.5975  2p  -3198.4939  3s   -648.5192  3p   -527.9082
       3d   -336.2549

       N       E                     dE             d eps       ncg     rms          rms(c)
DAV:  17    -0.123762130578E+04    0.49170E-03   -0.19570E-03 20144   0.232E-01    0.107E-01
DAV:  18    -0.123762128370E+04    0.22075E-04   -0.35916E-04 14184   0.819E-02
   1 F= -.12376213E+04 E0= -.12375600E+04  d E =-.122633E+00
```

VASP's list of core levels for the supercell without the hole has it at -336.2549 eV, and that run has its Fermi level at 4.0637 eV. So the hole adds (-1237.560) − (-854.104) + (-336.255) − (4.064) = -723.775 eV to the level's depth.

| Site | Depth (eV) | Hole taken from | What it adds (eV) | Sum (eV) |
| --- | --- | --- | --- | --- |
| O1 | 519.073 | O1 | -646.380 | -127.307 |
| Sc1 | 396.499 | Sc1 | -598.497 | -201.998 |
| Pd1 | 340.355 | Pd1 | -723.775 | -383.420 |

### Sc2O3, a competing phase

Within 0.02 Å its space group is Ia-3, and its cell of 40 atoms has these vectors in Å, which fix x, y and z: a₁ = (-4.9054, 4.9054, 4.9054); a₂ = (4.9054, -4.9054, 4.9054); a₃ = (4.9054, 4.9054, -4.9054). Each atom's number in VASP's tables for this cell (a supercell has its own), its site and its fractional coordinates are:

(This output is printed above, under “NMR shieldings of Th4Sc2Pd2O13, polymorph F3”.)

(This table is printed above, under “NMR shieldings of Th4Sc2Pd2O13, polymorph F3”.)

The ground state in r²SCAN, on a 4×4×4 mesh, where the highest filled level is at 4.7169 and the lowest empty one at 9.1623 eV. Its core levels, by atom, are:

```
       N       E                     dE             d eps       ncg     rms          rms(c)
DAV:  11    -0.520707912389E+03    0.72389E-07   -0.59964E-06  2432   0.305E-02
   1 F= -.52070791E+03 E0= -.52070791E+03  d E =-.395931E-11

the core state eigenenergies are
   1-  1s   -511.5610
   2-  1s   -511.5610
   3-  1s   -511.5610
   4-  1s   -511.5610
   5-  1s   -511.5610
   6-  1s   -511.5610
   7-  1s   -511.5610
   8-  1s   -511.5610
   9-  1s   -511.5610
  10-  1s   -511.5610
  11-  1s   -511.5610
  12-  1s   -511.5610
  13-  1s   -511.5610
  14-  1s   -511.5610
  15-  1s   -511.5610
  16-  1s   -511.5610
  17-  1s   -511.5610
  18-  1s   -511.5610
  19-  1s   -511.5610
  20-  1s   -511.5610
  21-  1s   -511.5610
  22-  1s   -511.5610
  23-  1s   -511.5610
  24-  1s   -511.5610
  25-  1s  -4427.1995  2s   -475.1263  2p   -389.5029
  26-  1s  -4427.1995  2s   -475.1263  2p   -389.5029
  27-  1s  -4427.1995  2s   -475.1263  2p   -389.5029
  28-  1s  -4427.1995  2s   -475.1263  2p   -389.5029
  29-  1s  -4427.1564  2s   -475.0577  2p   -389.4366
  30-  1s  -4427.1564  2s   -475.0577  2p   -389.4366
  31-  1s  -4427.1564  2s   -475.0577  2p   -389.4366
  32-  1s  -4427.1564  2s   -475.0577  2p   -389.4366
  33-  1s  -4427.1564  2s   -475.0577  2p   -389.4366
  34-  1s  -4427.1564  2s   -475.0577  2p   -389.4366
  35-  1s  -4427.1564  2s   -475.0577  2p   -389.4366
  36-  1s  -4427.1564  2s   -475.0577  2p   -389.4366
  37-  1s  -4427.1564  2s   -475.0577  2p   -389.4366
  38-  1s  -4427.1564  2s   -475.0577  2p   -389.4366
  39-  1s  -4427.1564  2s   -475.0577  2p   -389.4366
  40-  1s  -4427.1564  2s   -475.0577  2p   -389.4366
```

The ground state in LAK, on a 4×4×4 mesh, where the highest filled level is at 4.8905 and the lowest empty one at 9.5132 eV. Its core levels, by atom, are:

```
       N       E                     dE             d eps       ncg     rms          rms(c)
DAV:  14    -0.326050217278E+03   -0.75591E-05   -0.68640E-06  2432   0.305E-02
   1 F= -.32605022E+03 E0= -.32605022E+03  d E =-.315203E-40

the core state eigenenergies are
   1-  1s   -511.9918
   2-  1s   -511.9918
   3-  1s   -511.9919
   4-  1s   -511.9919
   5-  1s   -511.9919
   6-  1s   -511.9918
   7-  1s   -511.9918
   8-  1s   -511.9918
   9-  1s   -511.9919
  10-  1s   -511.9919
  11-  1s   -511.9919
  12-  1s   -511.9918
  13-  1s   -511.9918
  14-  1s   -511.9918
  15-  1s   -511.9919
  16-  1s   -511.9919
  17-  1s   -511.9919
  18-  1s   -511.9918
  19-  1s   -511.9918
  20-  1s   -511.9918
  21-  1s   -511.9919
  22-  1s   -511.9919
  23-  1s   -511.9919
  24-  1s   -511.9918
  25-  1s  -4434.6662  2s   -478.6048  2p   -393.2297
  26-  1s  -4434.6662  2s   -478.6048  2p   -393.2297
  27-  1s  -4434.6663  2s   -478.6049  2p   -393.2298
  28-  1s  -4434.6662  2s   -478.6048  2p   -393.2297
  29-  1s  -4434.6191  2s   -478.5351  2p   -393.1618
  30-  1s  -4434.6191  2s   -478.5351  2p   -393.1618
  31-  1s  -4434.6191  2s   -478.5351  2p   -393.1618
  32-  1s  -4434.6191  2s   -478.5351  2p   -393.1618
  33-  1s  -4434.6191  2s   -478.5351  2p   -393.1618
  34-  1s  -4434.6191  2s   -478.5351  2p   -393.1618
  35-  1s  -4434.6191  2s   -478.5351  2p   -393.1618
  36-  1s  -4434.6191  2s   -478.5351  2p   -393.1618
  37-  1s  -4434.6191  2s   -478.5351  2p   -393.1618
  38-  1s  -4434.6191  2s   -478.5351  2p   -393.1618
  39-  1s  -4434.6191  2s   -478.5351  2p   -393.1618
  40-  1s  -4434.6191  2s   -478.5351  2p   -393.1618
```

A level's depth is the highest filled level less its own energy:

| Site | Shell | Depth in r²SCAN (eV) | Depth in LAK (eV) |
| --- | --- | --- | --- |
| O1 | 1s | 516.278 | 516.882 |
| Sc1 | 2p | 394.220 | 398.120 |
| Sc2 | 2p | 394.154 | 398.052 |

Its holes are made in a supercell of 40 atoms, in which a hole's images lie at least 8.5 Å away. The electron leaves the cell, whose charge a uniform background cancels.

The charge's images are screened by the electrons' permittivity, which r²SCAN gives, for independent particles and at zero frequency, as:

```
  frequency dependent      REAL DIELECTRIC FUNCTION (independent particle, no local field effects) density-density
     E(ev)        X           Y           Z          XY          YZ          ZX
  --------------------------------------------------------------------------------------------------------------
    0.000000    4.292203    4.292203    4.292203    0.000000    0.000000   -0.000000
```

With it, Ewald's sum for a point charge in this supercell gives 0.622 eV, which the images have taken off the hole's energy and is added back.

A hole in O1's 1s shell, on a 3×3×3 mesh. The settings with the hole are below, and then the last cycles without it and with it.

```
ENCUT = 450
LREAL = Auto
NBANDS = 168
ISMEAR = 0
SIGMA = 0.03
METAGGA = R2SCAN
ICORELEVEL = 2
CLNT = 1
CLN = 1
CLL = 0
CLZ = 1
NELECT = 320.0

       N       E                     dE             d eps       ncg     rms          rms(c)
DAV:   7    -0.479785222678E+03    0.33092E-04   -0.62368E-04  5488   0.925E-02    0.172E-02
DAV:   8    -0.479785224928E+03   -0.22499E-05   -0.37044E-05  2688   0.477E-02
   1 F= -.47978522E+03 E0= -.47978522E+03  d E =-.490495E-38
the core state eigenenergies are
   1-  1s   -514.1292

       N       E                     dE             d eps       ncg     rms          rms(c)
DAV:  14    -0.611274663606E+03    0.38607E-04   -0.67689E-04  5288   0.116E-01    0.435E-02
DAV:  15    -0.611274652476E+03    0.11130E-04   -0.33012E-04  4912   0.597E-02
   1 F= -.61127465E+03 E0= -.61127465E+03  d E =-.257405E-27
```

VASP's list of core levels for the supercell without the hole has it at -514.1292 eV. So the hole adds (-611.275) − (-479.785) + (-514.129) + 0.622 = -644.996 eV to the level's depth.

A hole in Sc2's 2p shell, on a 3×3×3 mesh. The settings with the hole are below, and then the last cycles without it and with it.

```
ENCUT = 450
LREAL = Auto
NBANDS = 168
ISMEAR = 0
SIGMA = 0.03
METAGGA = R2SCAN
ICORELEVEL = 2
CLNT = 2
CLN = 2
CLL = 1
CLZ = 1
NELECT = 320.0

       N       E                     dE             d eps       ncg     rms          rms(c)
DAV:   7    -0.482345567364E+03    0.58484E-04   -0.62657E-04  4216   0.107E-01    0.229E-02
DAV:   8    -0.482345570161E+03   -0.27964E-05   -0.73089E-05  2104   0.714E-02
   1 F= -.48234557E+03 E0= -.48234557E+03  d E =-.131914E-35
the core state eigenenergies are
  25-  1s  -4429.4521  2s   -477.3735  2p   -391.7501

       N       E                     dE             d eps       ncg     rms          rms(c)
DAV:  13    -0.688635195284E+03   -0.37913E-04   -0.46600E-04  3808   0.854E-02    0.482E-02
DAV:  14    -0.688635192191E+03    0.30934E-05   -0.15939E-04  2704   0.117E-01
   1 F= -.68863519E+03 E0= -.68863519E+03  d E =-.519583E-36
```

VASP's list of core levels for the supercell without the hole has it at -391.7501 eV. So the hole adds (-688.635) − (-482.346) + (-391.750) + 0.622 = -597.417 eV to the level's depth.

| Site | Depth (eV) | Hole taken from | What it adds (eV) | Sum (eV) |
| --- | --- | --- | --- | --- |
| O1 | 516.278 | O1 | -644.996 | -128.718 |
| Sc1 | 394.220 | Sc2 | -597.417 | -203.198 |
| Sc2 | 394.154 | Sc2 | -597.417 | -203.264 |

### Pd, a competing phase

Within 0.02 Å its space group is Fm-3m, and its cell of 1 atom has these vectors in Å, which fix x, y and z: a₁ = (0.0000, 1.9459, 1.9459); a₂ = (1.9459, 0.0000, 1.9459); a₃ = (1.9459, 1.9459, 0.0000). Each atom's number in VASP's tables for this cell (a supercell has its own), its site and its fractional coordinates are:

```
  1 Pd1   0.00000 0.00000 0.00000
```

| Site | Atoms in the cell | Neighbours (within 1.2 times either atom's nearest, as they are or scaled by covalent radii, with no atom but hydrogen between; a cation among anions lists only those) |
| --- | --- | --- |
| Pd1 | 1 | 12 Pd at 2.75 Å |

The ground state in r²SCAN, on a 15×15×15 mesh, where the Fermi level is at 8.2537 eV. Its core levels, by atom, are:

```
       N       E                     dE             d eps       ncg     rms          rms(c)
DAV:   8    -0.214714915791E+02   -0.19628E-06   -0.34549E-08  2960   0.278E-03
   1 F= -.21471492E+02 E0= -.21466520E+02  d E =-.994345E-02

the core state eigenenergies are
   1-  1s -24259.5361  2s  -3557.2895  2p  -3194.1928  3s   -644.1518  3p   -523.5407
       3d   -331.8902
```

The ground state in LAK, on a 15×15×15 mesh, where the Fermi level is at 8.5993 eV. Its core levels, by atom, are:

```
       N       E                     dE             d eps       ncg     rms          rms(c)
DAV:  10     0.259308878383E+02   -0.59899E-08   -0.90367E-09  2408   0.218E-03
   1 F= 0.25930888E+02 E0= 0.25935800E+02  d E =-.982366E-02

the core state eigenenergies are
   1-  1s -24279.7459  2s  -3568.1603  2p  -3206.0749  3s   -648.2825  3p   -527.6489
       3d   -336.1641
```

A level's depth is the Fermi level less its own energy:

| Site | Shell | Depth in r²SCAN (eV) | Depth in LAK (eV) |
| --- | --- | --- | --- |
| Pd1 | 3d | 340.144 | 344.763 |

Its holes are made in a supercell of 27 atoms, in which a hole's images lie at least 8.3 Å away. It has no gap, so the electron stays in the cell, at the Fermi level.

A hole in Pd1's 3d shell, on a 5×5×5 mesh. The settings with the hole are below, and then the last cycles without it and with it.

```
ENCUT = 450
LREAL = Auto
NBANDS = 152
ISMEAR = 0
SIGMA = 0.1
NELECT = 279.0
METAGGA = R2SCAN
ICORELEVEL = 2
CLNT = 1
CLN = 3
CLL = 2
CLZ = 1

       N       E                     dE             d eps       ncg     rms          rms(c)
DAV:  16    -0.618216935422E+03    0.45902E-04   -0.13298E-04  3832   0.142E-01    0.425E-02
DAV:  17    -0.618216935165E+03    0.25661E-06   -0.90466E-05  4032   0.330E-02
   1 F= -.61821694E+03 E0= -.61807013E+03  d E =-.293603E+00
the core state eigenenergies are
   1-  1s -24258.1576  2s  -3555.9274  2p  -3192.8281  3s   -642.8221  3p   -522.2111
       3d   -330.5581

       N       E                     dE             d eps       ncg     rms          rms(c)
DAV:  14    -0.100249461070E+04   -0.57489E-04   -0.54655E-04  6640   0.700E-02    0.451E-02
DAV:  15    -0.100249462078E+04   -0.10083E-04   -0.18059E-05  3264   0.224E-02
   1 F= -.10024946E+04 E0= -.10023619E+04  d E =-.265404E+00
```

VASP's list of core levels for the supercell without the hole has it at -330.5581 eV, and that run has its Fermi level at 9.5620 eV. So the hole adds (-1002.362) − (-618.070) + (-330.558) − (9.562) = -724.412 eV to the level's depth.

| Site | Depth (eV) | Hole taken from | What it adds (eV) | Sum (eV) |
| --- | --- | --- | --- | --- |
| Pd1 | 340.144 | Pd1 | -724.412 | -384.268 |

### Shifts

The mean of O's sums in ThO2, weighted by atoms, is -128.868 eV. So O1's line lies at -127.907 − (-128.868) = +0.96 eV from it. The column without the hole is the same difference of the depths alone, and the error bar is how much that changes in LAK.

| Element | Reference | Mean of its sums (eV) |
| --- | --- | --- |
| O | ThO2 | -128.868 |
| Sc | ScPd6O8 | -201.998 |
| Pd | ScPd6O8 | -383.420 |
| Th | F3-1 itself, for want of another | -70.819 |

| Line | Phase | Site | Atoms | Reference | Shift (eV) | That shell's level, without the hole (eV) | Own hole |
| --- | --- | --- | --- | --- | --- | --- | --- |
| O 1s | F3-1 | O1 | 2 | ThO2 | +0.96 ± 0.09 | +1.36 | yes |
| O 1s | F3-1 | O2 | 1 | ThO2 | +1.33 ± 0.14 | +1.88 | yes |
| O 1s | F3-1 | O3 | 2 | ThO2 | +0.76 ± 0.05 | +0.88 | yes |
| O 1s | F3-1 | O4 | 2 | ThO2 | +0.86 ± 0.09 | +1.16 | yes |
| O 1s | F3-1 | O5 | 2 | ThO2 | +1.03 ± 0.04 | +1.05 | no |
| O 1s | F3-1 | O6 | 2 | ThO2 | +1.21 ± 0.08 | +1.45 | yes |
| O 1s | F3-1 | O7 | 2 | ThO2 | +0.85 ± 0.05 | +0.87 | yes |
| O 1s | ScPd6O8 | O1 | 8 | ThO2 | +1.56 ± 0.15 | +2.73 | yes |
| O 1s | Sc2O3 | O1 | 24 | ThO2 | +0.15 ± 0.02 | -0.07 | yes |
| Sc 2p | F3-1 | Sc1 | 2 | ScPd6O8 | -0.35 ± 0.04 | -0.88 | yes |
| Sc 2p | Sc2O3 | Sc1 | 4 | ScPd6O8 | -1.20 ± 0.08 | -2.28 | no |
| Sc 2p | Sc2O3 | Sc2 | 12 | ScPd6O8 | -1.27 ± 0.07 | -2.35 | yes |
| Pd 3d | F3-1 | Pd1 | 2 | ScPd6O8 | +0.54 ± 0.06 | -0.43 | yes |
| Pd 3d | Pd | Pd1 | 1 | ScPd6O8 | -0.85 ± 0.17 | -0.21 | yes |
| Th 4f | F3-1 | Th1 | 2 | F3-1's own mean | +0.25 ± 0.01 | +0.34 | yes |
| Th 4f | F3-1 | Th2 | 2 | F3-1's own mean | -0.25 ± 0.01 | -0.34 | yes |

The spacing of two elements' lines needs no valence top, and no correction for images while both holes stay compact, so its change from a competing phase is the surer mark. Its error bar is how much the same change, taken from the depths alone, differs in LAK.

| Lines | Phase | Competing phase | Difference of the mean sums (eV) | The same in the competing phase (eV) | Change (eV) |
| --- | --- | --- | --- | --- | --- |
| Sc 2p − O 1s | F3-1 | ScPd6O8 | -74.458 | -74.692 | +0.23 ± 0.03 |
| Sc 2p − O 1s | F3-1 | Sc2O3 | -74.458 | -74.529 | +0.07 ± 0.06 |
| Pd 3d − O 1s | F3-1 | ScPd6O8 | -254.986 | -256.113 | +1.13 ± 0.13 |
| Pd 3d − Sc 2p | F3-1 | ScPd6O8 | -180.528 | -181.422 | +0.89 ± 0.10 |

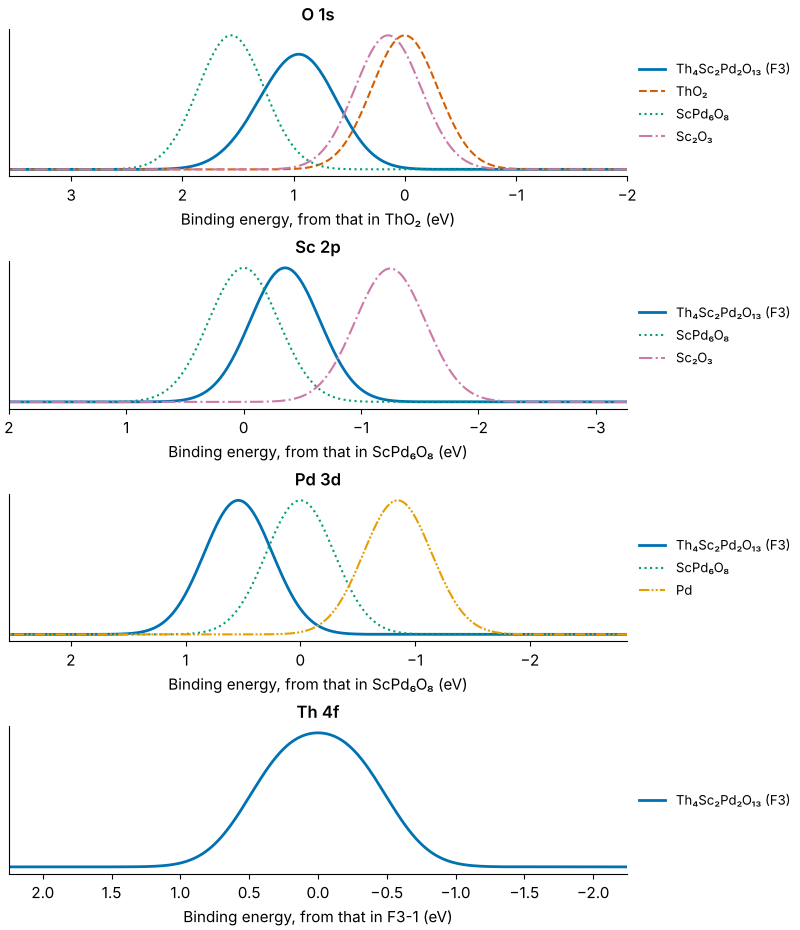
The core-level photoemission lines of Th4Sc2Pd2O13 (F3) and of its competing phases, with a core hole, in r²SCAN. Each crystal's energies are counted from its own valence top, or Fermi level if it has no gap, so unless both are metals, an offset between two crystals' lines includes the difference between those zeros. Each panel's zero is the mean line of the phase that its axis names. No competing phase is drawn for Th. Lines are drawn 0.7 eV wide, without spin–orbit partners or satellites.

Each is the whole time from the start to the converged result. Like runs can differ several times over from one machine to another.

```
```

## Valence photoemission of Th4Sc2Pd2O13, polymorph F3

An X-ray ejects a valence electron from close to a nucleus, where its orbital is much as in the free atom. So the spectrum is the density of filled states, with each element's s, p, d and f parts weighted by that atomic shell's cross-section: I(E) = Σ (σ/s) × D(E), with s the share that is explained below. The weights fall at different rates as the photons harden, so two photon energies tell the orbitals apart.

The states are from r²SCAN, at a cutoff of 500 eV, on the structure that r²SCAN+rVV10 relaxed, and are repeated in LAK, a meta-GGA of another design, for an error bar. Their energies are Kohn–Sham levels, which put localised bands at too small a binding energy. Spin–orbit splitting, satellites, lifetimes and the angle of emission are left out. Spectra are broadened to 0.6 eV at half height.

A cross-section is for a whole electron, while D(E) counts only the part of each state that lies inside the atoms' spheres. So each cross-section is divided by the share of the free atom's orbital that lies inside the same sphere. That is rough where the share is small, as for a cation's empty outer shells.

Nothing bound by more than 34 eV is shown, nor these shells, which lie near that limit or are frozen in the core: Th 6s.

Ordering of polymorph F3: F3-1, C2, 21 atoms, standing for orderings with 100% of the polymorph's weight at 300 K. Taken as metals: ScPd6O8, Pd.

For reference, ThO2, ScPd6O8, Sc2O3 and Pd are relaxed in the same way and put through the same calculation. They made up the lowest mixture of competing phases at 0 K in the learned potential of the structure search. DFT may favour another mixture, so a sample that split could hold other phases, with other spectra.

The cross-sections are calculated for free atoms in their ground configurations, in the Hartree–Fock–Slater model, without relativity. For each electron of a shell l they are σ = (4π²αω/3)[l R(l − 1)² + (l + 1) R(l + 1)²]/(2l + 1), with R the radial dipole integral to the continuum. Each orbital is given the cross-section of the element's outermost shell of that kind. Where the filled s or p shell beneath is in the valence too, states within 6 eV of that deep band's peak are given the deep shell's cross-section instead. A d or f part with no such shell in the valence is mostly the neighbours' tails, and gets no weight.

| Shell | Level in the free atom (eV) | Barns per electron at 1.5 keV | Barns per electron at 6 keV | Radius set for the sphere (Å) | Share inside it |
| --- | --- | --- | --- | --- | --- |
| O 2s | -29.2 | 934 | 18.3 | 0.85 | 0.85 |
| O 2p | -14.2 | 63.5 | 0.31 | 0.85 | 0.778 |
| Sc 4s | -5.9 | 209 | 8.92 | 1.45 | 0.264 |
| Sc 4p | -3.3 | 49.7 | 0.668 | 1.45 | 0.0837 |
| Sc 3p | -39.2 | 1440 | 19 | 1.45 | 0.995 |
| Sc 3d | -7.2 | 56.9 | 0.169 | 1.45 | 0.907 |
| Pd 5s | -5.5 | 189 | 12.7 | 1.39 | 0.24 |
| Pd 5p | -3.1 | 56.7 | 2.26 | 1.39 | 0.0542 |
| Pd 4d | -8.0 | 1670 | 18.5 | 1.39 | 0.926 |
| Th 7p | -2.9 | 80.9 | 6.14 | 1.45 | 0.0312 |
| Th 6p | -26.8 | 1330 | 101 | 1.45 | 0.913 |
| Th 6d | -7.0 | 811 | 38.4 | 1.45 | 0.605 |
| Th 5f | -16.8 | 3710 | 44.3 | 1.45 | 0.982 |
| Th 7s | -5.0 | 176 | 13.6 | 1.45 | 0.0904 |

### Th4Sc2Pd2O13, polymorph F3, ordering F3-1

In r²SCAN, on a 7×4×3 mesh, the highest filled level is at 5.8627 eV. The settings and the last cycles are below, and then, as a sample of VASP's projections, those of the highest filled band at the first k-point. The atoms are 13 O, 2 Sc, 2 Pd, 4 Th, in that order.

```
ENCUT = 500
ISMEAR = 0
SIGMA = 0.03
METAGGA = R2SCAN
LORBIT = 1
RWIGS = 0.85 1.45 1.39 1.45

       N       E                     dE             d eps       ncg     rms          rms(c)
DAV:   9    -0.512781194994E+03   -0.18179E-04   -0.34788E-04 16028   0.958E-02    0.283E-02
DAV:  10    -0.512781189394E+03    0.56003E-05   -0.15895E-05  7732   0.489E-02
   1 F= -.51278119E+03 E0= -.51278119E+03  d E =-.597615E-57

band    92 # energy    5.78626255 # occ.  2.00000000
ion      s     py     pz     px    dxy    dyz    dz2    dxz  x2-y2  fy3x2   fxyz   fyz2    fz3   fxz2   fzx2    fx3    tot
    1  0.000  0.010  0.000  0.013  0.000  0.000  0.000  0.000  0.000  0.000  0.000  0.000  0.000  0.000  0.000  0.000  0.024
    2  0.000  0.010  0.000  0.013  0.000  0.000  0.000  0.000  0.000  0.000  0.000  0.000  0.000  0.000  0.000  0.000  0.024
    3  0.000  0.000  0.088  0.016  0.000  0.000  0.000  0.000  0.000  0.000  0.000  0.000  0.000  0.000  0.000  0.000  0.104
    4  0.000  0.000  0.004  0.000  0.000  0.000  0.000  0.000  0.000  0.000  0.000  0.000  0.000  0.000  0.000  0.000  0.004
    5  0.000  0.000  0.004  0.000  0.000  0.000  0.000  0.000  0.000  0.000  0.000  0.000  0.000  0.000  0.000  0.000  0.004
    6  0.000  0.000  0.039  0.014  0.000  0.000  0.000  0.000  0.000  0.000  0.000  0.000  0.000  0.000  0.000  0.000  0.053
    7  0.000  0.002  0.001  0.000  0.000  0.000  0.000  0.000  0.000  0.000  0.000  0.000  0.000  0.000  0.000  0.000  0.003
    8  0.000  0.011  0.001  0.003  0.000  0.000  0.000  0.000  0.000  0.000  0.000  0.000  0.000  0.000  0.000  0.000  0.016
    9  0.000  0.000  0.039  0.014  0.000  0.000  0.000  0.000  0.000  0.000  0.000  0.000  0.000  0.000  0.000  0.000  0.053
   10  0.000  0.000  0.005  0.000  0.000  0.000  0.000  0.000  0.000  0.000  0.000  0.000  0.000  0.000  0.000  0.000  0.006
   11  0.000  0.011  0.001  0.003  0.000  0.000  0.000  0.000  0.000  0.000  0.000  0.000  0.000  0.000  0.000  0.000  0.016
   12  0.000  0.000  0.005  0.000  0.000  0.000  0.000  0.000  0.000  0.000  0.000  0.000  0.000  0.000  0.000  0.000  0.006
   13  0.000  0.002  0.001  0.000  0.000  0.000  0.000  0.000  0.000  0.000  0.000  0.000  0.000  0.000  0.000  0.000  0.003
   14  0.001  0.000  0.000  0.000  0.002  0.003  0.000  0.001  0.002  0.000  0.000  0.000  0.000  0.000  0.000  0.000  0.010
   15  0.001  0.000  0.000  0.000  0.002  0.003  0.000  0.001  0.002  0.000  0.000  0.000  0.000  0.000  0.000  0.000  0.010
   16  0.000  0.000  0.000  0.000  0.019  0.038  0.034  0.093  0.057  0.000  0.000  0.000  0.000  0.000  0.000  0.000  0.241
   17  0.000  0.000  0.000  0.000  0.019  0.038  0.034  0.093  0.057  0.000  0.000  0.000  0.000  0.000  0.000  0.000  0.241
   18  0.000  0.000  0.003  0.000  0.001  0.001  0.001  0.001  0.000  0.001  0.000  0.001  0.000  0.003  0.001  0.001  0.013
   19  0.000  0.000  0.001  0.000  0.000  0.001  0.000  0.001  0.000  0.000  0.000  0.000  0.000  0.002  0.002  0.000  0.007
   20  0.000  0.000  0.001  0.000  0.000  0.001  0.000  0.001  0.000  0.000  0.000  0.000  0.000  0.002  0.002  0.000  0.007
   21  0.000  0.000  0.003  0.000  0.001  0.001  0.001  0.001  0.000  0.001  0.000  0.001  0.000  0.003  0.001  0.001  0.013
tot    0.005  0.048  0.196  0.077  0.043  0.084  0.070  0.192  0.119  0.001  0.001  0.003  0.001  0.009  0.007  0.002  0.858
```

In LAK, on a 7×4×3 mesh, the highest filled level is at 6.0169 eV. The settings and the last cycles are below, and then, as a sample of VASP's projections, those of the highest filled band at the first k-point. The atoms are 13 O, 2 Sc, 2 Pd, 4 Th, in that order.

```
ENCUT = 500
ISMEAR = 0
SIGMA = 0.03
METAGGA = LAK
LORBIT = 1
RWIGS = 0.85 1.45 1.39 1.45

       N       E                     dE             d eps       ncg     rms          rms(c)
DAV:   9     0.117575257931E+03   -0.22598E-04   -0.94559E-04 17596   0.172E-01    0.479E-02
DAV:  10     0.117575248067E+03   -0.98640E-05   -0.79975E-05  9468   0.790E-02
   1 F= 0.11757525E+03 E0= 0.11757525E+03  d E =-.543285E-22

band    92 # energy    5.94543924 # occ.  2.00000000
ion      s     py     pz     px    dxy    dyz    dz2    dxz  x2-y2  fy3x2   fxyz   fyz2    fz3   fxz2   fzx2    fx3    tot
    1  0.000  0.010  0.000  0.012  0.000  0.000  0.000  0.000  0.000  0.000  0.000  0.000  0.000  0.000  0.000  0.000  0.023
    2  0.000  0.010  0.000  0.012  0.000  0.000  0.000  0.000  0.000  0.000  0.000  0.000  0.000  0.000  0.000  0.000  0.023
    3  0.000  0.000  0.092  0.014  0.000  0.000  0.000  0.000  0.000  0.000  0.000  0.000  0.000  0.000  0.000  0.000  0.106
    4  0.000  0.000  0.004  0.000  0.000  0.000  0.000  0.000  0.000  0.000  0.000  0.000  0.000  0.000  0.000  0.000  0.004
    5  0.000  0.000  0.004  0.000  0.000  0.000  0.000  0.000  0.000  0.000  0.000  0.000  0.000  0.000  0.000  0.000  0.004
    6  0.000  0.001  0.040  0.014  0.000  0.000  0.000  0.000  0.000  0.000  0.000  0.000  0.000  0.000  0.000  0.000  0.055
    7  0.000  0.002  0.001  0.000  0.000  0.000  0.000  0.000  0.000  0.000  0.000  0.000  0.000  0.000  0.000  0.000  0.003
    8  0.000  0.011  0.001  0.003  0.000  0.000  0.000  0.000  0.000  0.000  0.000  0.000  0.000  0.000  0.000  0.000  0.015
    9  0.000  0.001  0.040  0.014  0.000  0.000  0.000  0.000  0.000  0.000  0.000  0.000  0.000  0.000  0.000  0.000  0.055
   10  0.000  0.001  0.005  0.000  0.000  0.000  0.000  0.000  0.000  0.000  0.000  0.000  0.000  0.000  0.000  0.000  0.006
   11  0.000  0.011  0.001  0.003  0.000  0.000  0.000  0.000  0.000  0.000  0.000  0.000  0.000  0.000  0.000  0.000  0.015
   12  0.000  0.001  0.005  0.000  0.000  0.000  0.000  0.000  0.000  0.000  0.000  0.000  0.000  0.000  0.000  0.000  0.006
   13  0.000  0.002  0.001  0.000  0.000  0.000  0.000  0.000  0.000  0.000  0.000  0.000  0.000  0.000  0.000  0.000  0.003
   14  0.001  0.000  0.000  0.000  0.002  0.003  0.000  0.001  0.001  0.000  0.000  0.000  0.000  0.000  0.000  0.000  0.010
   15  0.001  0.000  0.000  0.000  0.002  0.003  0.000  0.001  0.001  0.000  0.000  0.000  0.000  0.000  0.000  0.000  0.010
   16  0.000  0.000  0.000  0.000  0.024  0.032  0.031  0.102  0.048  0.000  0.000  0.000  0.000  0.000  0.000  0.000  0.237
   17  0.000  0.000  0.000  0.000  0.024  0.032  0.031  0.103  0.048  0.000  0.000  0.000  0.000  0.000  0.000  0.000  0.238
   18  0.000  0.001  0.003  0.000  0.001  0.001  0.001  0.001  0.000  0.001  0.000  0.001  0.000  0.003  0.001  0.000  0.014
   19  0.000  0.000  0.001  0.000  0.000  0.001  0.000  0.001  0.000  0.000  0.000  0.000  0.000  0.002  0.002  0.000  0.007
   20  0.000  0.000  0.001  0.000  0.000  0.001  0.000  0.001  0.000  0.000  0.000  0.000  0.000  0.002  0.002  0.000  0.007
   21  0.000  0.001  0.003  0.000  0.001  0.001  0.001  0.001  0.000  0.001  0.000  0.001  0.000  0.003  0.001  0.000  0.014
tot    0.005  0.053  0.203  0.072  0.054  0.071  0.066  0.210  0.099  0.002  0.001  0.003  0.001  0.009  0.007  0.001  0.857
```

The filled states of r²SCAN, per eV and atom, summed from VASP's projections with a Gaussian of standard deviation 0.15 eV, and the two spectra in barns per eV and atom, are below. Rows with next to no filled states are left out.

| Binding energy (eV) | O s | O p | Sc s | Sc p | Sc d | Pd s | Pd p | Pd d | Th p | Th d | Th f | At 1.5 keV | At 6 keV |
| --- | --- | --- | --- | --- | --- | --- | --- | --- | --- | --- | --- | --- | --- |
| -0.4 | 0.000 | 0.001 | 0.000 | 0.000 | 0.000 | 0.000 | 0.000 | 0.002 | 0.000 | 0.000 | 0.000 | 45.9 | 0.601 |
| -0.2 | 0.000 | 0.024 | 0.000 | 0.000 | 0.001 | 0.000 | 0.000 | 0.039 | 0.001 | 0.001 | 0.001 | 163 | 2.13 |
| 0.0 | 0.000 | 0.101 | 0.000 | 0.001 | 0.004 | 0.003 | 0.001 | 0.172 | 0.003 | 0.002 | 0.005 | 381 | 4.95 |
| 0.2 | 0.001 | 0.181 | 0.001 | 0.003 | 0.010 | 0.009 | 0.002 | 0.336 | 0.004 | 0.003 | 0.007 | 635 | 8.23 |
| 0.4 | 0.001 | 0.256 | 0.002 | 0.004 | 0.017 | 0.010 | 0.003 | 0.474 | 0.006 | 0.005 | 0.010 | 790 | 10.3 |
| 0.6 | 0.001 | 0.215 | 0.002 | 0.003 | 0.014 | 0.012 | 0.002 | 0.403 | 0.005 | 0.004 | 0.010 | 759 | 10.2 |
| 0.8 | 0.001 | 0.166 | 0.001 | 0.001 | 0.007 | 0.014 | 0.001 | 0.279 | 0.006 | 0.004 | 0.009 | 610 | 8.78 |
| 1.0 | 0.001 | 0.223 | 0.001 | 0.002 | 0.006 | 0.011 | 0.001 | 0.180 | 0.009 | 0.004 | 0.011 | 462 | 7.74 |
| 1.2 | 0.001 | 0.396 | 0.001 | 0.003 | 0.007 | 0.003 | 0.002 | 0.080 | 0.018 | 0.008 | 0.020 | 378 | 7.7 |
| 1.4 | 0.001 | 0.526 | 0.001 | 0.003 | 0.011 | 0.001 | 0.003 | 0.068 | 0.024 | 0.011 | 0.028 | 364 | 8.37 |
| 1.6 | 0.001 | 0.556 | 0.001 | 0.003 | 0.014 | 0.001 | 0.004 | 0.076 | 0.025 | 0.012 | 0.031 | 379 | 8.95 |
| 1.8 | 0.002 | 0.544 | 0.001 | 0.003 | 0.016 | 0.001 | 0.005 | 0.071 | 0.024 | 0.013 | 0.033 | 390 | 9.16 |
| 2.0 | 0.002 | 0.557 | 0.001 | 0.004 | 0.019 | 0.001 | 0.006 | 0.068 | 0.023 | 0.014 | 0.035 | 397 | 9.28 |
| 2.2 | 0.003 | 0.565 | 0.002 | 0.005 | 0.021 | 0.001 | 0.007 | 0.071 | 0.024 | 0.016 | 0.035 | 399 | 9.41 |
| 2.4 | 0.003 | 0.528 | 0.002 | 0.005 | 0.021 | 0.001 | 0.008 | 0.073 | 0.023 | 0.017 | 0.031 | 392 | 9.47 |
| 2.6 | 0.003 | 0.503 | 0.002 | 0.006 | 0.023 | 0.001 | 0.009 | 0.076 | 0.023 | 0.019 | 0.025 | 380 | 9.46 |
| 2.8 | 0.003 | 0.483 | 0.002 | 0.006 | 0.025 | 0.001 | 0.009 | 0.076 | 0.022 | 0.022 | 0.020 | 363 | 9.39 |
| 3.0 | 0.004 | 0.472 | 0.003 | 0.006 | 0.026 | 0.002 | 0.009 | 0.068 | 0.021 | 0.025 | 0.017 | 343 | 9.21 |
| 3.2 | 0.004 | 0.462 | 0.003 | 0.007 | 0.027 | 0.002 | 0.008 | 0.061 | 0.020 | 0.028 | 0.015 | 322 | 8.88 |
| 3.4 | 0.004 | 0.429 | 0.003 | 0.007 | 0.024 | 0.002 | 0.008 | 0.058 | 0.018 | 0.030 | 0.012 | 302 | 8.39 |
| 3.6 | 0.003 | 0.392 | 0.003 | 0.007 | 0.022 | 0.001 | 0.008 | 0.058 | 0.014 | 0.031 | 0.009 | 290 | 7.93 |
| 3.8 | 0.003 | 0.380 | 0.003 | 0.007 | 0.022 | 0.002 | 0.009 | 0.066 | 0.012 | 0.033 | 0.007 | 295 | 7.82 |
| 4.0 | 0.003 | 0.419 | 0.004 | 0.009 | 0.023 | 0.002 | 0.010 | 0.084 | 0.012 | 0.039 | 0.006 | 312 | 7.93 |
| 4.2 | 0.003 | 0.417 | 0.006 | 0.010 | 0.021 | 0.002 | 0.009 | 0.093 | 0.010 | 0.041 | 0.006 | 315 | 7.68 |
| 4.4 | 0.002 | 0.346 | 0.008 | 0.007 | 0.016 | 0.003 | 0.007 | 0.086 | 0.006 | 0.035 | 0.005 | 298 | 6.92 |
| 4.6 | 0.002 | 0.265 | 0.008 | 0.004 | 0.011 | 0.004 | 0.005 | 0.084 | 0.005 | 0.025 | 0.003 | 286 | 6.23 |
| 4.8 | 0.003 | 0.226 | 0.005 | 0.003 | 0.008 | 0.008 | 0.003 | 0.110 | 0.005 | 0.016 | 0.003 | 300 | 6.05 |
| 5.0 | 0.004 | 0.262 | 0.004 | 0.004 | 0.009 | 0.015 | 0.002 | 0.148 | 0.005 | 0.013 | 0.003 | 315 | 5.96 |
| 5.2 | 0.004 | 0.221 | 0.004 | 0.002 | 0.007 | 0.015 | 0.002 | 0.124 | 0.003 | 0.011 | 0.003 | 288 | 5.2 |
| 5.4 | 0.002 | 0.154 | 0.002 | 0.002 | 0.004 | 0.012 | 0.002 | 0.101 | 0.002 | 0.006 | 0.001 | 222 | 3.82 |
| 5.6 | 0.001 | 0.088 | 0.001 | 0.001 | 0.002 | 0.008 | 0.001 | 0.066 | 0.001 | 0.002 | 0.001 | 138 | 2.27 |
| 5.8 | 0.000 | 0.017 | 0.000 | 0.000 | 0.001 | 0.002 | 0.000 | 0.013 | 0.000 | 0.000 | 0.000 | 60.8 | 0.975 |
| 6.0 | 0.000 | 0.001 | 0.000 | 0.000 | 0.000 | 0.000 | 0.000 | 0.001 | 0.000 | 0.000 | 0.000 | 16.9 | 0.269 |
| 12.8 | 0.001 | 0.000 | 0.000 | 0.000 | 0.000 | 0.000 | 0.000 | 0.000 | 0.002 | 0.000 | 0.000 | 29.1 | 1.78 |
| 13.0 | 0.013 | 0.001 | 0.000 | 0.000 | 0.000 | 0.000 | 0.000 | 0.000 | 0.030 | 0.000 | 0.000 | 88 | 5.38 |
| 13.2 | 0.045 | 0.002 | 0.000 | 0.001 | 0.000 | 0.000 | 0.000 | 0.000 | 0.100 | 0.000 | 0.000 | 170 | 10.4 |
| 13.4 | 0.055 | 0.003 | 0.000 | 0.001 | 0.001 | 0.000 | 0.000 | 0.000 | 0.124 | 0.000 | 0.001 | 240 | 14.8 |
| 13.6 | 0.062 | 0.004 | 0.000 | 0.001 | 0.001 | 0.000 | 0.000 | 0.000 | 0.150 | 0.001 | 0.001 | 297 | 18.4 |
| 13.8 | 0.075 | 0.005 | 0.000 | 0.001 | 0.001 | 0.000 | 0.000 | 0.001 | 0.183 | 0.001 | 0.001 | 350 | 21.8 |
| 14.0 | 0.087 | 0.007 | 0.000 | 0.001 | 0.001 | 0.000 | 0.000 | 0.001 | 0.216 | 0.001 | 0.001 | 383 | 23.9 |
| 14.2 | 0.079 | 0.007 | 0.000 | 0.001 | 0.001 | 0.000 | 0.000 | 0.001 | 0.210 | 0.001 | 0.001 | 375 | 23.7 |
| 14.4 | 0.053 | 0.005 | 0.000 | 0.001 | 0.000 | 0.000 | 0.000 | 0.001 | 0.162 | 0.001 | 0.000 | 352 | 22.6 |
| 14.6 | 0.058 | 0.006 | 0.000 | 0.001 | 0.001 | 0.000 | 0.000 | 0.001 | 0.200 | 0.001 | 0.000 | 361 | 23.7 |
| 14.8 | 0.055 | 0.007 | 0.000 | 0.001 | 0.001 | 0.000 | 0.000 | 0.001 | 0.222 | 0.001 | 0.000 | 403 | 27.1 |
| 15.0 | 0.049 | 0.008 | 0.000 | 0.001 | 0.001 | 0.000 | 0.000 | 0.001 | 0.256 | 0.001 | 0.000 | 483 | 33.2 |
| 15.2 | 0.056 | 0.011 | 0.000 | 0.001 | 0.001 | 0.000 | 0.001 | 0.001 | 0.379 | 0.001 | 0.000 | 601 | 42.2 |
| 15.4 | 0.053 | 0.014 | 0.000 | 0.001 | 0.001 | 0.000 | 0.001 | 0.001 | 0.471 | 0.001 | 0.000 | 700 | 49.9 |
| 15.6 | 0.045 | 0.017 | 0.000 | 0.001 | 0.001 | 0.000 | 0.001 | 0.001 | 0.512 | 0.000 | 0.000 | 698 | 50.3 |
| 15.8 | 0.027 | 0.014 | 0.000 | 0.001 | 0.000 | 0.000 | 0.000 | 0.001 | 0.398 | 0.000 | 0.000 | 560 | 40.7 |
| 16.0 | 0.010 | 0.007 | 0.000 | 0.000 | 0.000 | 0.000 | 0.000 | 0.001 | 0.207 | 0.000 | 0.000 | 340 | 24.9 |
| 16.2 | 0.002 | 0.002 | 0.000 | 0.000 | 0.000 | 0.000 | 0.000 | 0.000 | 0.050 | 0.000 | 0.000 | 147 | 10.9 |
| 16.4 | 0.000 | 0.000 | 0.000 | 0.000 | 0.000 | 0.000 | 0.000 | 0.000 | 0.004 | 0.000 | 0.000 | 42.6 | 3.15 |
| 17.2 | 0.001 | 0.000 | 0.000 | 0.000 | 0.000 | 0.000 | 0.000 | 0.000 | 0.000 | 0.000 | 0.000 | 19.8 | 0.423 |
| 17.4 | 0.026 | 0.000 | 0.000 | 0.000 | 0.000 | 0.000 | 0.000 | 0.001 | 0.001 | 0.000 | 0.000 | 75.5 | 1.66 |
| 17.6 | 0.129 | 0.000 | 0.000 | 0.001 | 0.002 | 0.000 | 0.001 | 0.002 | 0.004 | 0.001 | 0.001 | 193 | 4.39 |
| 17.8 | 0.287 | 0.001 | 0.000 | 0.003 | 0.004 | 0.001 | 0.003 | 0.005 | 0.013 | 0.002 | 0.001 | 355 | 8.42 |
| 18.0 | 0.446 | 0.002 | 0.001 | 0.008 | 0.006 | 0.002 | 0.005 | 0.007 | 0.032 | 0.004 | 0.001 | 491 | 12.2 |
| 18.2 | 0.450 | 0.002 | 0.001 | 0.010 | 0.005 | 0.002 | 0.005 | 0.006 | 0.043 | 0.004 | 0.001 | 525 | 13.6 |
| 18.4 | 0.331 | 0.001 | 0.002 | 0.007 | 0.003 | 0.002 | 0.004 | 0.004 | 0.040 | 0.003 | 0.001 | 476 | 13.1 |
| 18.6 | 0.283 | 0.001 | 0.001 | 0.004 | 0.002 | 0.002 | 0.003 | 0.004 | 0.046 | 0.003 | 0.001 | 419 | 12.3 |
| 18.8 | 0.261 | 0.001 | 0.001 | 0.003 | 0.001 | 0.002 | 0.003 | 0.004 | 0.052 | 0.003 | 0.000 | 386 | 12.2 |
| 19.0 | 0.232 | 0.001 | 0.001 | 0.003 | 0.001 | 0.002 | 0.002 | 0.003 | 0.058 | 0.002 | 0.000 | 368 | 12.4 |
| 19.2 | 0.221 | 0.001 | 0.001 | 0.003 | 0.001 | 0.002 | 0.001 | 0.002 | 0.067 | 0.002 | 0.000 | 362 | 13 |
| 19.4 | 0.212 | 0.001 | 0.001 | 0.002 | 0.001 | 0.002 | 0.001 | 0.002 | 0.077 | 0.001 | 0.001 | 370 | 14 |
| 19.6 | 0.215 | 0.001 | 0.001 | 0.002 | 0.000 | 0.002 | 0.001 | 0.002 | 0.089 | 0.001 | 0.001 | 391 | 15.4 |
| 19.8 | 0.251 | 0.001 | 0.001 | 0.002 | 0.001 | 0.002 | 0.001 | 0.002 | 0.112 | 0.001 | 0.001 | 397 | 16 |
| 20.0 | 0.213 | 0.001 | 0.001 | 0.002 | 0.001 | 0.001 | 0.001 | 0.001 | 0.101 | 0.001 | 0.001 | 332 | 13.5 |
| 20.2 | 0.097 | 0.001 | 0.000 | 0.001 | 0.000 | 0.001 | 0.000 | 0.001 | 0.048 | 0.000 | 0.000 | 202 | 8.31 |
| 20.4 | 0.018 | 0.000 | 0.000 | 0.000 | 0.000 | 0.000 | 0.000 | 0.000 | 0.009 | 0.000 | 0.000 | 82.9 | 3.43 |
| 20.6 | 0.001 | 0.000 | 0.000 | 0.000 | 0.000 | 0.000 | 0.000 | 0.000 | 0.000 | 0.000 | 0.000 | 21.7 | 0.902 |
| 27.2 | 0.000 | 0.000 | 0.000 | 0.001 | 0.000 | 0.000 | 0.000 | 0.000 | 0.000 | 0.000 | 0.000 | 65.9 | 0.873 |
| 27.4 | 0.000 | 0.000 | 0.000 | 0.039 | 0.000 | 0.000 | 0.000 | 0.000 | 0.000 | 0.000 | 0.000 | 309 | 4.09 |
| 27.6 | 0.003 | 0.001 | 0.000 | 0.483 | 0.000 | 0.000 | 0.000 | 0.000 | 0.000 | 0.000 | 0.000 | 809 | 10.7 |
| 27.8 | 0.010 | 0.003 | 0.000 | 1.294 | 0.000 | 0.000 | 0.000 | 0.000 | 0.000 | 0.000 | 0.000 | 1190 | 15.7 |
| 28.0 | 0.007 | 0.002 | 0.000 | 0.790 | 0.000 | 0.000 | 0.000 | 0.000 | 0.000 | 0.000 | 0.000 | 980 | 13 |
| 28.2 | 0.001 | 0.000 | 0.000 | 0.106 | 0.000 | 0.000 | 0.000 | 0.000 | 0.000 | 0.000 | 0.000 | 453 | 6 |
| 28.4 | 0.000 | 0.000 | 0.000 | 0.003 | 0.000 | 0.000 | 0.000 | 0.000 | 0.000 | 0.000 | 0.000 | 117 | 1.55 |

The peaks at 1.5 keV are below. A peak's place in LAK is the energy that has the same share of the electrons above it.

| Phase | Binding energy (eV) | In LAK (eV) | Height (b/eV per atom) | Made of |
| --- | --- | --- | --- | --- |
| F3-1 | 0.5 ± <0.1 | 0.5 | 797 | Pd d 89% |
| F3-1 | 15.5 ± 0.1 | 15.4 | 715 | Th p 92% |
| F3-1 | 18.2 ± 0.4 | 18.6 | 525 | O s 83%, Th p 10% |
| F3-1 | 27.8 ± 0.3 | 28.1 | 1190 | Sc p 99% |

### ThO2, a competing phase

In r²SCAN, on a 8×8×8 mesh, the highest filled level is at 4.9495 eV. The settings and the last cycles are below, and then, as a sample of VASP's projections, those of the highest filled band at the first k-point. The atoms are 2 O, 1 Th, in that order.

```
ENCUT = 500
ISMEAR = 0
SIGMA = 0.03
METAGGA = R2SCAN
LORBIT = 1
RWIGS = 0.85 1.45

       N       E                     dE             d eps       ncg     rms          rms(c)
DAV:   6    -0.981176083410E+02    0.58418E-05   -0.11595E-04  1664   0.113E-01    0.270E-02
DAV:   7    -0.981176108242E+02   -0.24832E-05   -0.27187E-05  2088   0.384E-02
   1 F= -.98117611E+02 E0= -.98117611E+02  d E =-.669881E-24

band    12 # energy    4.28168350 # occ.  2.00000000
ion      s     py     pz     px    dxy    dyz    dz2    dxz  x2-y2  fy3x2   fxyz   fyz2    fz3   fxz2   fzx2    fx3    tot
    1  0.000  0.151  0.000  0.150  0.000  0.000  0.000  0.000  0.000  0.000  0.000  0.000  0.000  0.000  0.000  0.000  0.301
    2  0.000  0.151  0.000  0.150  0.000  0.000  0.000  0.000  0.000  0.000  0.000  0.000  0.000  0.000  0.000  0.000  0.301
    3  0.000  0.008  0.000  0.008  0.000  0.000  0.000  0.000  0.000  0.030  0.000  0.018  0.000  0.018  0.000  0.030  0.112
tot    0.000  0.310  0.000  0.308  0.000  0.000  0.000  0.000  0.000  0.030  0.000  0.018  0.000  0.018  0.000  0.030  0.714
```

In LAK, on a 8×8×8 mesh, the highest filled level is at 5.1560 eV. The settings and the last cycles are below, and then, as a sample of VASP's projections, those of the highest filled band at the first k-point. The atoms are 2 O, 1 Th, in that order.

```
ENCUT = 500
ISMEAR = 0
SIGMA = 0.03
METAGGA = LAK
LORBIT = 1
RWIGS = 0.85 1.45

       N       E                     dE             d eps       ncg     rms          rms(c)
DAV:   7     0.291542222435E+02    0.46773E-05   -0.92021E-05  2160   0.707E-02    0.146E-02
DAV:   8     0.291542238402E+02    0.15967E-05   -0.11532E-05  1560   0.343E-02
   1 F= 0.29154224E+02 E0= 0.29154224E+02  d E =-.520236E-35

band    12 # energy    4.49472927 # occ.  2.00000000
ion      s     py     pz     px    dxy    dyz    dz2    dxz  x2-y2  fy3x2   fxyz   fyz2    fz3   fxz2   fzx2    fx3    tot
    1  0.000  0.013  0.274  0.013  0.000  0.000  0.000  0.000  0.000  0.000  0.000  0.000  0.000  0.000  0.000  0.000  0.301
    2  0.000  0.013  0.274  0.013  0.000  0.000  0.000  0.000  0.000  0.000  0.000  0.000  0.000  0.000  0.000  0.000  0.301
    3  0.000  0.001  0.016  0.001  0.000  0.000  0.000  0.000  0.000  0.003  0.000  0.002  0.087  0.002  0.000  0.003  0.112
tot    0.000  0.027  0.565  0.027  0.000  0.000  0.000  0.000  0.000  0.003  0.000  0.002  0.087  0.002  0.000  0.003  0.714
```

The filled states of r²SCAN, per eV and atom, summed from VASP's projections with a Gaussian of standard deviation 0.15 eV, and the two spectra in barns per eV and atom, are below. Rows with next to no filled states are left out.

| Binding energy (eV) | O s | O p | Th s | Th p | Th d | Th f | At 1.5 keV | At 6 keV |
| --- | --- | --- | --- | --- | --- | --- | --- | --- |
| -0.4 | 0.000 | 0.001 | 0.000 | 0.000 | 0.000 | 0.000 | 13.1 | 0.458 |
| -0.2 | 0.000 | 0.031 | 0.000 | 0.002 | 0.000 | 0.002 | 58.8 | 2.04 |
| 0.0 | 0.000 | 0.254 | 0.000 | 0.017 | 0.004 | 0.014 | 165 | 5.61 |
| 0.2 | 0.000 | 0.695 | 0.001 | 0.044 | 0.013 | 0.041 | 308 | 10.2 |
| 0.4 | 0.000 | 0.864 | 0.001 | 0.052 | 0.020 | 0.058 | 427 | 13.5 |
| 0.6 | 0.001 | 0.832 | 0.001 | 0.051 | 0.020 | 0.072 | 514 | 15.5 |
| 0.8 | 0.001 | 0.934 | 0.001 | 0.057 | 0.025 | 0.094 | 577 | 17 |
| 1.0 | 0.001 | 0.952 | 0.001 | 0.062 | 0.031 | 0.098 | 580 | 17.1 |
| 1.2 | 0.002 | 0.723 | 0.002 | 0.051 | 0.025 | 0.076 | 500 | 15.3 |
| 1.4 | 0.003 | 0.517 | 0.002 | 0.037 | 0.027 | 0.045 | 390 | 12.7 |
| 1.6 | 0.003 | 0.470 | 0.003 | 0.030 | 0.035 | 0.030 | 321 | 11.3 |
| 1.8 | 0.004 | 0.457 | 0.005 | 0.030 | 0.037 | 0.027 | 312 | 11.9 |
| 2.0 | 0.004 | 0.584 | 0.009 | 0.044 | 0.054 | 0.027 | 335 | 13.5 |
| 2.2 | 0.005 | 0.624 | 0.009 | 0.040 | 0.066 | 0.027 | 342 | 14 |
| 2.4 | 0.004 | 0.543 | 0.007 | 0.033 | 0.069 | 0.020 | 320 | 13.3 |
| 2.6 | 0.003 | 0.509 | 0.008 | 0.026 | 0.071 | 0.015 | 297 | 12.4 |
| 2.8 | 0.003 | 0.592 | 0.009 | 0.023 | 0.092 | 0.013 | 281 | 11.7 |
| 3.0 | 0.002 | 0.530 | 0.008 | 0.016 | 0.088 | 0.011 | 251 | 10.3 |
| 3.2 | 0.002 | 0.419 | 0.011 | 0.010 | 0.064 | 0.009 | 201 | 8.22 |
| 3.4 | 0.001 | 0.304 | 0.008 | 0.006 | 0.049 | 0.006 | 144 | 5.89 |
| 3.6 | 0.000 | 0.166 | 0.004 | 0.002 | 0.030 | 0.002 | 91.3 | 3.76 |
| 3.8 | 0.000 | 0.108 | 0.004 | 0.001 | 0.018 | 0.001 | 51.2 | 2.16 |
| 4.0 | 0.000 | 0.039 | 0.002 | 0.000 | 0.006 | 0.000 | 24.3 | 1.05 |
| 4.2 | 0.000 | 0.007 | 0.000 | 0.000 | 0.001 | 0.000 | 8.55 | 0.381 |
| 4.4 | 0.000 | 0.001 | 0.000 | 0.000 | 0.000 | 0.000 | 2.08 | 0.0952 |
| 11.4 | 0.002 | 0.000 | 0.000 | 0.003 | 0.000 | 0.000 | 21 | 1.27 |
| 11.6 | 0.009 | 0.000 | 0.000 | 0.019 | 0.000 | 0.000 | 60.9 | 3.7 |
| 11.8 | 0.033 | 0.000 | 0.000 | 0.069 | 0.000 | 0.000 | 120 | 7.34 |
| 12.0 | 0.039 | 0.001 | 0.000 | 0.085 | 0.000 | 0.000 | 192 | 11.7 |
| 12.2 | 0.052 | 0.002 | 0.000 | 0.116 | 0.001 | 0.001 | 312 | 19.1 |
| 12.4 | 0.120 | 0.006 | 0.001 | 0.264 | 0.001 | 0.001 | 495 | 30.2 |
| 12.6 | 0.169 | 0.010 | 0.001 | 0.365 | 0.002 | 0.002 | 648 | 39.6 |
| 12.8 | 0.172 | 0.011 | 0.001 | 0.386 | 0.002 | 0.002 | 683 | 42 |
| 13.0 | 0.129 | 0.009 | 0.001 | 0.319 | 0.002 | 0.001 | 603 | 37.6 |
| 13.2 | 0.091 | 0.007 | 0.001 | 0.245 | 0.002 | 0.001 | 487 | 30.8 |
| 13.4 | 0.055 | 0.005 | 0.001 | 0.172 | 0.001 | 0.000 | 431 | 27.8 |
| 13.6 | 0.085 | 0.009 | 0.001 | 0.278 | 0.003 | 0.000 | 463 | 30.3 |
| 13.8 | 0.082 | 0.009 | 0.001 | 0.297 | 0.002 | 0.000 | 516 | 34.4 |
| 14.0 | 0.063 | 0.009 | 0.000 | 0.278 | 0.002 | 0.000 | 602 | 41.3 |
| 14.2 | 0.069 | 0.013 | 0.000 | 0.465 | 0.002 | 0.001 | 806 | 57.3 |
| 14.4 | 0.055 | 0.019 | 0.000 | 0.716 | 0.001 | 0.001 | 1090 | 79.7 |
| 14.6 | 0.025 | 0.027 | 0.000 | 0.972 | 0.001 | 0.000 | 1310 | 97.5 |
| 14.8 | 0.008 | 0.034 | 0.000 | 1.041 | 0.001 | 0.000 | 1280 | 96.2 |
| 15.0 | 0.001 | 0.027 | 0.000 | 0.699 | 0.000 | 0.000 | 929 | 70.3 |
| 15.2 | 0.000 | 0.008 | 0.000 | 0.201 | 0.000 | 0.000 | 464 | 35.2 |
| 15.4 | 0.000 | 0.001 | 0.000 | 0.015 | 0.000 | 0.000 | 149 | 11.3 |
| 16.2 | 0.001 | 0.000 | 0.000 | 0.000 | 0.000 | 0.000 | 11.4 | 0.232 |
| 16.4 | 0.017 | 0.000 | 0.000 | 0.000 | 0.000 | 0.000 | 40.3 | 0.846 |
| 16.6 | 0.069 | 0.000 | 0.000 | 0.001 | 0.001 | 0.001 | 95.2 | 2.09 |
| 16.8 | 0.143 | 0.000 | 0.000 | 0.005 | 0.002 | 0.002 | 166 | 3.88 |
| 17.0 | 0.171 | 0.000 | 0.000 | 0.011 | 0.003 | 0.002 | 245 | 6.25 |
| 17.2 | 0.273 | 0.001 | 0.001 | 0.032 | 0.006 | 0.002 | 324 | 9.01 |
| 17.4 | 0.281 | 0.001 | 0.001 | 0.043 | 0.006 | 0.001 | 378 | 11.3 |
| 17.6 | 0.279 | 0.001 | 0.002 | 0.057 | 0.006 | 0.001 | 402 | 12.9 |
| 17.8 | 0.279 | 0.002 | 0.002 | 0.073 | 0.006 | 0.001 | 410 | 14.1 |
| 18.0 | 0.243 | 0.001 | 0.002 | 0.077 | 0.004 | 0.001 | 409 | 14.9 |
| 18.2 | 0.254 | 0.001 | 0.002 | 0.090 | 0.004 | 0.001 | 419 | 16 |
| 18.4 | 0.223 | 0.001 | 0.003 | 0.088 | 0.002 | 0.001 | 477 | 19 |
| 18.6 | 0.326 | 0.002 | 0.003 | 0.150 | 0.002 | 0.001 | 614 | 25.3 |
| 18.8 | 0.488 | 0.003 | 0.003 | 0.244 | 0.002 | 0.002 | 716 | 30 |
| 19.0 | 0.389 | 0.002 | 0.002 | 0.203 | 0.002 | 0.002 | 618 | 26.2 |
| 19.2 | 0.155 | 0.000 | 0.001 | 0.083 | 0.000 | 0.001 | 370 | 15.8 |
| 19.4 | 0.044 | 0.000 | 0.000 | 0.024 | 0.000 | 0.000 | 156 | 6.67 |
| 19.6 | 0.005 | 0.000 | 0.000 | 0.003 | 0.000 | 0.000 | 46.3 | 1.99 |

The peaks at 1.5 keV are below. A peak's place in LAK is the energy that has the same share of the electrons above it.

| Phase | Binding energy (eV) | In LAK (eV) | Height (b/eV per atom) | Made of |
| --- | --- | --- | --- | --- |
| ThO2 | 0.9 ± <0.1 | 0.9 | 590 | Th f 56%, Th p 25%, O p 12% |
| ThO2 | 2.1 ± <0.1 | 2.1 | 342 | Th p 29%, Th f 29%, Th d 23%, O p 14% |
| ThO2 | 12.8 ± 0.1 | 12.9 | 683 | Th p 74%, O s 24% |
| ThO2 | 14.7 ± 0.1 | 14.6 | 1330 | Th p 98% |
| ThO2 | 18.8 ± 0.3 | 19.1 | 716 | O s 59%, Th p 39% |

### ScPd6O8, a competing phase

In r²SCAN, on a 7×7×7 mesh, the Fermi level is at 4.2137 eV. The settings and the last cycles are below, and then, as a sample of VASP's projections, those of the highest filled band at the first k-point. The atoms are 8 O, 1 Sc, 6 Pd, in that order.

```
ENCUT = 500
ISMEAR = 0
SIGMA = 0.1
METAGGA = R2SCAN
LORBIT = 1
RWIGS = 0.85 1.45 1.39

       N       E                     dE             d eps       ncg     rms          rms(c)
DAV:   6    -0.207675507143E+03   -0.15314E-04   -0.20337E-04  6024   0.180E-01    0.225E-02
DAV:   7    -0.207675511187E+03   -0.40439E-05   -0.16479E-05  2959   0.517E-02
   1 F= -.20767551E+03 E0= -.20765555E+03  d E =-.399304E-01

band    82 # energy    3.94047410 # occ.  1.99988848
ion      s     py     pz     px    dxy    dyz    dz2    dxz  x2-y2  fy3x2   fxyz   fyz2    fz3   fxz2   fzx2    fx3    tot
    1  0.000  0.008  0.008  0.008  0.000  0.000  0.000  0.000  0.000  0.000  0.000  0.000  0.000  0.000  0.000  0.000  0.025
    2  0.000  0.008  0.008  0.008  0.000  0.000  0.000  0.000  0.000  0.000  0.000  0.000  0.000  0.000  0.000  0.000  0.025
    3  0.000  0.008  0.008  0.008  0.000  0.000  0.000  0.000  0.000  0.000  0.000  0.000  0.000  0.000  0.000  0.000  0.025
    4  0.000  0.008  0.008  0.008  0.000  0.000  0.000  0.000  0.000  0.000  0.000  0.000  0.000  0.000  0.000  0.000  0.025
    5  0.000  0.008  0.008  0.008  0.000  0.000  0.000  0.000  0.000  0.000  0.000  0.000  0.000  0.000  0.000  0.000  0.025
    6  0.000  0.008  0.008  0.008  0.000  0.000  0.000  0.000  0.000  0.000  0.000  0.000  0.000  0.000  0.000  0.000  0.025
    7  0.000  0.008  0.008  0.008  0.000  0.000  0.000  0.000  0.000  0.000  0.000  0.000  0.000  0.000  0.000  0.000  0.025
    8  0.000  0.008  0.008  0.008  0.000  0.000  0.000  0.000  0.000  0.000  0.000  0.000  0.000  0.000  0.000  0.000  0.025
    9  0.040  0.000  0.000  0.000  0.000  0.000  0.000  0.000  0.000  0.000  0.000  0.000  0.000  0.000  0.000  0.000  0.040
   10  0.003  0.000  0.000  0.000  0.000  0.023  0.021  0.000  0.064  0.000  0.000  0.000  0.000  0.000  0.000  0.000  0.110
   11  0.003  0.000  0.000  0.000  0.000  0.000  0.021  0.023  0.064  0.000  0.000  0.000  0.000  0.000  0.000  0.000  0.110
   12  0.003  0.000  0.000  0.000  0.023  0.000  0.085  0.000  0.000  0.000  0.000  0.000  0.000  0.000  0.000  0.000  0.110
   13  0.003  0.000  0.000  0.000  0.000  0.023  0.021  0.000  0.064  0.000  0.000  0.000  0.000  0.000  0.000  0.000  0.110
   14  0.003  0.000  0.000  0.000  0.000  0.000  0.021  0.023  0.064  0.000  0.000  0.000  0.000  0.000  0.000  0.000  0.110
   15  0.003  0.000  0.000  0.000  0.023  0.000  0.085  0.000  0.000  0.000  0.000  0.000  0.000  0.000  0.000  0.000  0.110
tot    0.057  0.065  0.065  0.065  0.047  0.047  0.254  0.047  0.254  0.000  0.000  0.000  0.000  0.000  0.000  0.000  0.902
```

In LAK, on a 7×7×7 mesh, the Fermi level is at 4.3824 eV. The settings and the last cycles are below, and then, as a sample of VASP's projections, those of the highest filled band at the first k-point. The atoms are 8 O, 1 Sc, 6 Pd, in that order.

```
ENCUT = 500
ISMEAR = 0
SIGMA = 0.1
METAGGA = LAK
LORBIT = 1
RWIGS = 0.85 1.45 1.39

       N       E                     dE             d eps       ncg     rms          rms(c)
DAV:   7     0.949632608434E+02   -0.67981E-04   -0.99531E-05  4600   0.913E-02    0.243E-02
DAV:   8     0.949632530407E+02   -0.78027E-05   -0.18549E-05  2960   0.689E-02
   1 F= 0.94963253E+02 E0= 0.94982527E+02  d E =-.385482E-01

band    82 # energy    4.07198481 # occ.  1.99998864
ion      s     py     pz     px    dxy    dyz    dz2    dxz  x2-y2  fy3x2   fxyz   fyz2    fz3   fxz2   fzx2    fx3    tot
    1  0.000  0.006  0.000  0.006  0.000  0.000  0.000  0.000  0.000  0.000  0.000  0.000  0.000  0.000  0.000  0.000  0.011
    2  0.000  0.002  0.014  0.002  0.000  0.000  0.000  0.000  0.000  0.000  0.000  0.000  0.000  0.000  0.000  0.000  0.019
    3  0.000  0.002  0.014  0.002  0.000  0.000  0.000  0.000  0.000  0.000  0.000  0.000  0.000  0.000  0.000  0.000  0.019
    4  0.000  0.006  0.000  0.006  0.000  0.000  0.000  0.000  0.000  0.000  0.000  0.000  0.000  0.000  0.000  0.000  0.011
    5  0.000  0.002  0.014  0.002  0.000  0.000  0.000  0.000  0.000  0.000  0.000  0.000  0.000  0.000  0.000  0.000  0.019
    6  0.000  0.006  0.000  0.006  0.000  0.000  0.000  0.000  0.000  0.000  0.000  0.000  0.000  0.000  0.000  0.000  0.011
    7  0.000  0.002  0.014  0.002  0.000  0.000  0.000  0.000  0.000  0.000  0.000  0.000  0.000  0.000  0.000  0.000  0.019
    8  0.000  0.006  0.000  0.006  0.000  0.000  0.000  0.000  0.000  0.000  0.000  0.000  0.000  0.000  0.000  0.000  0.011
    9  0.000  0.000  0.000  0.000  0.000  0.004  0.000  0.004  0.000  0.000  0.000  0.000  0.000  0.000  0.000  0.000  0.008
   10  0.018  0.000  0.000  0.000  0.029  0.070  0.008  0.005  0.024  0.000  0.000  0.000  0.000  0.000  0.000  0.000  0.155
   11  0.018  0.000  0.000  0.000  0.030  0.005  0.008  0.070  0.024  0.000  0.000  0.000  0.000  0.000  0.000  0.000  0.155
   12  0.000  0.000  0.000  0.000  0.000  0.011  0.000  0.011  0.000  0.000  0.000  0.000  0.000  0.000  0.000  0.000  0.022
   13  0.018  0.000  0.000  0.000  0.029  0.070  0.008  0.005  0.024  0.000  0.000  0.000  0.000  0.000  0.000  0.000  0.155
   14  0.018  0.000  0.000  0.000  0.030  0.005  0.008  0.070  0.024  0.000  0.000  0.000  0.000  0.000  0.000  0.000  0.155
   15  0.000  0.000  0.000  0.000  0.000  0.057  0.000  0.057  0.000  0.000  0.000  0.000  0.000  0.000  0.000  0.000  0.115
tot    0.075  0.031  0.058  0.030  0.118  0.222  0.032  0.221  0.097  0.000  0.000  0.000  0.000  0.000  0.000  0.000  0.884
```

The filled states of r²SCAN, per eV and atom, summed from VASP's projections with a Gaussian of standard deviation 0.15 eV, and the two spectra in barns per eV and atom, are below. Rows with next to no filled states are left out.

| Binding energy (eV) | O s | O p | O d | Sc s | Sc p | Sc d | Sc f | Pd s | Pd p | Pd d | Pd f | At 1.5 keV | At 6 keV |
| --- | --- | --- | --- | --- | --- | --- | --- | --- | --- | --- | --- | --- | --- |
| -0.4 | 0.000 | 0.000 | 0.000 | 0.000 | 0.000 | 0.000 | 0.000 | 0.000 | 0.000 | 0.002 | 0.000 | 70.2 | 0.927 |
| -0.2 | 0.000 | 0.010 | 0.000 | 0.000 | 0.000 | 0.000 | 0.000 | 0.005 | 0.000 | 0.050 | 0.000 | 287 | 3.75 |
| 0.0 | 0.000 | 0.075 | 0.000 | 0.001 | 0.002 | 0.002 | 0.000 | 0.026 | 0.003 | 0.325 | 0.002 | 742 | 9.59 |
| 0.2 | 0.001 | 0.198 | 0.001 | 0.004 | 0.005 | 0.004 | 0.001 | 0.054 | 0.010 | 0.799 | 0.005 | 1260 | 16.1 |
| 0.4 | 0.002 | 0.249 | 0.001 | 0.003 | 0.005 | 0.005 | 0.002 | 0.057 | 0.013 | 0.923 | 0.008 | 1530 | 19.4 |
| 0.6 | 0.002 | 0.242 | 0.001 | 0.001 | 0.004 | 0.005 | 0.001 | 0.036 | 0.014 | 0.745 | 0.010 | 1590 | 19.7 |
| 0.8 | 0.002 | 0.267 | 0.002 | 0.001 | 0.003 | 0.010 | 0.001 | 0.026 | 0.019 | 0.857 | 0.011 | 1720 | 20.7 |
| 1.0 | 0.002 | 0.271 | 0.002 | 0.003 | 0.002 | 0.016 | 0.001 | 0.016 | 0.022 | 1.121 | 0.010 | 1910 | 22.4 |
| 1.2 | 0.002 | 0.189 | 0.002 | 0.003 | 0.002 | 0.011 | 0.001 | 0.006 | 0.016 | 1.137 | 0.008 | 1930 | 22.2 |
| 1.4 | 0.002 | 0.114 | 0.002 | 0.002 | 0.002 | 0.006 | 0.001 | 0.003 | 0.008 | 0.922 | 0.005 | 1800 | 20.5 |
| 1.6 | 0.002 | 0.068 | 0.003 | 0.000 | 0.001 | 0.004 | 0.000 | 0.005 | 0.006 | 0.877 | 0.003 | 1760 | 20 |
| 1.8 | 0.002 | 0.048 | 0.004 | 0.000 | 0.001 | 0.004 | 0.000 | 0.010 | 0.007 | 1.040 | 0.002 | 1860 | 21.2 |
| 2.0 | 0.002 | 0.053 | 0.005 | 0.000 | 0.001 | 0.004 | 0.000 | 0.014 | 0.008 | 1.152 | 0.002 | 1890 | 21.7 |
| 2.2 | 0.001 | 0.055 | 0.004 | 0.000 | 0.001 | 0.003 | 0.000 | 0.014 | 0.007 | 1.049 | 0.002 | 1570 | 18.1 |
| 2.4 | 0.001 | 0.037 | 0.001 | 0.000 | 0.000 | 0.001 | 0.001 | 0.008 | 0.003 | 0.414 | 0.001 | 954 | 11.1 |
| 2.6 | 0.003 | 0.133 | 0.000 | 0.000 | 0.001 | 0.003 | 0.004 | 0.002 | 0.007 | 0.090 | 0.002 | 454 | 5.4 |
| 2.8 | 0.005 | 0.322 | 0.000 | 0.000 | 0.002 | 0.013 | 0.007 | 0.001 | 0.015 | 0.102 | 0.008 | 270 | 3.34 |
| 3.0 | 0.003 | 0.334 | 0.000 | 0.000 | 0.003 | 0.019 | 0.004 | 0.001 | 0.015 | 0.115 | 0.012 | 247 | 3.12 |
| 3.2 | 0.002 | 0.263 | 0.000 | 0.001 | 0.002 | 0.013 | 0.002 | 0.003 | 0.014 | 0.110 | 0.011 | 245 | 3.14 |
| 3.4 | 0.002 | 0.227 | 0.000 | 0.001 | 0.002 | 0.009 | 0.001 | 0.004 | 0.013 | 0.114 | 0.010 | 243 | 3.12 |
| 3.6 | 0.001 | 0.184 | 0.000 | 0.001 | 0.002 | 0.006 | 0.001 | 0.004 | 0.010 | 0.111 | 0.008 | 249 | 3.18 |
| 3.8 | 0.001 | 0.176 | 0.000 | 0.001 | 0.002 | 0.004 | 0.001 | 0.004 | 0.010 | 0.124 | 0.008 | 281 | 3.61 |
| 4.0 | 0.001 | 0.228 | 0.001 | 0.001 | 0.002 | 0.005 | 0.001 | 0.004 | 0.017 | 0.163 | 0.009 | 347 | 4.54 |
| 4.2 | 0.002 | 0.321 | 0.001 | 0.001 | 0.003 | 0.010 | 0.001 | 0.005 | 0.029 | 0.214 | 0.012 | 419 | 5.67 |
| 4.4 | 0.003 | 0.398 | 0.001 | 0.001 | 0.004 | 0.010 | 0.001 | 0.006 | 0.044 | 0.215 | 0.015 | 457 | 6.45 |
| 4.6 | 0.004 | 0.454 | 0.001 | 0.001 | 0.006 | 0.010 | 0.001 | 0.008 | 0.056 | 0.206 | 0.016 | 445 | 6.55 |
| 4.8 | 0.004 | 0.349 | 0.000 | 0.001 | 0.004 | 0.008 | 0.001 | 0.010 | 0.040 | 0.159 | 0.011 | 403 | 6.09 |
| 5.0 | 0.004 | 0.317 | 0.000 | 0.002 | 0.003 | 0.009 | 0.001 | 0.015 | 0.032 | 0.157 | 0.009 | 366 | 5.63 |
| 5.2 | 0.004 | 0.318 | 0.000 | 0.004 | 0.003 | 0.008 | 0.001 | 0.017 | 0.030 | 0.154 | 0.008 | 332 | 5.17 |
| 5.4 | 0.003 | 0.247 | 0.000 | 0.005 | 0.002 | 0.007 | 0.001 | 0.013 | 0.024 | 0.113 | 0.006 | 294 | 4.6 |
| 5.6 | 0.002 | 0.215 | 0.000 | 0.002 | 0.001 | 0.007 | 0.001 | 0.012 | 0.021 | 0.105 | 0.004 | 292 | 4.46 |
| 5.8 | 0.002 | 0.246 | 0.000 | 0.001 | 0.001 | 0.010 | 0.001 | 0.013 | 0.022 | 0.143 | 0.004 | 368 | 5.3 |
| 6.0 | 0.002 | 0.328 | 0.001 | 0.002 | 0.002 | 0.012 | 0.001 | 0.017 | 0.023 | 0.236 | 0.004 | 521 | 7.08 |
| 6.2 | 0.002 | 0.439 | 0.001 | 0.002 | 0.003 | 0.010 | 0.001 | 0.021 | 0.021 | 0.379 | 0.005 | 679 | 8.98 |
| 6.4 | 0.002 | 0.447 | 0.001 | 0.003 | 0.005 | 0.008 | 0.001 | 0.028 | 0.016 | 0.394 | 0.004 | 760 | 10.2 |
| 6.6 | 0.001 | 0.466 | 0.001 | 0.003 | 0.005 | 0.008 | 0.001 | 0.047 | 0.010 | 0.383 | 0.003 | 748 | 10.3 |
| 6.8 | 0.001 | 0.464 | 0.001 | 0.003 | 0.005 | 0.009 | 0.001 | 0.055 | 0.007 | 0.373 | 0.003 | 614 | 8.71 |
| 7.0 | 0.000 | 0.188 | 0.000 | 0.002 | 0.002 | 0.004 | 0.000 | 0.025 | 0.003 | 0.144 | 0.001 | 364 | 5.29 |
| 7.2 | 0.000 | 0.031 | 0.000 | 0.001 | 0.000 | 0.001 | 0.000 | 0.005 | 0.000 | 0.021 | 0.000 | 141 | 2.09 |
| 7.4 | 0.000 | 0.002 | 0.000 | 0.000 | 0.000 | 0.000 | 0.000 | 0.000 | 0.000 | 0.002 | 0.000 | 34.4 | 0.527 |
| 18.4 | 0.001 | 0.000 | 0.000 | 0.000 | 0.000 | 0.000 | 0.000 | 0.000 | 0.000 | 0.000 | 0.000 | 23 | 0.458 |
| 18.6 | 0.021 | 0.000 | 0.000 | 0.000 | 0.000 | 0.000 | 0.000 | 0.000 | 0.001 | 0.001 | 0.001 | 108 | 2.14 |
| 18.8 | 0.169 | 0.000 | 0.000 | 0.000 | 0.000 | 0.000 | 0.001 | 0.000 | 0.008 | 0.008 | 0.004 | 323 | 6.43 |
| 19.0 | 0.560 | 0.001 | 0.000 | 0.000 | 0.003 | 0.003 | 0.002 | 0.002 | 0.028 | 0.027 | 0.012 | 638 | 12.7 |
| 19.2 | 0.834 | 0.000 | 0.000 | 0.000 | 0.007 | 0.006 | 0.001 | 0.007 | 0.042 | 0.037 | 0.016 | 883 | 17.7 |
| 19.4 | 0.795 | 0.000 | 0.000 | 0.000 | 0.009 | 0.006 | 0.001 | 0.018 | 0.029 | 0.047 | 0.010 | 932 | 18.7 |
| 19.6 | 0.698 | 0.000 | 0.000 | 0.001 | 0.011 | 0.004 | 0.001 | 0.026 | 0.017 | 0.049 | 0.005 | 791 | 16 |
| 19.8 | 0.375 | 0.000 | 0.000 | 0.002 | 0.006 | 0.001 | 0.000 | 0.018 | 0.009 | 0.023 | 0.003 | 545 | 11.2 |
| 20.0 | 0.213 | 0.000 | 0.000 | 0.003 | 0.001 | 0.000 | 0.000 | 0.013 | 0.006 | 0.008 | 0.002 | 323 | 6.78 |
| 20.2 | 0.133 | 0.000 | 0.000 | 0.002 | 0.000 | 0.000 | 0.000 | 0.010 | 0.003 | 0.005 | 0.001 | 178 | 3.81 |
| 20.4 | 0.044 | 0.000 | 0.000 | 0.001 | 0.000 | 0.000 | 0.000 | 0.004 | 0.001 | 0.002 | 0.000 | 82.8 | 1.8 |
| 20.6 | 0.005 | 0.000 | 0.000 | 0.000 | 0.000 | 0.000 | 0.000 | 0.000 | 0.000 | 0.000 | 0.000 | 27.8 | 0.607 |
| 28.2 | 0.000 | 0.000 | 0.000 | 0.000 | 0.024 | 0.000 | 0.000 | 0.000 | 0.000 | 0.000 | 0.000 | 236 | 3.12 |
| 28.4 | 0.003 | 0.001 | 0.000 | 0.000 | 0.376 | 0.000 | 0.000 | 0.000 | 0.000 | 0.000 | 0.000 | 615 | 8.14 |
| 28.6 | 0.007 | 0.002 | 0.000 | 0.000 | 1.009 | 0.000 | 0.000 | 0.000 | 0.000 | 0.000 | 0.000 | 865 | 11.5 |
| 28.8 | 0.003 | 0.001 | 0.000 | 0.000 | 0.458 | 0.000 | 0.000 | 0.000 | 0.000 | 0.000 | 0.000 | 658 | 8.71 |
| 29.0 | 0.000 | 0.000 | 0.000 | 0.000 | 0.035 | 0.000 | 0.000 | 0.000 | 0.000 | 0.000 | 0.000 | 270 | 3.58 |

The peaks at 1.5 keV are below. A peak's place in LAK is the energy that has the same share of the electrons above it.

| Phase | Binding energy (eV) | In LAK (eV) | Height (b/eV per atom) | Made of |
| --- | --- | --- | --- | --- |
| ScPd6O8 | 1.1 ± <0.1 | 1.1 | 1950 | Pd d 97% |
| ScPd6O8 | 1.9 ± <0.1 | 1.9 | 1910 | Pd d 99% |
| ScPd6O8 | 4.5 ± 0.1 | 4.4 | 457 | Pd d 80%, Pd p 10% |
| ScPd6O8 | 6.5 ± 0.2 | 6.3 | 766 | Pd d 89% |
| ScPd6O8 | 19.3 ± 0.4 | 19.7 | 934 | O s 87% |
| ScPd6O8 | 28.6 ± 0.3 | 28.9 | 865 | Sc p 99% |

### Sc2O3, a competing phase

In r²SCAN, on a 4×4×4 mesh, the highest filled level is at 4.7208 eV. The settings and the last cycles are below, and then, as a sample of VASP's projections, those of the highest filled band at the first k-point. The atoms are 24 O, 16 Sc, in that order.

```
ENCUT = 500
ISMEAR = 0
SIGMA = 0.03
METAGGA = R2SCAN
LORBIT = 1
RWIGS = 0.85 1.45

       N       E                     dE             d eps       ncg     rms          rms(c)
DAV:   7    -0.520708080503E+03   -0.34413E-03   -0.37465E-03  5312   0.339E-01    0.645E-02
DAV:   8    -0.520708079209E+03    0.12942E-05   -0.34788E-04  3992   0.105E-01
   1 F= -.52070808E+03 E0= -.52070808E+03  d E =-.135679E-39

band   160 # energy    4.72080193 # occ.  2.00000000
ion      s     py     pz     px    dxy    dyz    dz2    dxz  x2-y2  fy3x2   fxyz   fyz2    fz3   fxz2   fzx2    fx3    tot
    1  0.000  0.018  0.028  0.015  0.000  0.000  0.000  0.000  0.000  0.000  0.000  0.000  0.000  0.000  0.000  0.000  0.061
    2  0.000  0.002  0.019  0.001  0.000  0.000  0.000  0.000  0.000  0.000  0.000  0.000  0.000  0.000  0.000  0.000  0.022
    3  0.000  0.005  0.014  0.012  0.000  0.000  0.000  0.000  0.000  0.000  0.000  0.000  0.000  0.000  0.000  0.000  0.031
    4  0.000  0.012  0.005  0.014  0.000  0.000  0.000  0.000  0.000  0.000  0.000  0.000  0.000  0.000  0.000  0.000  0.031
    5  0.000  0.003  0.002  0.000  0.000  0.000  0.000  0.000  0.000  0.000  0.000  0.000  0.000  0.000  0.000  0.000  0.006
    6  0.000  0.028  0.015  0.018  0.000  0.000  0.000  0.000  0.000  0.000  0.000  0.000  0.000  0.000  0.000  0.000  0.061
    7  0.000  0.015  0.018  0.028  0.000  0.000  0.000  0.000  0.000  0.000  0.000  0.000  0.000  0.000  0.000  0.000  0.061
    8  0.000  0.019  0.001  0.002  0.000  0.000  0.000  0.000  0.000  0.000  0.000  0.000  0.000  0.000  0.000  0.000  0.022
    9  0.000  0.000  0.003  0.002  0.000  0.000  0.000  0.000  0.000  0.000  0.000  0.000  0.000  0.000  0.000  0.000  0.006
   10  0.000  0.014  0.012  0.005  0.000  0.000  0.000  0.000  0.000  0.000  0.000  0.000  0.000  0.000  0.000  0.000  0.031
   11  0.000  0.002  0.000  0.003  0.000  0.000  0.000  0.000  0.000  0.000  0.000  0.000  0.000  0.000  0.000  0.000  0.006
   12  0.000  0.001  0.002  0.019  0.000  0.000  0.000  0.000  0.000  0.000  0.000  0.000  0.000  0.000  0.000  0.000  0.022
   13  0.000  0.018  0.028  0.015  0.000  0.000  0.000  0.000  0.000  0.000  0.000  0.000  0.000  0.000  0.000  0.000  0.061
   14  0.000  0.002  0.019  0.001  0.000  0.000  0.000  0.000  0.000  0.000  0.000  0.000  0.000  0.000  0.000  0.000  0.022
   15  0.000  0.005  0.014  0.012  0.000  0.000  0.000  0.000  0.000  0.000  0.000  0.000  0.000  0.000  0.000  0.000  0.031
   16  0.000  0.012  0.005  0.014  0.000  0.000  0.000  0.000  0.000  0.000  0.000  0.000  0.000  0.000  0.000  0.000  0.031
   17  0.000  0.003  0.002  0.000  0.000  0.000  0.000  0.000  0.000  0.000  0.000  0.000  0.000  0.000  0.000  0.000  0.006
   18  0.000  0.028  0.015  0.018  0.000  0.000  0.000  0.000  0.000  0.000  0.000  0.000  0.000  0.000  0.000  0.000  0.061
   19  0.000  0.015  0.018  0.028  0.000  0.000  0.000  0.000  0.000  0.000  0.000  0.000  0.000  0.000  0.000  0.000  0.061
   20  0.000  0.019  0.001  0.002  0.000  0.000  0.000  0.000  0.000  0.000  0.000  0.000  0.000  0.000  0.000  0.000  0.022
   21  0.000  0.000  0.003  0.002  0.000  0.000  0.000  0.000  0.000  0.000  0.000  0.000  0.000  0.000  0.000  0.000  0.006
   22  0.000  0.014  0.012  0.005  0.000  0.000  0.000  0.000  0.000  0.000  0.000  0.000  0.000  0.000  0.000  0.000  0.031
   23  0.000  0.002  0.000  0.003  0.000  0.000  0.000  0.000  0.000  0.000  0.000  0.000  0.000  0.000  0.000  0.000  0.006
   24  0.000  0.001  0.002  0.019  0.000  0.000  0.000  0.000  0.000  0.000  0.000  0.000  0.000  0.000  0.000  0.000  0.022
   25  0.000  0.000  0.001  0.000  0.000  0.000  0.000  0.000  0.000  0.000  0.000  0.001  0.000  0.000  0.000  0.001  0.004
   26  0.000  0.000  0.000  0.001  0.000  0.000  0.000  0.000  0.000  0.000  0.000  0.001  0.001  0.000  0.001  0.000  0.004
   27  0.000  0.000  0.000  0.000  0.000  0.000  0.000  0.000  0.000  0.000  0.002  0.000  0.000  0.000  0.000  0.000  0.003
   28  0.000  0.001  0.000  0.000  0.000  0.000  0.000  0.000  0.000  0.000  0.000  0.000  0.001  0.000  0.000  0.001  0.004
   29  0.000  0.000  0.000  0.000  0.002  0.000  0.000  0.000  0.000  0.000  0.001  0.000  0.000  0.000  0.000  0.000  0.004
   30  0.000  0.000  0.000  0.000  0.000  0.000  0.000  0.002  0.000  0.000  0.001  0.000  0.000  0.000  0.000  0.000  0.004
   31  0.000  0.002  0.000  0.001  0.000  0.000  0.000  0.000  0.000  0.000  0.001  0.000  0.000  0.001  0.000  0.001  0.008
   32  0.000  0.001  0.002  0.000  0.000  0.000  0.000  0.000  0.000  0.002  0.001  0.000  0.001  0.000  0.000  0.000  0.008
   33  0.000  0.000  0.000  0.000  0.000  0.002  0.000  0.000  0.000  0.000  0.001  0.000  0.000  0.000  0.000  0.000  0.004
   34  0.000  0.000  0.001  0.002  0.000  0.000  0.000  0.000  0.000  0.000  0.001  0.000  0.002  0.000  0.000  0.001  0.008
   35  0.000  0.000  0.000  0.000  0.002  0.000  0.000  0.000  0.000  0.000  0.001  0.000  0.000  0.000  0.000  0.000  0.004
   36  0.000  0.000  0.000  0.000  0.000  0.000  0.000  0.002  0.000  0.000  0.001  0.000  0.000  0.000  0.000  0.000  0.004
   37  0.000  0.002  0.000  0.001  0.000  0.000  0.000  0.000  0.000  0.000  0.001  0.000  0.000  0.001  0.000  0.001  0.008
   38  0.000  0.001  0.002  0.000  0.000  0.000  0.000  0.000  0.000  0.002  0.001  0.000  0.001  0.000  0.000  0.000  0.008
   39  0.000  0.000  0.000  0.000  0.000  0.002  0.000  0.000  0.000  0.000  0.001  0.000  0.000  0.000  0.000  0.000  0.004
   40  0.000  0.000  0.001  0.002  0.000  0.000  0.000  0.000  0.000  0.000  0.001  0.000  0.002  0.000  0.000  0.001  0.008
tot    0.001  0.246  0.246  0.246  0.005  0.005  0.001  0.005  0.001  0.006  0.017  0.004  0.008  0.004  0.002  0.005  0.802
```

In LAK, on a 4×4×4 mesh, the highest filled level is at 4.8882 eV. The settings and the last cycles are below, and then, as a sample of VASP's projections, those of the highest filled band at the first k-point. The atoms are 24 O, 16 Sc, in that order.

```
ENCUT = 500
ISMEAR = 0
SIGMA = 0.03
METAGGA = LAK
LORBIT = 1
RWIGS = 0.85 1.45

       N       E                     dE             d eps       ncg     rms          rms(c)
DAV:   9    -0.326050248446E+03   -0.13380E-03   -0.16795E-03  5200   0.319E-01    0.486E-02
DAV:  10    -0.326050245168E+03    0.32785E-05   -0.52986E-05  2504   0.750E-02
   1 F= -.32605025E+03 E0= -.32605025E+03  d E =-.195611E-48

band   160 # energy    4.88816496 # occ.  2.00000000
ion      s     py     pz     px    dxy    dyz    dz2    dxz  x2-y2  fy3x2   fxyz   fyz2    fz3   fxz2   fzx2    fx3    tot
    1  0.000  0.000  0.001  0.001  0.000  0.000  0.000  0.000  0.000  0.000  0.000  0.000  0.000  0.000  0.000  0.000  0.002
    2  0.000  0.001  0.010  0.002  0.000  0.000  0.000  0.000  0.000  0.000  0.000  0.000  0.000  0.000  0.000  0.000  0.013
    3  0.000  0.001  0.007  0.002  0.000  0.000  0.000  0.000  0.000  0.000  0.000  0.000  0.000  0.000  0.000  0.000  0.010
    4  0.000  0.020  0.022  0.012  0.000  0.000  0.000  0.000  0.000  0.000  0.000  0.000  0.000  0.000  0.000  0.000  0.055
    5  0.000  0.003  0.020  0.015  0.000  0.000  0.000  0.000  0.000  0.000  0.000  0.000  0.000  0.000  0.000  0.000  0.038
    6  0.000  0.004  0.013  0.007  0.000  0.000  0.000  0.000  0.000  0.000  0.000  0.000  0.000  0.000  0.000  0.000  0.024
    7  0.000  0.011  0.005  0.000  0.000  0.000  0.000  0.000  0.000  0.000  0.000  0.000  0.000  0.000  0.000  0.000  0.016
    8  0.000  0.007  0.023  0.027  0.000  0.000  0.000  0.000  0.000  0.000  0.000  0.000  0.000  0.000  0.000  0.000  0.058
    9  0.000  0.002  0.026  0.000  0.000  0.000  0.000  0.000  0.000  0.000  0.000  0.000  0.000  0.000  0.000  0.000  0.029
   10  0.000  0.000  0.007  0.016  0.000  0.000  0.000  0.000  0.000  0.000  0.000  0.000  0.000  0.000  0.000  0.000  0.023
   11  0.000  0.016  0.030  0.013  0.000  0.000  0.000  0.000  0.000  0.000  0.000  0.000  0.000  0.000  0.000  0.000  0.059
   12  0.000  0.013  0.016  0.001  0.000  0.000  0.000  0.000  0.000  0.000  0.000  0.000  0.000  0.000  0.000  0.000  0.030
   13  0.000  0.000  0.001  0.001  0.000  0.000  0.000  0.000  0.000  0.000  0.000  0.000  0.000  0.000  0.000  0.000  0.002
   14  0.000  0.001  0.010  0.002  0.000  0.000  0.000  0.000  0.000  0.000  0.000  0.000  0.000  0.000  0.000  0.000  0.013
   15  0.000  0.001  0.007  0.002  0.000  0.000  0.000  0.000  0.000  0.000  0.000  0.000  0.000  0.000  0.000  0.000  0.010
   16  0.000  0.020  0.022  0.012  0.000  0.000  0.000  0.000  0.000  0.000  0.000  0.000  0.000  0.000  0.000  0.000  0.055
   17  0.000  0.003  0.020  0.015  0.000  0.000  0.000  0.000  0.000  0.000  0.000  0.000  0.000  0.000  0.000  0.000  0.038
   18  0.000  0.004  0.013  0.007  0.000  0.000  0.000  0.000  0.000  0.000  0.000  0.000  0.000  0.000  0.000  0.000  0.024
   19  0.000  0.011  0.005  0.000  0.000  0.000  0.000  0.000  0.000  0.000  0.000  0.000  0.000  0.000  0.000  0.000  0.016
   20  0.000  0.007  0.023  0.027  0.000  0.000  0.000  0.000  0.000  0.000  0.000  0.000  0.000  0.000  0.000  0.000  0.058
   21  0.000  0.002  0.026  0.000  0.000  0.000  0.000  0.000  0.000  0.000  0.000  0.000  0.000  0.000  0.000  0.000  0.029
   22  0.000  0.000  0.007  0.016  0.000  0.000  0.000  0.000  0.000  0.000  0.000  0.000  0.000  0.000  0.000  0.000  0.023
   23  0.000  0.016  0.030  0.013  0.000  0.000  0.000  0.000  0.000  0.000  0.000  0.000  0.000  0.000  0.000  0.000  0.059
   24  0.000  0.013  0.016  0.001  0.000  0.000  0.000  0.000  0.000  0.000  0.000  0.000  0.000  0.000  0.000  0.000  0.030
   25  0.000  0.001  0.000  0.001  0.000  0.000  0.000  0.000  0.000  0.000  0.001  0.000  0.001  0.000  0.000  0.000  0.004
   26  0.000  0.000  0.001  0.000  0.000  0.000  0.000  0.000  0.000  0.000  0.000  0.001  0.000  0.000  0.000  0.001  0.004
   27  0.000  0.001  0.000  0.000  0.000  0.000  0.000  0.000  0.000  0.000  0.000  0.000  0.001  0.000  0.000  0.001  0.004
   28  0.000  0.000  0.000  0.000  0.000  0.000  0.000  0.000  0.000  0.000  0.002  0.000  0.000  0.000  0.000  0.000  0.003
   29  0.000  0.000  0.001  0.002  0.000  0.000  0.000  0.000  0.000  0.000  0.001  0.000  0.002  0.000  0.000  0.001  0.008
   30  0.000  0.001  0.002  0.000  0.000  0.000  0.000  0.001  0.000  0.001  0.001  0.000  0.001  0.000  0.000  0.000  0.007
   31  0.000  0.001  0.000  0.000  0.000  0.000  0.000  0.000  0.000  0.000  0.002  0.000  0.000  0.001  0.000  0.000  0.007
   32  0.000  0.000  0.000  0.000  0.000  0.000  0.000  0.002  0.000  0.000  0.001  0.000  0.000  0.000  0.000  0.000  0.004
   33  0.000  0.000  0.000  0.000  0.000  0.001  0.000  0.000  0.000  0.000  0.002  0.000  0.000  0.000  0.000  0.000  0.005
   34  0.000  0.000  0.000  0.000  0.002  0.000  0.000  0.000  0.000  0.000  0.001  0.000  0.001  0.000  0.000  0.000  0.004
   35  0.000  0.000  0.001  0.002  0.000  0.000  0.000  0.000  0.000  0.000  0.001  0.000  0.002  0.000  0.000  0.001  0.008
   36  0.000  0.001  0.002  0.000  0.000  0.000  0.000  0.001  0.000  0.001  0.001  0.000  0.001  0.000  0.000  0.000  0.007
   37  0.000  0.001  0.000  0.000  0.000  0.000  0.000  0.000  0.000  0.000  0.002  0.000  0.000  0.001  0.000  0.000  0.007
   38  0.000  0.000  0.000  0.000  0.000  0.000  0.000  0.002  0.000  0.000  0.001  0.000  0.000  0.000  0.000  0.000  0.004
   39  0.000  0.000  0.000  0.000  0.000  0.001  0.000  0.000  0.000  0.000  0.002  0.000  0.000  0.000  0.000  0.000  0.005
   40  0.000  0.000  0.000  0.000  0.002  0.000  0.000  0.000  0.000  0.000  0.001  0.000  0.001  0.000  0.000  0.000  0.004
tot    0.001  0.166  0.371  0.200  0.006  0.003  0.001  0.006  0.000  0.004  0.017  0.002  0.013  0.003  0.001  0.005  0.800
```

The filled states of r²SCAN, per eV and atom, summed from VASP's projections with a Gaussian of standard deviation 0.15 eV, and the two spectra in barns per eV and atom, are below. Rows with next to no filled states are left out.

| Binding energy (eV) | O s | O p | Sc s | Sc p | Sc d | Sc f | At 1.5 keV | At 6 keV |
| --- | --- | --- | --- | --- | --- | --- | --- | --- |
| -0.4 | 0.000 | 0.001 | 0.000 | 0.000 | 0.000 | 0.000 | 2.31 | 0.0175 |
| -0.2 | 0.000 | 0.031 | 0.000 | 0.001 | 0.001 | 0.002 | 9.11 | 0.0702 |
| 0.0 | 0.000 | 0.176 | 0.001 | 0.007 | 0.008 | 0.009 | 23.6 | 0.186 |
| 0.2 | 0.001 | 0.371 | 0.001 | 0.017 | 0.021 | 0.019 | 44.4 | 0.362 |
| 0.4 | 0.001 | 0.557 | 0.002 | 0.029 | 0.041 | 0.027 | 66.9 | 0.567 |
| 0.6 | 0.001 | 0.708 | 0.004 | 0.041 | 0.064 | 0.032 | 85.8 | 0.764 |
| 0.8 | 0.002 | 0.786 | 0.007 | 0.047 | 0.083 | 0.034 | 94.4 | 0.891 |
| 1.0 | 0.002 | 0.675 | 0.009 | 0.041 | 0.080 | 0.028 | 89.9 | 0.911 |
| 1.2 | 0.002 | 0.511 | 0.010 | 0.030 | 0.068 | 0.020 | 80.2 | 0.879 |
| 1.4 | 0.002 | 0.466 | 0.011 | 0.026 | 0.076 | 0.016 | 76.8 | 0.895 |
| 1.6 | 0.002 | 0.545 | 0.013 | 0.030 | 0.107 | 0.016 | 82.3 | 0.98 |
| 1.8 | 0.002 | 0.610 | 0.016 | 0.036 | 0.128 | 0.016 | 90.2 | 1.07 |
| 2.0 | 0.002 | 0.592 | 0.015 | 0.035 | 0.143 | 0.013 | 97.4 | 1.16 |
| 2.2 | 0.002 | 0.687 | 0.017 | 0.041 | 0.190 | 0.012 | 105 | 1.27 |
| 2.4 | 0.002 | 0.697 | 0.021 | 0.050 | 0.193 | 0.011 | 110 | 1.37 |
| 2.6 | 0.002 | 0.603 | 0.021 | 0.050 | 0.167 | 0.009 | 107 | 1.41 |
| 2.8 | 0.002 | 0.518 | 0.021 | 0.048 | 0.139 | 0.006 | 102 | 1.48 |
| 3.0 | 0.002 | 0.487 | 0.029 | 0.044 | 0.122 | 0.005 | 100 | 1.67 |
| 3.2 | 0.003 | 0.472 | 0.046 | 0.034 | 0.113 | 0.005 | 97.8 | 1.87 |
| 3.4 | 0.002 | 0.401 | 0.049 | 0.024 | 0.096 | 0.004 | 84.9 | 1.8 |
| 3.6 | 0.001 | 0.249 | 0.036 | 0.012 | 0.058 | 0.002 | 60.4 | 1.38 |
| 3.8 | 0.000 | 0.109 | 0.018 | 0.004 | 0.025 | 0.001 | 33.6 | 0.809 |
| 4.0 | 0.000 | 0.030 | 0.006 | 0.001 | 0.007 | 0.000 | 14.1 | 0.354 |
| 4.2 | 0.000 | 0.003 | 0.001 | 0.000 | 0.001 | 0.000 | 4.24 | 0.11 |
| 16.0 | 0.024 | 0.000 | 0.000 | 0.003 | 0.001 | 0.000 | 158 | 3.05 |
| 16.2 | 0.283 | 0.000 | 0.001 | 0.031 | 0.008 | 0.006 | 461 | 8.9 |
| 16.4 | 0.883 | 0.000 | 0.004 | 0.085 | 0.031 | 0.017 | 839 | 16.2 |
| 16.6 | 1.064 | 0.000 | 0.009 | 0.081 | 0.051 | 0.017 | 1030 | 20 |
| 16.8 | 0.873 | 0.000 | 0.015 | 0.051 | 0.049 | 0.010 | 941 | 18.4 |
| 17.0 | 0.605 | 0.000 | 0.020 | 0.031 | 0.031 | 0.005 | 692 | 13.7 |
| 17.2 | 0.311 | 0.000 | 0.017 | 0.015 | 0.011 | 0.002 | 423 | 8.47 |
| 17.4 | 0.143 | 0.000 | 0.011 | 0.006 | 0.002 | 0.001 | 222 | 4.51 |
| 17.6 | 0.067 | 0.000 | 0.006 | 0.002 | 0.000 | 0.000 | 104 | 2.14 |
| 17.8 | 0.021 | 0.000 | 0.002 | 0.000 | 0.000 | 0.000 | 42 | 0.876 |
| 18.0 | 0.002 | 0.000 | 0.000 | 0.000 | 0.000 | 0.000 | 13 | 0.273 |
| 25.8 | 0.000 | 0.000 | 0.000 | 0.001 | 0.000 | 0.000 | 130 | 1.72 |
| 26.0 | 0.000 | 0.000 | 0.000 | 0.061 | 0.000 | 0.000 | 677 | 8.95 |
| 26.2 | 0.001 | 0.002 | 0.000 | 0.947 | 0.000 | 0.000 | 2040 | 26.9 |
| 26.4 | 0.007 | 0.009 | 0.000 | 3.310 | 0.000 | 0.000 | 3660 | 48.4 |
| 26.6 | 0.027 | 0.009 | 0.000 | 3.575 | 0.000 | 0.000 | 4170 | 55.3 |
| 26.8 | 0.047 | 0.004 | 0.000 | 2.341 | 0.000 | 0.000 | 3240 | 43.1 |
| 27.0 | 0.028 | 0.001 | 0.000 | 0.997 | 0.000 | 0.000 | 1780 | 23.7 |
| 27.2 | 0.004 | 0.000 | 0.000 | 0.134 | 0.000 | 0.000 | 666 | 8.87 |
| 27.4 | 0.000 | 0.000 | 0.000 | 0.004 | 0.000 | 0.000 | 157 | 2.09 |

The peaks at 1.5 keV are below. A peak's place in LAK is the energy that has the same share of the electrons above it.

| Phase | Binding energy (eV) | In LAK (eV) | Height (b/eV per atom) | Made of |
| --- | --- | --- | --- | --- |
| Sc2O3 | 0.8 ± <0.1 | 0.8 | 94.4 | O p 61%, Sc p 26% |
| Sc2O3 | 2.4 ± <0.1 | 2.4 | 110 | O p 49%, Sc p 25%, Sc s 14%, Sc d 10% |
| Sc2O3 | 16.6 ± 0.5 | 17.1 | 1030 | O s 95% |
| Sc2O3 | 26.6 ± 0.4 | 27.0 | 4170 | Sc p 99% |

### Pd, a competing phase

In r²SCAN, on a 16×16×16 mesh, the Fermi level is at 8.3014 eV. The settings and the last cycles are below, and then, as a sample of VASP's projections, those of the highest filled band at the first k-point. The atoms are 1 Pd, in that order.

```
ENCUT = 500
ISMEAR = 0
SIGMA = 0.1
METAGGA = R2SCAN
LORBIT = 1
RWIGS = 1.39

       N       E                     dE             d eps       ncg     rms          rms(c)
DAV:   6    -0.214686315549E+02   -0.17567E-05   -0.52590E-06  7088   0.275E-02    0.128E-02
DAV:   7    -0.214686312901E+02    0.26483E-06   -0.64564E-08  3656   0.424E-03
   1 F= -.21468631E+02 E0= -.21463271E+02  d E =-.107202E-01

band    10 # energy    6.98516982 # occ.  2.00000000
ion      s     py     pz     px    dxy    dyz    dz2    dxz  x2-y2  fy3x2   fxyz   fyz2    fz3   fxz2   fzx2    fx3    tot
    1  0.000  0.000  0.000  0.000  0.000  0.000  0.775  0.000  0.183  0.000  0.000  0.000  0.000  0.000  0.000  0.000  0.957
```

In LAK, on a 16×16×16 mesh, the Fermi level is at 8.6477 eV. The settings and the last cycles are below, and then, as a sample of VASP's projections, those of the highest filled band at the first k-point. The atoms are 1 Pd, in that order.

```
ENCUT = 500
ISMEAR = 0
SIGMA = 0.1
METAGGA = LAK
LORBIT = 1
RWIGS = 1.39

       N       E                     dE             d eps       ncg     rms          rms(c)
DAV:   7     0.259291129753E+02   -0.10040E-05   -0.46927E-07  4368   0.120E-02    0.751E-03
DAV:   8     0.259291139292E+02    0.95385E-06   -0.44720E-07  3912   0.105E-02
   1 F= 0.25929114E+02 E0= 0.25934283E+02  d E =-.103387E-01

band    10 # energy    7.31465480 # occ.  2.00000000
ion      s     py     pz     px    dxy    dyz    dz2    dxz  x2-y2  fy3x2   fxyz   fyz2    fz3   fxz2   fzx2    fx3    tot
    1  0.000  0.000  0.000  0.000  0.000  0.000  0.002  0.000  0.956  0.000  0.000  0.000  0.000  0.000  0.000  0.000  0.958
```

The filled states of r²SCAN, per eV and atom, summed from VASP's projections with a Gaussian of standard deviation 0.15 eV, and the two spectra in barns per eV and atom, are below. Rows with next to no filled states are left out.

| Binding energy (eV) | Pd s | Pd p | Pd d | Pd f | At 1.5 keV | At 6 keV |
| --- | --- | --- | --- | --- | --- | --- |
| -0.4 | 0.000 | 0.000 | 0.014 | 0.000 | 260 | 2.93 |
| -0.2 | 0.001 | 0.002 | 0.246 | 0.001 | 899 | 10.1 |
| 0.0 | 0.004 | 0.007 | 1.153 | 0.003 | 1930 | 21.7 |
| 0.2 | 0.005 | 0.012 | 1.836 | 0.006 | 2780 | 31.4 |
| 0.4 | 0.010 | 0.019 | 1.757 | 0.008 | 3010 | 34.4 |
| 0.6 | 0.018 | 0.033 | 1.519 | 0.008 | 2850 | 33.1 |
| 0.8 | 0.019 | 0.037 | 1.369 | 0.009 | 2720 | 31.8 |
| 1.0 | 0.014 | 0.036 | 1.523 | 0.011 | 2740 | 32.1 |
| 1.2 | 0.015 | 0.038 | 1.468 | 0.010 | 2860 | 33.6 |
| 1.4 | 0.018 | 0.050 | 1.742 | 0.013 | 3000 | 35.4 |
| 1.6 | 0.017 | 0.051 | 1.687 | 0.012 | 2960 | 35.2 |
| 1.8 | 0.023 | 0.056 | 1.397 | 0.010 | 2790 | 33.8 |
| 2.0 | 0.030 | 0.077 | 1.438 | 0.011 | 2740 | 33.7 |
| 2.2 | 0.028 | 0.074 | 1.432 | 0.010 | 2930 | 36 |
| 2.4 | 0.027 | 0.073 | 1.765 | 0.011 | 3360 | 41 |
| 2.6 | 0.041 | 0.094 | 2.280 | 0.012 | 3710 | 45.2 |
| 2.8 | 0.046 | 0.088 | 2.003 | 0.011 | 3570 | 43.7 |
| 3.0 | 0.035 | 0.073 | 1.582 | 0.009 | 3090 | 38 |
| 3.2 | 0.027 | 0.056 | 1.361 | 0.008 | 2700 | 33.1 |
| 3.4 | 0.025 | 0.056 | 1.335 | 0.009 | 2500 | 30.6 |
| 3.6 | 0.023 | 0.063 | 1.284 | 0.008 | 2390 | 29.5 |
| 3.8 | 0.025 | 0.068 | 1.224 | 0.007 | 2300 | 28.7 |
| 4.0 | 0.036 | 0.061 | 1.134 | 0.006 | 2270 | 28.8 |
| 4.2 | 0.054 | 0.057 | 1.209 | 0.006 | 2410 | 31.4 |
| 4.4 | 0.098 | 0.062 | 1.428 | 0.007 | 2670 | 36.1 |
| 4.6 | 0.159 | 0.065 | 1.601 | 0.007 | 2840 | 39.8 |
| 4.8 | 0.193 | 0.058 | 1.486 | 0.006 | 2660 | 38.9 |
| 5.0 | 0.197 | 0.043 | 1.104 | 0.003 | 2130 | 32.8 |
| 5.2 | 0.163 | 0.027 | 0.699 | 0.002 | 1440 | 23.5 |
| 5.4 | 0.104 | 0.015 | 0.301 | 0.000 | 791 | 14.4 |
| 5.6 | 0.082 | 0.011 | 0.072 | 0.000 | 351 | 7.97 |
| 5.8 | 0.055 | 0.007 | 0.011 | 0.000 | 138 | 4.54 |
| 6.0 | 0.046 | 0.005 | 0.003 | 0.000 | 65 | 3.14 |
| 6.2 | 0.049 | 0.004 | 0.002 | 0.000 | 44.6 | 2.58 |
| 6.4 | 0.034 | 0.002 | 0.001 | 0.000 | 34.6 | 2.13 |
| 6.6 | 0.032 | 0.002 | 0.000 | 0.000 | 26.7 | 1.7 |
| 6.8 | 0.024 | 0.001 | 0.000 | 0.000 | 19.5 | 1.27 |
| 7.0 | 0.014 | 0.000 | 0.000 | 0.000 | 12 | 0.788 |

The peaks at 1.5 keV are below. A peak's place in LAK is the energy that has the same share of the electrons above it.

| Phase | Binding energy (eV) | In LAK (eV) | Height (b/eV per atom) | Made of |
| --- | --- | --- | --- | --- |
| Pd | 0.4 ± <0.1 | 0.4 | 3010 | Pd d 99% |
| Pd | 1.5 ± <0.1 | 1.5 | 3010 | Pd d 98% |
| Pd | 2.6 ± 0.1 | 2.5 | 3710 | Pd d 97% |
| Pd | 4.6 ± 0.1 | 4.5 | 2840 | Pd d 94% |

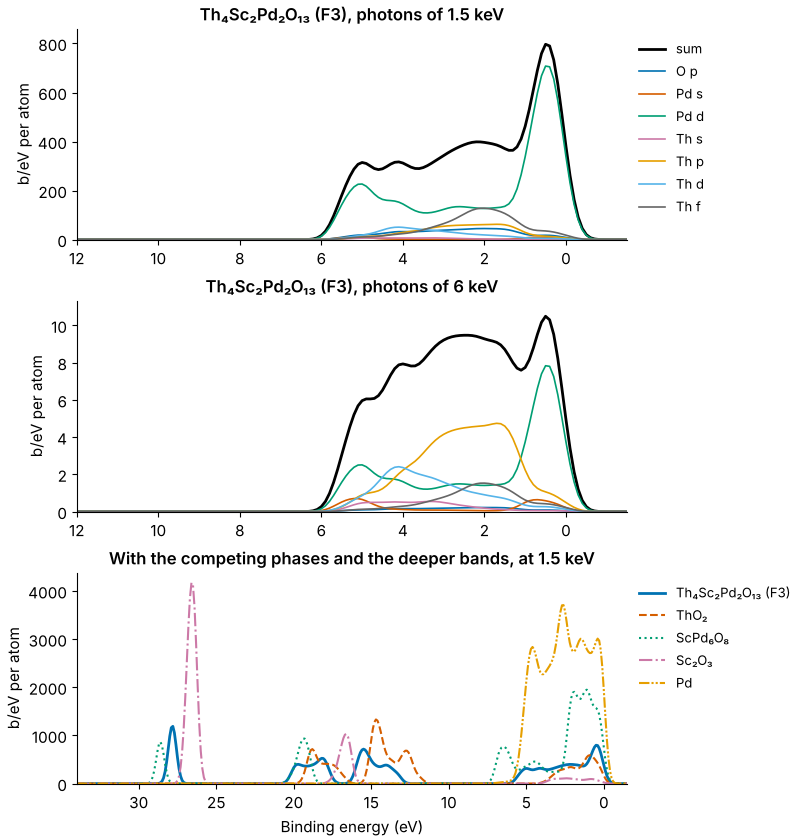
The valence photoemission of Th4Sc2Pd2O13 (F3) in r²SCAN without spin–orbit coupling, by orbital at two photon energies, and beside its competing phases. Each crystal's energies are counted from its own valence top, or Fermi level if it has no gap, and lines are drawn 0.6 eV wide. The first two panels are scaled to the upper band, so a deeper peak may run off them.

Each is the whole time from the start to the converged result. Like runs can differ several times over from one machine to another.

```
```

## X-ray absorption at the K edges of Th4Sc2Pd2O13, polymorph F3

At a K edge an X-ray lifts a 1s electron into the empty states that have p character at the same atom. The edge's place follows the atom's charge, and its shape the neighbours' arrangement, so it is a fingerprint of the site that needs no long-range order. An electron-loss spectrum at small angles has the same shape.

The hole pulls those states down, so it is put in. For each absorbing site a supercell is converged in r²SCAN at a cutoff of 450 eV, with the atoms held and one electron taken from that atom's 1s shell. With that density held, many more bands are found on a mesh at least as fine, and VASP sums the dipole transitions into the imaginary permittivity ε₂. It prints that multiplied by the factor CH_AMPLIFICATION, and the cross-section is σ = ωε₂V/c, with V the supercell's volume.

A transition's energy is the cost of making the hole, plus the empty level's own energy, which in a metal is counted from the Fermi level. That holds a constant of the absorber's PAW file, so only differences between crystals have meaning. The absorbing atom can have a fuller PAW file than the others, with its hole or without, so one supercell's energy and count of electrons can differ from one absorbing element to the next. The holes are made on sites that are picked to differ in the ground state's core levels and in neighbours, and each stands for the sites that are most like it in both. Quadrupole transitions, spin–orbit coupling, vibrations, multiplets and the hole's lifetime are left out.

Ordering of polymorph F3: F3-1, C2, 21 atoms, standing for orderings with 100% of the polymorph's weight at 300 K. Taken as metals: ScPd6O8, Pd.

For reference, ThO2, ScPd6O8, Sc2O3 and Pd are relaxed in the same way and put through the same calculation. They made up the lowest mixture of competing phases at 0 K in the learned potential of the structure search. DFT may favour another mixture, so a sample that split could hold other phases, with other spectra.

### Th4Sc2Pd2O13, polymorph F3, ordering F3-1

Within 0.02 Å its space group is C2, and its cell of 21 atoms has these vectors in Å, which fix x, y and z: a₁ = (0.0000, -3.8993, 0.0000); a₂ = (-8.3865, 1.9497, 0.0085); a₃ = (1.3206, 0.0000, -8.5588). Each atom's number in VASP's tables for this cell (a supercell has its own), its site and its fractional coordinates are:

(This output is printed above, under “Core-level photoemission of Th4Sc2Pd2O13, polymorph F3”.)

(This table is printed above, under “NMR shieldings of Th4Sc2Pd2O13, polymorph F3”.)

Its holes are made in a supercell of 63 atoms, in which a hole's images lie at least 9.5 Å away. The electron leaves the cell, whose charge a uniform background cancels.

With this electronic permittivity, from r²SCAN for independent particles, the images' energy is 0.404 eV.

```
  frequency dependent      REAL DIELECTRIC FUNCTION (independent particle, no local field effects) density-density
     E(ev)        X           Y           Z
  ------------------------------------------------
    0.000000    5.960766    5.082273    5.271744
```

Only the diagonal is shown and used.

A hole in O1's 1s shell, on a 2×2×2 mesh. The settings with the hole are below, and then the last cycles without it and with it.

(This output is printed above, under “Core-level photoemission of Th4Sc2Pd2O13, polymorph F3”.)

The transitions use 736 bands on a 3×3×3 mesh, and are amplified 10000 times. These are VASP's rows round the strongest, with the energy in eV on its own scale and ε₂ along xx, yy and zz, cut of the off-diagonal columns, which aren't used:

```
    521.356116567376      0.002634074126      0.000926479953      0.001607388976
    521.381288741841      0.030921672154      0.010892582867      0.018878166955
    521.406460916305      0.223276433219      0.078830291995      0.136400635372
    521.431633090770      1.000240512928      0.354316246058      0.611578344446
    521.456805265235      2.812036500958      1.000761529139      1.721326625465
    521.481977439700      5.030301553745      1.801281840482      3.083617167688
    521.507149614164      5.807030080075      2.095007411528      3.565762297808
    521.532321788629      4.372649654180      1.590335905783      2.689820794417
    521.557493963094      2.155256943688      0.789952435854      1.328088049994
    521.582666137558      0.692056852438      0.255318393710      0.427092894413
    521.607838312023      0.143218118478      0.053099501661      0.088492747094
    521.633010486488      0.018857304977      0.007015581977      0.011662785912
    521.658182660952      0.001560978225      0.000582023749      0.000966141310
```

In the strongest row the mean of xx, yy and zz is 3.82, so before any further broadening σ = 521.5 eV × (3.82/10000) × 840 Å³/(ħc = 1973.3 eV Å) = 8.48 Mb, as 1 Å² is 100 Mb. The table's scale differs from the bands' by a constant, and on theirs that row is at 6.80 eV.

With the PAW file's arbitrary constant, the hole changes the energy by (-1665.060) − (-1531.794) = -133.265 eV, and the lowest empty level is at 6.784 eV. So on the scale with that constant, which isn't the photon's energy, the transitions begin at -126.482 eV. This site stands for O1.

A hole in O2's 1s shell, on a 2×2×2 mesh. The settings with the hole are below, and then the last cycles without it and with it.

(This output is printed above, under “Core-level photoemission of Th4Sc2Pd2O13, polymorph F3”.)

The transitions use 736 bands on a 3×3×3 mesh, and are amplified 10000 times. These are VASP's rows round the strongest, with the energy in eV on its own scale and ε₂ along xx, yy and zz, cut of the off-diagonal columns, which aren't used:

```
    521.595781368298      0.011915251974      0.932821489014      0.002869518907
    521.620840284417      0.059938619054      0.315915091659      0.012285283544
    521.645899200535      0.387585512947      0.075032548659      0.078258965849
    521.670958116654      1.672604024757      0.019158295059      0.333894250654
    521.696017032772      4.782607479041      0.028623350112      0.942942362284
    521.721075948891      9.101081492113      0.059400658461      1.771757324462
    521.746134865009     11.502095197245      0.081630912517      2.212334217133
    521.771193781128      9.574416211405      0.072008793907      1.822011804752
    521.796252697246      5.182912331051      0.040619247934      0.977666309384
    521.821311613365      1.798092811302      0.014543654821      0.336881628732
    521.846370529483      0.394189654506      0.003273595904      0.073488051549
    521.871429445601      0.053957454887      0.000458814580      0.010024484485
    521.896488361720      0.004569011041      0.000039720599      0.000846884223
```

In the strongest row the mean of xx, yy and zz is 4.6, so before any further broadening σ = 521.7 eV × (4.6/10000) × 840 Å³/(ħc = 1973.3 eV Å) = 10.2 Mb, as 1 Å² is 100 Mb. The table's scale differs from the bands' by a constant, and on theirs that row is at 7.04 eV.

With the PAW file's arbitrary constant, the hole changes the energy by (-1664.681) − (-1531.795) = -132.886 eV, and the lowest empty level is at 6.762 eV. So on the scale with that constant, which isn't the photon's energy, the transitions begin at -126.124 eV. This site stands for O2.

A hole in O3's 1s shell, on a 2×2×2 mesh. The settings with the hole are below, and then the last cycles without it and with it.

(This output is printed above, under “Core-level photoemission of Th4Sc2Pd2O13, polymorph F3”.)

The transitions use 736 bands on a 3×3×3 mesh, and are amplified 10000 times. These are VASP's rows round the strongest, with the energy in eV on its own scale and ε₂ along xx, yy and zz, cut of the off-diagonal columns, which aren't used:

```
    523.598570963884      0.068970190583      0.187840616167      0.232043245306
    523.623639487653      0.164452533521      0.366241519100      0.545252258447
    523.648708011422      0.376911876057      0.635810695714      0.922106105067
    523.673776535191      0.803533670863      1.038401798369      1.186672876012
    523.698845058960      1.438851774898      1.539920300081      1.264022460797
    523.723913582729      2.017761720713      1.935215098020      1.219805289535
    523.748982106497      2.176970880431      1.962630743488      1.118019488657
    523.774050630266      1.812370996047      1.597681832030      0.929552586597
    523.799119154035      1.161781799642      1.074916675781      0.631319337998
    523.824187677804      0.571246606993      0.598218385943      0.326395915189
    523.849256201573      0.231017013780      0.264309902871      0.140922825933
    523.874324725342      0.127746450217      0.109518737388      0.085680269175
    523.899393249111      0.158146077118      0.085625557761      0.095716186434
```

In the strongest row the mean of xx, yy and zz is 1.75, so before any further broadening σ = 523.7 eV × (1.75/10000) × 840 Å³/(ħc = 1973.3 eV Å) = 3.91 Mb, as 1 Å² is 100 Mb. The table's scale differs from the bands' by a constant, and on theirs that row is at 9.05 eV.

With the PAW file's arbitrary constant, the hole changes the energy by (-1665.253) − (-1531.792) = -133.462 eV, and the lowest empty level is at 7.556 eV. So on the scale with that constant, which isn't the photon's energy, the transitions begin at -125.906 eV. This site stands for O3.

A hole in O4's 1s shell, on a 2×2×2 mesh. The settings with the hole are below, and then the last cycles without it and with it.

(This output is printed above, under “Core-level photoemission of Th4Sc2Pd2O13, polymorph F3”.)

The transitions use 736 bands on a 3×3×3 mesh, and are amplified 10000 times. These are VASP's rows round the strongest, with the energy in eV on its own scale and ε₂ along xx, yy and zz, cut of the off-diagonal columns, which aren't used:

```
    521.484258225560      0.000715969845      0.000155449091      0.000265187762
    521.509453161762      0.010296295768      0.002236647499      0.003814972091
    521.534648097963      0.090379086993      0.019641383476      0.033506508254
    521.559843034164      0.487761142066      0.106011208283      0.180989544689
    521.585037970365      1.638263444821      0.355801726791      0.608690956176
    521.610232906566      3.493127190225      0.756874821589      1.300276914372
    521.635427842768      4.867984260241      1.049793252909      1.816663351840
    521.660622778969      4.586642207475      0.982079180632      1.717182439543
    521.685817715170      2.992442117650      0.635638852630      1.124412338316
    521.711012651371      1.349793771393      0.284889560751      0.509040635299
    521.736207587572      0.410447892616      0.086334132982      0.155313342674
    521.761402523774      0.081461025186      0.017122919103      0.030917754950
    521.786597459975      0.010276530807      0.002162455577      0.003910743376
```

In the strongest row the mean of xx, yy and zz is 2.58, so before any further broadening σ = 521.6 eV × (2.58/10000) × 840 Å³/(ħc = 1973.3 eV Å) = 5.72 Mb, as 1 Å² is 100 Mb. The table's scale differs from the bands' by a constant, and on theirs that row is at 6.93 eV.

With the PAW file's arbitrary constant, the hole changes the energy by (-1665.154) − (-1531.792) = -133.362 eV, and the lowest empty level is at 6.922 eV. So on the scale with that constant, which isn't the photon's energy, the transitions begin at -126.440 eV. This site stands for O4.

A hole in O6's 1s shell, on a 2×2×2 mesh. The settings with the hole are below, and then the last cycles without it and with it.

(This output is printed above, under “Core-level photoemission of Th4Sc2Pd2O13, polymorph F3”.)

The transitions use 736 bands on a 3×3×3 mesh, and are amplified 10000 times. These are VASP's rows round the strongest, with the energy in eV on its own scale and ε₂ along xx, yy and zz, cut of the off-diagonal columns, which aren't used:

```
    521.572967394772      0.001573937767      0.000536560946      0.001887035033
    521.598027275212      0.017756087725      0.006042147483      0.021285091359
    521.623087155653      0.124254607670      0.042163766698      0.148902736642
    521.648147036094      0.544874201881      0.184128549958      0.652588452469
    521.673206916535      1.516588887974      0.509522508427      1.814753381224
    521.698266796976      2.717841720069      0.906148965908      3.247916534421
    521.723326677417      3.176954028773      1.049454751526      3.790003291004
    521.748386557858      2.442439275726      0.798558273259      2.907640940406
    521.773446438299      1.236582474276      0.400065785708      1.468650767622
    521.798506318740      0.410113511899      0.131353520945      0.485880955861
    521.823566199180      0.088261982877      0.028012261071      0.104313971104
    521.848626079621      0.012193682555      0.003839338147      0.014378442077
    521.873685960062      0.001070175417      0.000334709385      0.001259346935
```

In the strongest row the mean of xx, yy and zz is 2.67, so before any further broadening σ = 521.7 eV × (2.67/10000) × 840 Å³/(ħc = 1973.3 eV Å) = 5.93 Mb, as 1 Å² is 100 Mb. The table's scale differs from the bands' by a constant, and on theirs that row is at 7.02 eV.

With the PAW file's arbitrary constant, the hole changes the energy by (-1664.805) − (-1531.792) = -133.014 eV, and the lowest empty level is at 6.998 eV. So on the scale with that constant, which isn't the photon's energy, the transitions begin at -126.016 eV. This site stands for O6.

A hole in O7's 1s shell, on a 2×2×2 mesh. The settings with the hole are below, and then the last cycles without it and with it.

(This output is printed above, under “Core-level photoemission of Th4Sc2Pd2O13, polymorph F3”.)

The transitions use 736 bands on a 3×3×3 mesh, and are amplified 10000 times. These are VASP's rows round the strongest, with the energy in eV on its own scale and ε₂ along xx, yy and zz, cut of the off-diagonal columns, which aren't used:

```
    530.588106202608      0.736020004866      0.816189473815      0.225029708465
    530.613304309781      0.889962556963      0.819841844851      0.283099998384
    530.638502416954      1.068743981094      0.914527973739      0.326745939992
    530.663700524128      1.189340605608      1.034693925280      0.324761244987
    530.688898631301      1.314752375054      1.124592803926      0.308416325652
    530.714096738474      1.466573049082      1.181576921813      0.310416357417
    530.739294845647      1.509443483085      1.191345288962      0.318657672738
    530.764492952821      1.378926583519      1.197790821777      0.312205519214
    530.789691059994      1.111829818759      1.262164574613      0.272983877417
    530.814889167167      0.786025015683      1.369561251963      0.204227969494
    530.840087274340      0.581529307076      1.497203741174      0.148408759729
    530.865285381514      0.626680632868      1.635585882853      0.139847921514
    530.890483488687      0.855215965567      1.708844126620      0.176807112666
```

In the strongest row the mean of xx, yy and zz is 1.01, so before any further broadening σ = 530.7 eV × (1.01/10000) × 840 Å³/(ħc = 1973.3 eV Å) = 2.27 Mb, as 1 Å² is 100 Mb. The table's scale differs from the bands' by a constant, and on theirs that row is at 16.04 eV.

With the PAW file's arbitrary constant, the hole changes the energy by (-1665.162) − (-1531.792) = -133.371 eV, and the lowest empty level is at 7.527 eV. So on the scale with that constant, which isn't the photon's energy, the transitions begin at -125.844 eV. This site stands for O5, O7.

A hole in Sc1's 1s shell, on a 2×2×2 mesh. The settings with the hole are below, and then the last cycles without it and with it.

```
ENCUT = 450
LREAL = Auto
NBANDS = 262
ISMEAR = 0
SIGMA = 0.03
METAGGA = R2SCAN
ICORELEVEL = 2
CLNT = 2
CLN = 1
CLL = 0
CLZ = 1
NELECT = 504.0

       N       E                     dE             d eps       ncg     rms          rms(c)
DAV:  10    -0.153433200727E+04   -0.42283E-04   -0.32043E-03  5680   0.142E-01    0.113E-01
DAV:  11    -0.153433196568E+04    0.41590E-04   -0.23888E-04  3146   0.810E-02
   1 F= -.15343320E+04 E0= -.15343320E+04  d E =-.322431E-36
the core state eigenenergies are
  40-  1s  -4428.2359  2s   -476.0825  2p   -390.4668

       N       E                     dE             d eps       ncg     rms          rms(c)
DAV:  12    -0.161248576924E+04   -0.81424E-04   -0.85816E-04  5754   0.986E-02    0.653E-02
DAV:  13    -0.161248572551E+04    0.43734E-04   -0.27089E-04  3432   0.626E-02
   1 F= -.16124857E+04 E0= -.16124857E+04  d E =-.211875E-46
```

The transitions use 736 bands on a 3×3×3 mesh, and are amplified 800000 times. These are VASP's rows round the strongest, with the energy in eV on its own scale and ε₂ along xx, yy and zz, cut of the off-diagonal columns, which aren't used:

```
   4414.073283692349      0.483232292001      0.975189941004      0.601317245042
   4414.098646786556      0.516408260416      0.842217833522      0.569712195968
   4414.124009880763      0.591595125528      0.691855722104      0.549541110058
   4414.149372974970      0.733023397237      0.698119039813      0.506953018729
   4414.174736069177      0.916801104045      0.971997671203      0.451387326127
   4414.200099163384      1.047031538455      1.395392268862      0.437757105049
   4414.225462257591      1.025237461352      1.588932635020      0.440468785730
   4414.250825351798      0.858113481924      1.367811377983      0.407738966955
   4414.276188446005      0.609053851757      1.005182250008      0.352985212812
   4414.301551540212      0.394683383800      0.803215256777      0.318722807867
   4414.326914634419      0.330001896731      0.783877240301      0.337663210571
   4414.352277728626      0.400936461925      0.813574525396      0.397881466362
   4414.377640822833      0.526018475329      0.763672248380      0.437136062808
```

In the strongest row the mean of xx, yy and zz is 1.02, so before any further broadening σ = 4414.2 eV × (1.02/800000) × 840 Å³/(ħc = 1973.3 eV Å) = 0.239 Mb, as 1 Å² is 100 Mb. The table's scale differs from the bands' by a constant, and on theirs that row is at 20.57 eV.

With the PAW file's arbitrary constant, the hole changes the energy by (-1612.486) − (-1534.332) = -78.154 eV, and the lowest empty level is at 6.664 eV. So on the scale with that constant, which isn't the photon's energy, the transitions begin at -71.490 eV. This site stands for Sc1.

A hole in Pd1's 1s shell, on a 2×2×2 mesh. The settings with the hole are below, and then the last cycles without it and with it.

```
ENCUT = 450
LREAL = Auto
NBANDS = 266
ISMEAR = 0
SIGMA = 0.03
NELECT = 512.0
METAGGA = R2SCAN
ICORELEVEL = 2
CLNT = 3
CLN = 1
CLL = 0
CLZ = 1

       N       E                     dE             d eps       ncg     rms          rms(c)
DAV:   9    -0.153033658084E+04    0.49421E-04   -0.12083E-03  5720   0.138E-01    0.830E-02
DAV:  10    -0.153033658479E+04   -0.39496E-05   -0.31943E-04  3728   0.706E-02
   1 F= -.15303366E+04 E0= -.15303366E+04  d E =-.945134E-36
the core state eigenenergies are
  46-  1s -24262.3651  2s  -3560.1817  2p  -3197.0781  3s   -647.1056  3p   -526.4946
       3d   -334.8410

       N       E                     dE             d eps       ncg     rms          rms(c)
DAV:  32    -0.148682517398E+04    0.81211E-04   -0.20196E-03  6024   0.179E-01    0.108E-01
DAV:  33    -0.148682516230E+04    0.11681E-04   -0.12255E-04  2744   0.686E-02
   1 F= -.14868252E+04 E0= -.14868252E+04  d E =-.123570E-14
```

The transitions use 736 bands on a 3×3×3 mesh, and are amplified 2e+07 times. These are VASP's rows round the strongest, with the energy in eV on its own scale and ε₂ along xx, yy and zz, cut of the off-diagonal columns, which aren't used:

```
  24170.451658835293      0.000102915778      0.002262677582      0.002528708635
  24170.477081770081      0.000945223989      0.021126582378      0.023634994407
  24170.502504704866      0.005315350329      0.121039298950      0.135733315276
  24170.527927639654      0.018587401183      0.431603792734      0.486207124984
  24170.553350574439      0.041549350665      0.981436306116      1.114337664797
  24170.578773509224      0.062054878723      1.479553433460      1.700486215728
  24170.604196444012      0.065356413809      1.554252721626      1.814750247698
  24170.629619378797      0.050211569970      1.181171535907      1.401187169266
  24170.655042313585      0.027736718316      0.646609101685      0.776326304789
  24170.680465248370      0.010522412458      0.244462577519      0.295609251621
  24170.705888183158      0.002855343449      0.061487132913      0.074382948235
  24170.731311117943      0.001719725306      0.013189918798      0.014790699611
  24170.756734052728      0.004268412830      0.011519568213      0.010292831743
```

In the strongest row the mean of xx, yy and zz is 1.14, so before any further broadening σ = 24170.6 eV × (1.14/2e+07) × 840 Å³/(ħc = 1973.3 eV Å) = 0.0589 Mb, as 1 Å² is 100 Mb. The table's scale differs from the bands' by a constant, and on theirs that row is at 8.87 eV.

With the PAW file's arbitrary constant, the hole changes the energy by (-1486.825) − (-1530.337) = 43.511 eV, and the lowest empty level is at 5.637 eV. So on the scale with that constant, which isn't the photon's energy, the transitions begin at 49.148 eV. This site stands for Pd1.

### ThO2, a competing phase

Within 0.02 Å its space group is Fm-3m, and its cell of 3 atoms has these vectors in Å, which fix x, y and z: a₁ = (0.0000, 2.7948, 2.7948); a₂ = (2.7948, 0.0000, 2.7948); a₃ = (2.7948, 2.7948, 0.0000). Each atom's number in VASP's tables for this cell (a supercell has its own), its site and its fractional coordinates are:

```
  1 O1    0.25000 0.25000 0.25000
  2 O1    0.75000 0.75000 0.75000
  3 Th1   0.50000 0.50000 0.50000
```

| Site | Atoms in the cell | Neighbours (within 1.2 times either atom's nearest, as they are or scaled by covalent radii, with no atom but hydrogen between; a cation among anions lists only those) |
| --- | --- | --- |
| O1 | 2 | 4 Th at 2.42 Å; 6 O at 2.79 Å |
| Th1 | 1 | 8 O at 2.42 Å |

Its holes are made in a supercell of 39 atoms, in which a hole's images lie at least 8.8 Å away. The electron leaves the cell, whose charge a uniform background cancels.

With this electronic permittivity, from r²SCAN for independent particles, the images' energy is 0.555 eV.

(This output is printed above, under “Core-level photoemission of Th4Sc2Pd2O13, polymorph F3”.)

A hole in O1's 1s shell, on a 3×3×3 mesh. The settings with the hole are below, and then the last cycles without it and with it.

(This output is printed above, under “Core-level photoemission of Th4Sc2Pd2O13, polymorph F3”.)

The transitions use 480 bands on a 4×4×4 mesh, and are amplified 10000 times. These are VASP's rows round the strongest, with the energy in eV on its own scale and ε₂ along xx, yy and zz, cut of the off-diagonal columns, which aren't used:

```
    530.912247262812      0.579755778737      0.579755778737      0.579755778737
    530.934739347071      0.480005439469      0.480005439469      0.480005439469
    530.957231431329      0.633762351296      0.633762351296      0.633762351296
    530.979723515588      1.072537383061      1.072537383061      1.072537383061
    531.002215599847      1.668049771792      1.668049771792      1.668049771792
    531.024707684105      2.209816875280      2.209816875280      2.209816875280
    531.047199768364      2.483031623559      2.483031623559      2.483031623559
    531.069691852623      2.337877431750      2.337877431750      2.337877431750
    531.092183936881      1.877666546868      1.877666546868      1.877666546868
    531.114676021140      1.434959856686      1.434959856686      1.434959856686
    531.137168105399      1.183218382510      1.183218382510      1.183218382510
    531.159660189658      1.012540046008      1.012540046008      1.012540046008
    531.182152273916      0.818557361906      0.818557361906      0.818557361906
```

In the strongest row the mean of xx, yy and zz is 2.48, so before any further broadening σ = 531.0 eV × (2.48/10000) × 568 Å³/(ħc = 1973.3 eV Å) = 3.79 Mb, as 1 Å² is 100 Mb. The table's scale differs from the bands' by a constant, and on theirs that row is at 16.34 eV.

With the PAW file's arbitrary constant, the hole changes the energy by (-1409.198) − (-1275.486) = -133.712 eV, and the lowest empty level is at 9.216 eV. So on the scale with that constant, which isn't the photon's energy, the transitions begin at -124.495 eV. This site stands for O1.

### ScPd6O8, a competing phase

Within 0.02 Å its space group is Fm-3m, and its cell of 15 atoms has these vectors in Å, which fix x, y and z: a₁ = (0.0000, 4.7247, 4.7247); a₂ = (4.7247, 0.0000, 4.7247); a₃ = (4.7247, 4.7247, 0.0000). Each atom's number in VASP's tables for this cell (a supercell has its own), its site and its fractional coordinates are:

(This output is printed above, under “Core-level photoemission of Th4Sc2Pd2O13, polymorph F3”.)

(This table is printed above, under “Core-level photoemission of Th4Sc2Pd2O13, polymorph F3”.)

Its holes are made in a supercell of 60 atoms, in which a hole's images lie at least 9.4 Å away. It has no gap, so the electron stays in the cell, at the Fermi level.

A hole in O1's 1s shell, on a 4×4×4 mesh. The settings with the hole are below, and then the last cycles without it and with it.

(This output is printed above, under “Core-level photoemission of Th4Sc2Pd2O13, polymorph F3”.)

The transitions use 720 bands on a 5×5×4 mesh, and are amplified 10000 times. These are VASP's rows round the strongest, with the energy in eV on its own scale and ε₂ along xx, yy and zz, cut of the off-diagonal columns, which aren't used:

```
    520.440556799206      0.445242328074      0.318407067856      0.445242328074
    520.466267806429      0.410921061983      0.286917237067      0.410921061983
    520.491978813652      0.531184061094      0.463008647937      0.531184061094
    520.517689820874      0.903567766896      0.940239632809      0.903567766896
    520.543400828097      1.442024550849      1.545939535591      1.442024550849
    520.569111835320      1.900586321399      1.961223582943      1.900586321399
    520.594822842543      2.049534488390      2.045960045135      2.049534488390
    520.620533849766      1.809748634772      1.803661488691      1.809748634772
    520.646244856989      1.294736282455      1.319046996076      1.294736282455
    520.671955864211      0.767618306059      0.823671472235      0.767618306059
    520.697666871434      0.445673733080      0.522773718952      0.445673733080
    520.723377878657      0.367398641534      0.446924672666      0.367398641534
    520.749088885880      0.443603694277      0.504022114831      0.443603694277
```

In the strongest row the mean of xx, yy and zz is 2.05, so before any further broadening σ = 520.6 eV × (2.05/10000) × 844 Å³/(ħc = 1973.3 eV Å) = 4.56 Mb, as 1 Å² is 100 Mb. The table's scale differs from the bands' by a constant, and on theirs that row is at 5.89 eV.

With the PAW file's arbitrary constant, the hole changes the energy by (-982.704) − (-855.557) = -127.147 eV, and the lowest empty level is at 4.185 eV, with the Fermi level at 4.184. So on the scale with that constant, which isn't the photon's energy, the transitions begin at -127.146 eV. This site stands for O1.

A hole in Sc1's 1s shell, on a 4×4×4 mesh. The settings with the hole are below, and then the last cycles without it and with it.

```
ENCUT = 450
LREAL = Auto
NBANDS = 265
ISMEAR = 0
SIGMA = 0.1
METAGGA = R2SCAN
ICORELEVEL = 2
CLNT = 2
CLN = 1
CLL = 0
CLZ = 1
NELECT = 477.0

       N       E                     dE             d eps       ncg     rms          rms(c)
DAV:   9    -0.858175540728E+03    0.18388E-05   -0.76477E-04  8805   0.110E-01    0.532E-02
DAV:  10    -0.858175531952E+03    0.87757E-05   -0.73614E-05  4545   0.402E-02
   1 F= -.85817553E+03 E0= -.85809810E+03  d E =-.154855E+00
the core state eigenenergies are
  33-  1s  -4430.0403  2s   -477.9600  2p   -392.3383

       N       E                     dE             d eps       ncg     rms          rms(c)
DAV:  14    -0.930448826285E+03    0.23878E-03   -0.34749E-04  8655   0.108E-01    0.423E-02
DAV:  15    -0.930448830589E+03   -0.43038E-05   -0.49637E-05  4920   0.294E-02
   1 F= -.93044883E+03 E0= -.93038247E+03  d E =-.132725E+00
```

The transitions use 720 bands on a 5×5×4 mesh, and are amplified 800000 times. These are VASP's rows round the strongest, with the energy in eV on its own scale and ε₂ along xx, yy and zz, cut of the off-diagonal columns, which aren't used:

```
   4415.991196162514      0.503468447585      0.774311006195      0.503468447585
   4416.016679112301      0.482505919157      0.866853796775      0.482505919157
   4416.042162062089      0.530380354125      0.904648920674      0.530380354125
   4416.067645011877      0.682292343449      0.899778146006      0.682292343449
   4416.093127961664      0.916485233388      0.984253005343      0.916485233388
   4416.118610911452      1.122346095813      1.163298020819      1.122346095813
   4416.144093861240      1.207124528191      1.207809170408      1.207124528191
   4416.169576811028      1.202326877337      1.056216075223      1.202326877337
   4416.195059760816      1.130443123367      0.965760780563      1.130443123367
   4416.220542710604      0.995549920503      1.058704689616      0.995549920503
   4416.246025660391      0.905994550219      1.132285867177      0.905994550219
   4416.271508610179      0.912662130066      1.057253510619      0.912662130066
   4416.296991559967      0.908081185885      0.959659076644      0.908081185885
```

In the strongest row the mean of xx, yy and zz is 1.21, so before any further broadening σ = 4416.1 eV × (1.21/800000) × 844 Å³/(ħc = 1973.3 eV Å) = 0.285 Mb, as 1 Å² is 100 Mb. The table's scale differs from the bands' by a constant, and on theirs that row is at 22.49 eV.

With the PAW file's arbitrary constant, the hole changes the energy by (-930.382) − (-858.098) = -72.284 eV, and the lowest empty level is at 4.213 eV, with the Fermi level at 4.208. So on the scale with that constant, which isn't the photon's energy, the transitions begin at -72.279 eV. This site stands for Sc1.

A hole in Pd1's 1s shell, on a 4×4×4 mesh. The settings with the hole are below, and then the last cycles without it and with it.

```
ENCUT = 450
LREAL = Auto
NBANDS = 269
ISMEAR = 0
SIGMA = 0.1
NELECT = 485.0
METAGGA = R2SCAN
ICORELEVEL = 2
CLNT = 3
CLN = 1
CLL = 0
CLZ = 1

       N       E                     dE             d eps       ncg     rms          rms(c)
DAV:  14    -0.854181232208E+03    0.66857E-04   -0.10961E-04  7866   0.624E-02    0.135E-01
DAV:  15    -0.854181221148E+03    0.11060E-04   -0.78995E-05  8064   0.447E-02
   1 F= -.85418122E+03 E0= -.85410373E+03  d E =-.154976E+00
the core state eigenenergies are
  37-  1s -24263.7767  2s  -3561.5922  2p  -3198.4887  3s   -648.5134  3p   -527.9025
       3d   -336.2492

       N       E                     dE             d eps       ncg     rms          rms(c)
DAV:  14    -0.805746127816E+03   -0.10899E-03   -0.63694E-04 16542   0.829E-02    0.527E-02
DAV:  15    -0.805746134331E+03   -0.65150E-05   -0.45782E-05  7659   0.370E-02
   1 F= -.80574613E+03 E0= -.80568479E+03  d E =-.122695E+00
```

The transitions use 720 bands on a 5×5×4 mesh, and are amplified 2e+07 times. These are VASP's rows round the strongest, with the energy in eV on its own scale and ε₂ along xx, yy and zz, cut of the off-diagonal columns, which aren't used:

```
  24182.375895458776      0.151966372401      0.253423924568      0.242609889706
  24182.401340967648      0.162500801950      0.281178511745      0.269744551413
  24182.426786476517      0.182030118349      0.311873020408      0.316509890320
  24182.452231985386      0.234708786202      0.381581297517      0.399022363105
  24182.477677494255      0.317552321587      0.515059421777      0.511947877444
  24182.503123003124      0.382423314597      0.674317429899      0.634840213922
  24182.528568511992      0.394234150086      0.769391168549      0.717607945203
  24182.554014020865      0.372115193491      0.769473383611      0.716782519630
  24182.579459529734      0.345919964276      0.749979218670      0.676533983835
  24182.604905038603      0.316936922813      0.766990393907      0.675162747186
  24182.630350547472      0.279108034121      0.797549422338      0.706388005732
  24182.655796056340      0.237355518689      0.779390848236      0.695039960054
  24182.681241565213      0.202209724405      0.658948893302      0.603883531382
```

In the strongest row the mean of xx, yy and zz is 0.627, so before any further broadening σ = 24182.5 eV × (0.627/2e+07) × 844 Å³/(ħc = 1973.3 eV Å) = 0.0324 Mb, as 1 Å² is 100 Mb. The table's scale differs from the bands' by a constant, and on theirs that row is at 20.79 eV.

With the PAW file's arbitrary constant, the hole changes the energy by (-805.685) − (-854.104) = 48.419 eV, and the lowest empty level is at 4.111 eV, with the Fermi level at 4.110. So on the scale with that constant, which isn't the photon's energy, the transitions begin at 48.420 eV. This site stands for Pd1.

### Sc2O3, a competing phase

Within 0.02 Å its space group is Ia-3, and its cell of 40 atoms has these vectors in Å, which fix x, y and z: a₁ = (-4.9054, 4.9054, 4.9054); a₂ = (4.9054, -4.9054, 4.9054); a₃ = (4.9054, 4.9054, -4.9054). Each atom's number in VASP's tables for this cell (a supercell has its own), its site and its fractional coordinates are:

(This output is printed above, under “NMR shieldings of Th4Sc2Pd2O13, polymorph F3”.)

(This table is printed above, under “NMR shieldings of Th4Sc2Pd2O13, polymorph F3”.)

Its holes are made in a supercell of 40 atoms, in which a hole's images lie at least 8.5 Å away. The electron leaves the cell, whose charge a uniform background cancels.

With this electronic permittivity, from r²SCAN for independent particles, the images' energy is 0.622 eV.

(This output is printed above, under “Core-level photoemission of Th4Sc2Pd2O13, polymorph F3”.)

A hole in O1's 1s shell, on a 3×3×3 mesh. The settings with the hole are below, and then the last cycles without it and with it.

(This output is printed above, under “Core-level photoemission of Th4Sc2Pd2O13, polymorph F3”.)

The transitions use 432 bands on a 4×4×4 mesh, and are amplified 10000 times. These are VASP's rows round the strongest, with the energy in eV on its own scale and ε₂ along xx, yy and zz, cut of the off-diagonal columns, which aren't used:

```
    521.676328542410      0.196725635720      0.525215551366      1.315966144697
    521.701639396812      0.328714336792      0.863531173135      1.963418387793
    521.726950251214      0.508361623315      1.262526000315      2.406064235549
    521.752261105616      0.757104517134      1.767530826467      2.594266338677
    521.777571960018      1.122126086430      2.328350054213      2.672219777146
    521.802882814420      1.527535017711      2.741605616211      2.671980459827
    521.828193668822      1.701016269839      2.832169275436      2.495265691720
    521.853504523224      1.462489634936      2.622540610029      2.089933170570
    521.878815377626      1.009644718968      2.271302445214      1.574955902686
    521.904126232027      0.670324130666      1.923478859332      1.168322101507
    521.929437086429      0.536661542682      1.734391413254      0.979490455576
    521.954747940831      0.495050114588      1.726263112224      0.913871245337
    521.980058795233      0.463727686529      1.719080103312      0.816837441863
```

In the strongest row the mean of xx, yy and zz is 2.34, so before any further broadening σ = 521.8 eV × (2.34/10000) × 472 Å³/(ħc = 1973.3 eV Å) = 2.93 Mb, as 1 Å² is 100 Mb. The table's scale differs from the bands' by a constant, and on theirs that row is at 7.12 eV.

With the PAW file's arbitrary constant, the hole changes the energy by (-611.275) − (-479.785) = -131.489 eV, and the lowest empty level is at 6.682 eV. So on the scale with that constant, which isn't the photon's energy, the transitions begin at -124.808 eV. This site stands for O1.

A hole in Sc2's 1s shell, on a 3×3×3 mesh. The settings with the hole are below, and then the last cycles without it and with it.

```
ENCUT = 450
LREAL = Auto
NBANDS = 168
ISMEAR = 0
SIGMA = 0.03
METAGGA = R2SCAN
ICORELEVEL = 2
CLNT = 2
CLN = 1
CLL = 0
CLZ = 1
NELECT = 320.0

       N       E                     dE             d eps       ncg     rms          rms(c)
DAV:   7    -0.482345567364E+03    0.58484E-04   -0.62657E-04  4216   0.107E-01    0.229E-02
DAV:   8    -0.482345570161E+03   -0.27964E-05   -0.73089E-05  2104   0.714E-02
   1 F= -.48234557E+03 E0= -.48234557E+03  d E =-.131914E-35
the core state eigenenergies are
  25-  1s  -4429.4521  2s   -477.3735  2p   -391.7501

       N       E                     dE             d eps       ncg     rms          rms(c)
DAV:  13    -0.559017141356E+03    0.14292E-03   -0.15702E-03  4560   0.213E-01    0.423E-02
DAV:  14    -0.559017179972E+03   -0.38615E-04   -0.27207E-04  3264   0.855E-02
   1 F= -.55901718E+03 E0= -.55901718E+03  d E =-.713256E-12
```

The transitions use 432 bands on a 4×4×4 mesh, and are amplified 800000 times. These are VASP's rows round the strongest, with the energy in eV on its own scale and ε₂ along xx, yy and zz, cut of the off-diagonal columns, which aren't used:

```
   4414.410869484803      0.430884517678      1.110644287128      0.512881610302
   4414.436286253160      0.427654495209      1.000336448968      0.412627157255
   4414.461703021518      0.428704126126      1.004238451699      0.468069397512
   4414.487119789876      0.507103886058      1.142446434103      0.682210372217
   4414.512536558233      0.689443628722      1.450063484649      0.960465027334
   4414.537953326590      0.860628536333      1.846480574218      1.130710599539
   4414.563370094947      0.901889880293      2.039307051609      1.125543975861
   4414.588786863305      0.800938448109      1.838054826911      0.985019202076
   4414.614203631663      0.641739624423      1.457526095530      0.804152267360
   4414.639620400020      0.534956418017      1.173828966781      0.676482232462
   4414.665037168378      0.520303745958      1.054176089889      0.620571812651
   4414.690453936735      0.590083532842      1.119298926471      0.630270218999
   4414.715870705093      0.730306631407      1.294644409014      0.676709416507
```

In the strongest row the mean of xx, yy and zz is 1.36, so before any further broadening σ = 4414.6 eV × (1.36/800000) × 472 Å³/(ħc = 1973.3 eV Å) = 0.179 Mb, as 1 Å² is 100 Mb. The table's scale differs from the bands' by a constant, and on theirs that row is at 20.91 eV.

With the PAW file's arbitrary constant, the hole changes the energy by (-559.017) − (-482.346) = -76.672 eV, and the lowest empty level is at 4.827 eV. So on the scale with that constant, which isn't the photon's energy, the transitions begin at -71.845 eV. This site stands for Sc1, Sc2.

### Pd, a competing phase

Within 0.02 Å its space group is Fm-3m, and its cell of 1 atom has these vectors in Å, which fix x, y and z: a₁ = (0.0000, 1.9459, 1.9459); a₂ = (1.9459, 0.0000, 1.9459); a₃ = (1.9459, 1.9459, 0.0000). Each atom's number in VASP's tables for this cell (a supercell has its own), its site and its fractional coordinates are:

```
  1 Pd1   0.00000 0.00000 0.00000
```

| Site | Atoms in the cell | Neighbours (within 1.2 times either atom's nearest, as they are or scaled by covalent radii, with no atom but hydrogen between; a cation among anions lists only those) |
| --- | --- | --- |
| Pd1 | 1 | 12 Pd at 2.75 Å |

Its holes are made in a supercell of 27 atoms, in which a hole's images lie at least 8.3 Å away. It has no gap, so the electron stays in the cell, at the Fermi level.

A hole in Pd1's 1s shell, on a 5×5×5 mesh. The settings with the hole are below, and then the last cycles without it and with it.

```
ENCUT = 450
LREAL = Auto
NBANDS = 152
ISMEAR = 0
SIGMA = 0.1
NELECT = 279.0
METAGGA = R2SCAN
ICORELEVEL = 2
CLNT = 1
CLN = 1
CLL = 0
CLZ = 1

       N       E                     dE             d eps       ncg     rms          rms(c)
DAV:  18    -0.618216959117E+03   -0.37783E-05   -0.21823E-03 11214   0.304E-01    0.967E-02
DAV:  19    -0.618216959826E+03   -0.70897E-06   -0.21121E-04  6930   0.109E-01
   1 F= -.61821696E+03 E0= -.61807015E+03  d E =-.293617E+00
the core state eigenenergies are
   1-  1s -24258.1661  2s  -3555.9364  2p  -3192.8371  3s   -642.8303  3p   -522.2192
       3d   -330.5664

       N       E                     dE             d eps       ncg     rms          rms(c)
DAV:  14    -0.570566624275E+03   -0.31624E-04   -0.22258E-04  5832   0.514E-02    0.562E-02
DAV:  15    -0.570566636713E+03   -0.12438E-04   -0.24269E-05  3420   0.814E-02
   1 F= -.57056664E+03 E0= -.57043389E+03  d E =-.265495E+00
```

The transitions use 420 bands on a 6×6×6 mesh, and are amplified 2e+07 times. These are VASP's rows round the strongest, with the energy in eV on its own scale and ε₂ along xx, yy and zz, cut of the off-diagonal columns, which aren't used:

```
  24185.845719269619      0.482933818056      0.482933818056      0.482933818056
  24185.871160630220      0.574960796034      0.574960796034      0.574960796034
  24185.896601990822      0.727911908562      0.727911908562      0.727911908562
  24185.922043351424      0.835758203162      0.835758203162      0.835758203162
  24185.947484712029      0.865955590882      0.865955590882      0.865955590882
  24185.972926072631      0.865997905117      0.865997905117      0.865997905117
  24185.998367433232      0.866647465889      0.866647465889      0.866647465889
  24186.023808793834      0.828683485740      0.828683485740      0.828683485740
  24186.049250154436      0.721428499400      0.721428499400      0.721428499400
  24186.074691515038      0.595167635319      0.595167635319      0.595167635319
  24186.100132875639      0.515535232831      0.515535232831      0.515535232831
  24186.125574236241      0.491915027729      0.491915027729      0.491915027729
  24186.151015596843      0.499850550432      0.499850550432      0.499850550432
```

In the strongest row the mean of xx, yy and zz is 0.867, so before any further broadening σ = 24186.0 eV × (0.867/2e+07) × 398 Å³/(ħc = 1973.3 eV Å) = 0.0211 Mb, as 1 Å² is 100 Mb. The table's scale differs from the bands' by a constant, and on theirs that row is at 24.26 eV.

With the PAW file's arbitrary constant, the hole changes the energy by (-570.434) − (-618.070) = 47.636 eV, and the lowest empty level is at 9.550 eV, with the Fermi level at 9.539. So on the scale with that constant, which isn't the photon's energy, the transitions begin at 47.648 eV. This site stands for Pd1.

### The spectra

Each is the mean over directions and sites, broadened by a Gaussian of 0.7 eV and a Lorentzian of 0.4 eV. Energies are counted from where the reference's curve first reaches half its greatest height. Two crystals' maxima need not be the same features. So the reference's whole curve is moved, in steps of 0.01 eV up to 4 either way, and scaled, until it fits the other best by least squares, leaving out the last 4 eV. The misfit is the root mean square of what is left, as a share of the curve's own, and the shift is given only where that is under 15%. Transitions are kept up to 20 eV above the lowest empty level, or until bands run out, so an edge with weak low states ends soon after its main peak. A charged cell's images would raise a tightly bound final state by their energy and lower a free one by as much, so they aren't corrected for. The error bar is the largest of the difference between two crystals' image energies, the fit's own uncertainty, taken as half the range of shifts whose misfit is within a tenth of the best, and the spectra's step of 0.05 eV. Th's edge in Th4Sc2Pd2O13 wasn't calculated. In F3-1 these sites' edges stand in for their element's other sites: O1, O2, O3, O4, O6 and O7 (of 7 sites). Transitions were kept up to at most 20 eV above the lowest empty level, and these curves end within 1 eV of their highest point: Sc's in ScPd6O8; Pd's in Th4Sc2Pd2O13 (F3). So their main peak may be missing from the maxima, and a zero that one of them sets is only at half the height that it had reached.

#### O

The curves' zero, the half height of ThO2's, lies at -124.41 eV on the scale with the file's constant. The cross-sections are in Mb per atom.

| Energy (eV) | Th4Sc2Pd2O13 (F3) | ThO2 | ScPd6O8 | Sc2O3 |
| --- | --- | --- | --- | --- |
| -5.75 | 0.00255 | 0 | 0.00499 | 0.00112 |
| -5.50 | 0.00324 | 0.00149 | 0.00585 | 0.00186 |
| -5.25 | 0.00403 | 0.00185 | 0.00694 | 0.00256 |
| -5.00 | 0.00499 | 0.00225 | 0.00795 | 0.00322 |
| -4.75 | 0.00626 | 0.00305 | 0.00909 | 0.00389 |
| -4.50 | 0.00781 | 0.00419 | 0.0105 | 0.0046 |
| -4.25 | 0.00973 | 0.00543 | 0.0123 | 0.00535 |
| -4.00 | 0.0121 | 0.0066 | 0.0145 | 0.00623 |
| -3.75 | 0.0152 | 0.00779 | 0.0181 | 0.00727 |
| -3.50 | 0.0197 | 0.00922 | 0.0232 | 0.0085 |
| -3.25 | 0.0267 | 0.011 | 0.0314 | 0.0103 |
| -3.00 | 0.0404 | 0.0128 | 0.043 | 0.0127 |
| -2.75 | 0.0707 | 0.0149 | 0.0555 | 0.0154 |
| -2.50 | 0.134 | 0.0175 | 0.068 | 0.0184 |
| -2.25 | 0.228 | 0.0209 | 0.0889 | 0.0222 |
| -2.00 | 0.311 | 0.0254 | 0.14 | 0.0273 |
| -1.75 | 0.34 | 0.0317 | 0.267 | 0.0344 |
| -1.50 | 0.313 | 0.0413 | 0.52 | 0.0449 |
| -1.25 | 0.254 | 0.0576 | 0.862 | 0.0625 |
| -1.00 | 0.202 | 0.0904 | 1.1 | 0.0976 |
| -0.75 | 0.194 | 0.166 | 1.11 | 0.177 |
| -0.50 | 0.255 | 0.325 | 0.98 | 0.345 |
| -0.25 | 0.38 | 0.551 | 0.861 | 0.61 |
| +0.00 | 0.52 | 0.71 | 0.778 | 0.87 |
| +0.25 | 0.629 | 0.712 | 0.693 | 0.987 |
| +0.50 | 0.713 | 0.672 | 0.59 | 0.95 |
| +0.75 | 0.798 | 0.749 | 0.464 | 0.843 |
| +1.00 | 0.888 | 0.952 | 0.347 | 0.731 |
| +1.25 | 0.955 | 1.15 | 0.296 | 0.644 |
| +1.50 | 0.973 | 1.2 | 0.327 | 0.594 |
| +1.75 | 0.942 | 1.1 | 0.417 | 0.588 |
| +2.00 | 0.877 | 0.967 | 0.527 | 0.64 |
| +2.25 | 0.796 | 0.867 | 0.591 | 0.769 |
| +2.50 | 0.712 | 0.772 | 0.574 | 0.962 |
| +2.75 | 0.625 | 0.632 | 0.521 | 1.11 |
| +3.00 | 0.531 | 0.471 | 0.484 | 1.09 |
| +3.25 | 0.439 | 0.349 | 0.469 | 0.923 |
| +3.50 | 0.37 | 0.281 | 0.435 | 0.743 |
| +3.75 | 0.334 | 0.25 | 0.359 | 0.603 |
| +4.00 | 0.332 | 0.241 | 0.275 | 0.482 |
| +4.25 | 0.361 | 0.264 | 0.235 | 0.374 |
| +4.50 | 0.417 | 0.337 | 0.254 | 0.303 |
| +4.75 | 0.496 | 0.456 | 0.311 | 0.284 |
| +5.00 | 0.581 | 0.59 | 0.372 | 0.306 |
| +5.25 | 0.646 | 0.728 | 0.426 | 0.346 |
| +5.50 | 0.684 | 0.888 | 0.492 | 0.383 |
| +5.75 | 0.711 | 1.05 | 0.555 | 0.405 |
| +6.00 | 0.736 | 1.17 | 0.56 | 0.414 |
| +6.25 | 0.755 | 1.24 | 0.493 | 0.437 |
| +6.50 | 0.775 | 1.33 | 0.4 | 0.491 |
| +6.75 | 0.808 | 1.4 | 0.329 | 0.545 |
| +7.00 | 0.844 | 1.35 | 0.301 | 0.551 |
| +7.25 | 0.845 | 1.14 | 0.319 | 0.51 |
| +7.50 | 0.788 | 0.884 | 0.382 | 0.46 |
| +7.75 | 0.688 | 0.663 | 0.487 | 0.421 |
| +8.00 | 0.576 | 0.501 | 0.599 | 0.396 |
| +8.25 | 0.476 | 0.384 | 0.671 | 0.388 |
| +8.50 | 0.401 | 0.297 | 0.701 | 0.396 |
| +8.75 | 0.361 | 0.236 | 0.728 | 0.403 |
| +9.00 | 0.352 | 0.211 | 0.78 | 0.399 |
| +9.25 | 0.363 | 0.235 | 0.849 | 0.381 |
| +9.50 | 0.381 | 0.301 | 0.883 | 0.346 |
| +9.75 | 0.404 | 0.387 | 0.826 | 0.315 |
| +10.00 | 0.433 | 0.462 | 0.698 | 0.333 |
| +10.25 | 0.459 | 0.498 | 0.566 | 0.421 |
| +10.50 | 0.476 | 0.493 | 0.473 | 0.555 |
| +10.75 | 0.488 | 0.467 | 0.417 | 0.697 |
| +11.00 | 0.502 | 0.434 | 0.384 | 0.824 |
| +11.25 | 0.521 | 0.398 | 0.36 | 0.928 |
| +11.50 | 0.543 | 0.371 | 0.344 | 0.993 |
| +11.75 | 0.562 | 0.37 | 0.347 | 1.01 |
| +12.00 | 0.567 | 0.406 | 0.379 | 0.989 |
| +12.25 | 0.556 | 0.451 | 0.442 | 0.947 |
| +12.50 | 0.536 | 0.47 | 0.516 | 0.881 |
| +12.75 | 0.512 | 0.455 | 0.566 | 0.796 |
| +13.00 | 0.484 | 0.415 | 0.575 | 0.723 |
| +13.25 | 0.452 | 0.367 | 0.57 | 0.677 |
| +13.50 | 0.423 | 0.328 | 0.579 | 0.647 |
| +13.75 | 0.402 | 0.301 | 0.603 | 0.619 |
| +14.00 | 0.393 | 0.288 | 0.625 | 0.589 |
| +14.25 | 0.393 | 0.283 | 0.627 | 0.556 |
| +14.50 | 0.402 | 0.28 | 0.614 | 0.517 |
| +14.75 | 0.418 | 0.276 | 0.599 | 0.469 |
| +15.00 | 0.437 | 0.275 | 0.605 | 0.42 |
| +15.25 | 0.451 | 0.283 | 0.642 | 0.379 |
| +15.50 | 0.459 | 0.303 | 0.685 | 0.344 |
| +15.75 | 0.465 | 0.335 | 0.688 | 0.308 |
| +16.00 | 0.469 | 0.368 | 0.643 | 0.276 |
| +16.25 | 0.466 | 0.392 |  | 0.252 |
| +16.50 | 0.455 | 0.405 |  | 0.243 |
| +16.75 | 0.437 | 0.409 |  | 0.246 |
| +17.00 |  | 0.405 |  | 0.25 |
| +17.25 |  | 0.398 |  | 0.247 |
| +17.50 |  | 0.398 |  | 0.239 |
| +17.75 |  | 0.406 |  | 0.23 |
| +18.00 |  | 0.402 |  | 0.224 |
| +18.25 |  | 0.377 |  | 0.22 |
| +18.50 |  | 0.351 |  |  |
| +18.75 |  | 0.343 |  |  |

#### Sc

The curves' zero, the half height of ScPd6O8's, lies at -60.12 eV on the scale with the file's constant. The cross-sections are in Mb per atom.

| Energy (eV) | Th4Sc2Pd2O13 (F3) | ScPd6O8 | Sc2O3 |
| --- | --- | --- | --- |
| -15.15 | 0 | 0 | 0 |
| -14.90 | 0 | 0 | 0 |
| -14.65 | 0 | 0 | 0 |
| -14.40 | 0 | 0 | 0 |
| -14.15 | 0 | 0 | 0.000127 |
| -13.90 | 0.000155 | 0 | 0.000158 |
| -13.65 | 0.000188 | 0 | 0.000202 |
| -13.40 | 0.000231 | 0 | 0.000265 |
| -13.15 | 0.00029 | 0 | 0.000363 |
| -12.90 | 0.000373 | 0 | 0.000529 |
| -12.65 | 0.000502 | 0.000192 | 0.000871 |
| -12.40 | 0.000726 | 0.000259 | 0.0017 |
| -12.15 | 0.00118 | 0.000316 | 0.00358 |
| -11.90 | 0.00219 | 0.000368 | 0.00662 |
| -11.65 | 0.00416 | 0.000471 | 0.00897 |
| -11.40 | 0.00712 | 0.000732 | 0.00832 |
| -11.15 | 0.0103 | 0.00138 | 0.00551 |
| -10.90 | 0.0121 | 0.0028 | 0.00327 |
| -10.65 | 0.0114 | 0.00503 | 0.00255 |
| -10.40 | 0.00956 | 0.00699 | 0.00256 |
| -10.15 | 0.00817 | 0.00724 | 0.00235 |
| -9.90 | 0.00695 | 0.006 | 0.00187 |
| -9.65 | 0.00524 | 0.00465 | 0.00165 |
| -9.40 | 0.00362 | 0.00381 | 0.00203 |
| -9.15 | 0.003 | 0.00314 | 0.00289 |
| -8.90 | 0.00341 | 0.00237 | 0.00389 |
| -8.65 | 0.00423 | 0.00161 | 0.00475 |
| -8.40 | 0.00497 | 0.00109 | 0.00554 |
| -8.15 | 0.00573 | 0.000826 | 0.0065 |
| -7.90 | 0.00669 | 0.000753 | 0.00757 |
| -7.65 | 0.00764 | 0.000822 | 0.00836 |
| -7.40 | 0.00827 | 0.00112 | 0.0085 |
| -7.15 | 0.00856 | 0.00171 | 0.0082 |
| -6.90 | 0.00874 | 0.00231 | 0.0084 |
| -6.65 | 0.00897 | 0.00251 | 0.00991 |
| -6.40 | 0.00922 | 0.00234 | 0.0122 |
| -6.15 | 0.00951 | 0.00216 | 0.0138 |
| -5.90 | 0.00978 | 0.0021 | 0.0141 |
| -5.65 | 0.0101 | 0.00214 | 0.0132 |
| -5.40 | 0.0109 | 0.00239 | 0.0116 |
| -5.15 | 0.0129 | 0.00302 | 0.00998 |
| -4.90 | 0.0155 | 0.00404 | 0.0091 |
| -4.65 | 0.0183 | 0.00532 | 0.00983 |
| -4.40 | 0.0209 | 0.00667 | 0.0123 |
| -4.15 | 0.0232 | 0.00803 | 0.0158 |
| -3.90 | 0.0253 | 0.0097 | 0.0194 |
| -3.65 | 0.0276 | 0.0118 | 0.0224 |
| -3.40 | 0.0296 | 0.0133 | 0.025 |
| -3.15 | 0.0312 | 0.0132 | 0.0277 |
| -2.90 | 0.0322 | 0.0123 | 0.0314 |
| -2.65 | 0.0333 | 0.012 | 0.0355 |
| -2.40 | 0.0353 | 0.0128 | 0.0377 |
| -2.15 | 0.038 | 0.0146 | 0.0374 |
| -1.90 | 0.0405 | 0.0176 | 0.0356 |
| -1.65 | 0.0416 | 0.0228 | 0.0329 |
| -1.40 | 0.0409 | 0.0299 | 0.0298 |
| -1.15 | 0.0395 | 0.0377 | 0.0272 |
| -0.90 | 0.0381 | 0.0455 | 0.0258 |
| -0.65 | 0.0368 | 0.0533 | 0.0255 |
| -0.40 | 0.0366 | 0.0613 | 0.026 |
| -0.15 | 0.0384 | 0.0709 | 0.0262 |
| +0.10 | 0.0415 | 0.0831 | 0.0253 |
| +0.35 | 0.0451 | 0.0947 | 0.0252 |
| +0.60 | 0.0496 | 0.0991 | 0.0291 |
| +0.85 | 0.0555 | 0.0942 | 0.0376 |
| +1.10 | 0.0629 | 0.0866 | 0.048 |
| +1.35 | 0.0717 | 0.0814 | 0.0581 |
| +1.60 | 0.0836 | 0.0765 | 0.067 |
| +1.85 | 0.099 | 0.0704 | 0.0745 |
| +2.10 | 0.115 | 0.0655 | 0.0813 |
| +2.35 | 0.128 | 0.0641 | 0.0892 |
| +2.60 | 0.133 | 0.0659 | 0.0993 |
| +2.85 | 0.128 | 0.0696 | 0.11 |
| +3.10 | 0.116 | 0.0758 | 0.118 |
| +3.35 | 0.103 | 0.0847 | 0.122 |
| +3.60 | 0.091 | 0.0939 | 0.123 |
| +3.85 | 0.0806 | 0.102 | 0.12 |
| +4.10 | 0.0716 | 0.111 | 0.116 |
| +4.35 | 0.0642 | 0.12 | 0.111 |
| +4.60 | 0.0588 | 0.123 | 0.104 |
| +4.85 | 0.0561 | 0.121 | 0.0959 |
| +5.10 | 0.056 | 0.116 | 0.0891 |
| +5.35 | 0.0577 | 0.112 | 0.0832 |
| +5.60 | 0.0605 | 0.116 | 0.0786 |
| +5.85 | 0.0635 | 0.131 | 0.0757 |
| +6.10 | 0.065 | 0.148 | 0.0728 |
| +6.35 | 0.0641 | 0.154 | 0.0685 |
| +6.60 | 0.0623 | 0.145 | 0.063 |
| +6.85 | 0.0609 |  | 0.0583 |
| +7.10 | 0.0601 |  | 0.0566 |
| +7.35 | 0.0596 |  |  |

#### Pd

The curves' zero, the half height of ScPd6O8's, lies at 59.57 eV on the scale with the file's constant. The cross-sections are in Mb per atom.

| Energy (eV) | Th4Sc2Pd2O13 (F3) | ScPd6O8 | Pd |
| --- | --- | --- | --- |
| -14.90 | 0 | 0 | 0.0000286 |
| -14.65 | 0 | 0 | 0.0000347 |
| -14.40 | 0 | 0 | 0.0000424 |
| -14.15 | 0 | 0 | 0.0000516 |
| -13.90 | 0 | 0 | 0.000062 |
| -13.65 | 0 | 0 | 0.0000757 |
| -13.40 | 0 | 0 | 0.0000925 |
| -13.15 | 0 | 0 | 0.000117 |
| -12.90 | 0 | 0 | 0.000154 |
| -12.65 | 0 | 0 | 0.000218 |
| -12.40 | 0.0000224 | 0 | 0.000341 |
| -12.15 | 0.0000269 | 0.0000201 | 0.000569 |
| -11.90 | 0.000032 | 0.0000283 | 0.000919 |
| -11.65 | 0.0000388 | 0.0000412 | 0.00135 |
| -11.40 | 0.000049 | 0.0000571 | 0.00177 |
| -11.15 | 0.0000664 | 0.0000713 | 0.00214 |
| -10.90 | 0.0000966 | 0.0000809 | 0.00249 |
| -10.65 | 0.000136 | 0.0000924 | 0.00283 |
| -10.40 | 0.000163 | 0.000118 | 0.00316 |
| -10.15 | 0.000162 | 0.00018 | 0.00346 |
| -9.90 | 0.000153 | 0.000319 | 0.00371 |
| -9.65 | 0.000164 | 0.000575 | 0.00394 |
| -9.40 | 0.000211 | 0.000891 | 0.00419 |
| -9.15 | 0.000314 | 0.0011 | 0.00445 |
| -8.90 | 0.000489 | 0.00112 | 0.00478 |
| -8.65 | 0.000694 | 0.001 | 0.00517 |
| -8.40 | 0.000873 | 0.000881 | 0.00542 |
| -8.15 | 0.00113 | 0.000825 | 0.00545 |
| -7.90 | 0.00183 | 0.000848 | 0.0054 |
| -7.65 | 0.00342 | 0.000977 | 0.00545 |
| -7.40 | 0.00552 | 0.00126 | 0.0056 |
| -7.15 | 0.00653 | 0.00172 | 0.00565 |
| -6.90 | 0.00572 | 0.00219 | 0.00543 |
| -6.65 | 0.00435 | 0.00246 | 0.00513 |
| -6.40 | 0.00351 | 0.0027 | 0.00502 |
| -6.15 | 0.00316 | 0.00331 | 0.00503 |
| -5.90 | 0.00303 | 0.00412 | 0.00491 |
| -5.65 | 0.003 | 0.00478 | 0.00464 |
| -5.40 | 0.00306 | 0.00529 | 0.0044 |
| -5.15 | 0.00319 | 0.00551 | 0.0042 |
| -4.90 | 0.00343 | 0.00511 | 0.00398 |
| -4.65 | 0.0037 | 0.00414 | 0.00382 |
| -4.40 | 0.00387 | 0.00322 | 0.00387 |
| -4.15 | 0.00391 | 0.00297 | 0.00417 |
| -3.90 | 0.00397 | 0.00349 | 0.00456 |
| -3.65 | 0.00423 | 0.00438 | 0.00486 |
| -3.40 | 0.00474 | 0.00509 | 0.00512 |
| -3.15 | 0.00537 | 0.00556 | 0.00538 |
| -2.90 | 0.00594 | 0.00615 | 0.00558 |
| -2.65 | 0.00643 | 0.00703 | 0.00565 |
| -2.40 | 0.00696 | 0.00762 | 0.00562 |
| -2.15 | 0.00771 | 0.00735 | 0.0056 |
| -1.90 | 0.00853 | 0.00629 | 0.00573 |
| -1.65 | 0.00889 | 0.00503 | 0.00592 |
| -1.40 | 0.00851 | 0.00415 | 0.00598 |
| -1.15 | 0.00769 | 0.00393 | 0.00602 |
| -0.90 | 0.00692 | 0.00444 | 0.00637 |
| -0.65 | 0.00636 | 0.00569 | 0.00705 |
| -0.40 | 0.00594 | 0.00732 | 0.00771 |
| -0.15 | 0.00551 | 0.00855 | 0.00814 |
| +0.10 | 0.00506 | 0.00905 | 0.00851 |
| +0.35 | 0.0047 | 0.00918 | 0.00911 |
| +0.60 | 0.00454 | 0.0092 | 0.00996 |
| +0.85 | 0.00463 | 0.00911 | 0.0107 |
| +1.10 | 0.00491 | 0.00895 | 0.0111 |
| +1.35 | 0.00539 | 0.00862 | 0.0116 |
| +1.60 | 0.00619 | 0.0079 | 0.0122 |
| +1.85 | 0.00737 | 0.00686 | 0.0128 |
| +2.10 | 0.00856 | 0.00592 | 0.0131 |
| +2.35 | 0.00928 | 0.00541 | 0.0134 |
| +2.60 | 0.00945 | 0.00544 | 0.0138 |
| +2.85 | 0.0095 | 0.00595 | 0.0139 |
| +3.10 | 0.0097 | 0.00685 | 0.0135 |
| +3.35 | 0.00979 | 0.00798 | 0.013 |
| +3.60 | 0.00963 | 0.00909 | 0.0128 |
| +3.85 | 0.00935 | 0.01 | 0.0126 |
| +4.10 | 0.00905 | 0.0108 | 0.0124 |
| +4.35 | 0.00889 | 0.0115 | 0.0123 |
| +4.60 | 0.00895 | 0.0121 | 0.0122 |
| +4.85 | 0.0091 | 0.0129 | 0.0118 |
| +5.10 | 0.00915 | 0.0143 | 0.011 |
| +5.35 | 0.00916 | 0.0161 | 0.0104 |
| +5.60 | 0.00936 | 0.0175 | 0.0101 |
| +5.85 | 0.00984 | 0.0177 | 0.00994 |
| +6.10 | 0.0106 | 0.0172 | 0.00963 |
| +6.35 | 0.0116 | 0.0165 | 0.00898 |
| +6.60 | 0.0131 | 0.016 | 0.00811 |
| +6.85 | 0.0148 | 0.0158 | 0.00735 |
| +7.10 | 0.0168 | 0.0163 |  |
| +7.35 | 0.0187 | 0.0171 |  |
| +7.60 | 0.0202 | 0.0174 |  |
| +7.85 | 0.0206 |  |  |
| +8.10 | 0.0202 |  |  |
| +8.35 | 0.0195 |  |  |

| Element | Phase | Reference | Up to five most prominent maxima, in eV (height in Mb) | Misfit to the reference (%) | Shift that aligns them (eV) |
| --- | --- | --- | --- | --- | --- |
| O | Th4Sc2Pd2O13 (F3) | ThO2 | -1.8 (0.34), +1.4 (0.974), +7.1 (0.851), +11.9 (0.567), +16.0 (0.469) | 28.4 | shapes differ |
| O | ThO2 | ThO2 | +1.4 (1.21), +6.8 (1.4), +10.3 (0.5), +12.5 (0.47), +16.7 (0.409) | the reference |  |
| O | ScPd6O8 | ThO2 | -0.9 (1.13), +2.3 (0.593), +5.9 (0.568), +9.5 (0.883), +15.6 (0.693) | 57.2 | shapes differ |
| O | Sc2O3 | ThO2 | +0.3 (0.99), +2.8 (1.12), +6.9 (0.555), +11.7 (1.01) | 56.1 | shapes differ |
| Sc | Th4Sc2Pd2O13 (F3) | ScPd6O8 | -10.8 (0.0122), -1.6 (0.0416), +2.6 (0.133), +6.1 (0.065) | 32.3 | shapes differ |
| Sc | ScPd6O8 | ScPd6O8 | -10.2 (0.00738), +0.6 (0.0991), +4.6 (0.123), +6.3 (0.154) | the reference |  |
| Sc | Sc2O3 | ScPd6O8 | -11.5 (0.00912), -6.0 (0.0141), -2.3 (0.0378), +3.5 (0.123) | 31.0 | shapes differ |
| Pd | Th4Sc2Pd2O13 (F3) | ScPd6O8 | -7.1 (0.00653), -1.6 (0.00889), +3.3 (0.00979), +7.8 (0.0206) | 22.4 | shapes differ |
| Pd | ScPd6O8 | ScPd6O8 | -5.1 (0.00551), -2.3 (0.00764), +0.5 (0.00921), +5.7 (0.0177) | the reference |  |
| Pd | Pd | ScPd6O8 | -7.2 (0.00566), +2.8 (0.0139) | 17.6 | shapes differ |

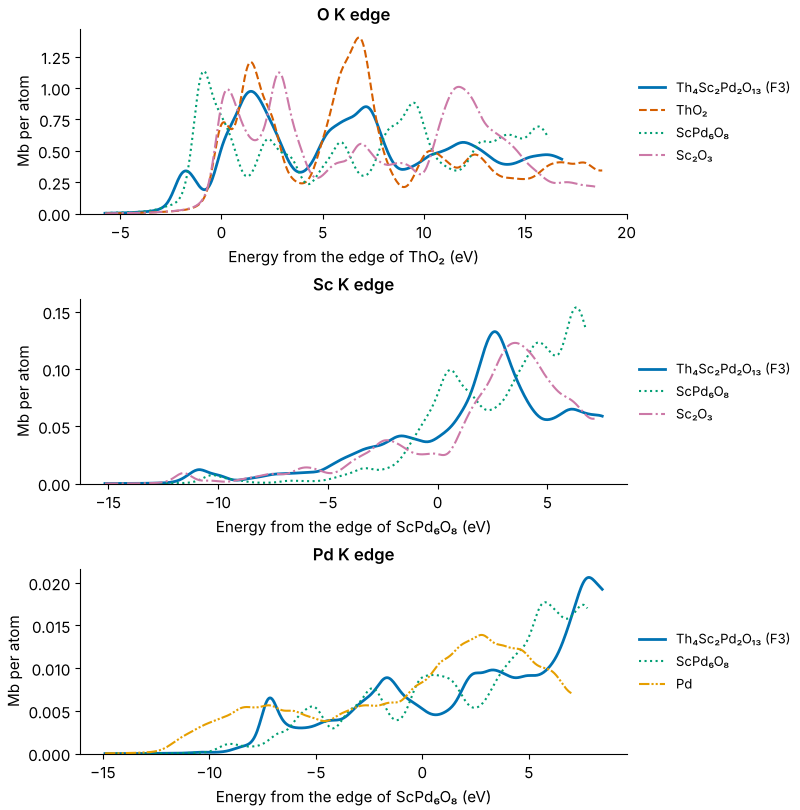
The K edges of a powder of Th4Sc2Pd2O13 (F3) and of its competing phases, with a whole core hole, in r²SCAN. Lines are broadened by a Gaussian of 0.7 eV and a Lorentzian of 0.4 eV. The hole's lifetime isn't included, and would blur a heavy element's edge much more.

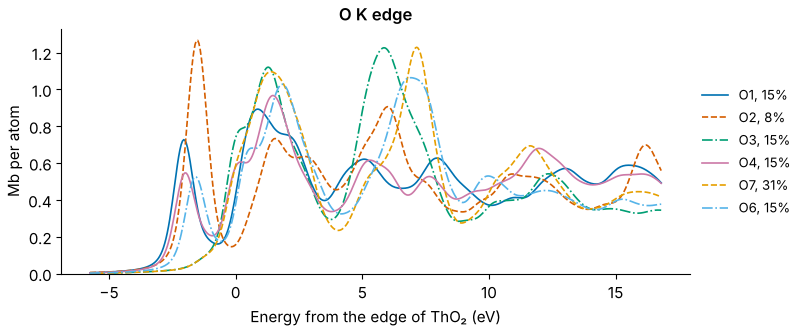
The K edges of single sites of Th4Sc2Pd2O13 (F3-1), each with the share of the element's atoms that it stands for.

Each is the whole time from the start to the converged result. Like runs can differ several times over from one machine to another.

```
```

Further known sources of error: the limited number of empty bands.

## Surface energies, cleavage and equilibrium shape of Th₄Sc₂Pd₂O₁₃, polymorph F3

### Set-up

The slabs are cut from polymorph F3, in its state F3-1, as DFT relaxed it. Miller indices refer to the conventional C2 cell with a = 16.773, b = 3.899 and c = 8.660 Å, α = 90.0°, β = 98.8° and γ = 90.0°.

A face's energy γ is what it costs to make a unit of its area, found from a slab with two faces: γ = (E_slab − N e_crystal)/2A, where the slab has N atoms and A is the area of one side. It sets which faces a crystal shows, where it cleaves, and how much small particles or thin films pay for their surface.

The many faces and cuts are ranked first in PET-MAD, an open machine-learned potential trained on r²SCAN, with the D3 dispersion correction added. D3 alone treats Pd as Ag. The faces tried are the lattice's densest planes and those whose planes of atoms lie furthest apart. Each is cut between every two planes of atoms, through a plane whose atoms can be shared between the two sides, and along the path that breaks the weakest bonds, which needn't be flat. Every slab has the crystal's own composition. The lowest cuts are relaxed with their middle held, first in their own symmetry and then after a random shake of 0.1 Å.

### The ranking in PET-MAD

| Face | Spacing of lattice planes (Å) | Widest empty space between planes of atoms (Å) | Faces of its kind, with their opposites |
| --- | --- | --- | --- |
| (001) | 8.56 | 0.80 | 2 |
| (100) | 8.29 | 0.53 | 2 |
| (2 0 −1) | 6.47 | 0.65 | 2 |
| (201) | 5.54 | 0.99 | 2 |
| (1 0 −1) | 4.07 | 0.48 | 2 |
| (4 0 −1) | 3.98 | 0.45 | 2 |
| (110) | 3.80 | 0.49 | 4 |
| (101) | 3.58 | 0.36 | 2 |
| (401) | 3.52 | 0.40 | 2 |
| (1 1 −1) | 3.52 | 0.32 | 4 |
| (112) | 2.79 | 1.03 | 4 |
| (010) | 1.95 | 0.89 | 2 |
| (6 0 −1) | 2.75 | 0.83 | 2 |

For the cuts that were relaxed the program returned the following, with energies in J/m². Each relaxation has at most 90 steps, and a shake is kept only if it gains over 0.02 J/m² and 4%. A result is rejected if an atom moves over 3 Å, atoms come too close, the slab swells by 2.4 Å or its surface energy falls below −0.03 J/m², which may also drop a real reconstruction. Broken bonds are counted for one surface cell, whose area is given. A bond's cutoff is put in the widest gap among that pair's distances in the crystal, between 1.15 and 1.4 times the shortest, which gives 2.55 Å for Pd–O, 2.62 Å for Sc–O and 2.99 Å for Th–O.

| Face | Atoms | Area (Å²) | Like sides | Broken bonds | Largest move (Å) | As cut | Relaxed | Shaken |
| --- | --- | --- | --- | --- | --- | --- | --- | --- |
| (1 0 −1) | 126 | 137.7 | no | 14 Th–O, 6 Pd–O, 4 Sc–O | 1.14 | 1.528 | 1.187 | 1.187 |
| (201) | 63 | 50.5 | yes | 2 Sc–O, 2 Pd–O, 4 Th–O | 0.41 | 1.377 | 1.221 | 1.221 |
| (001) | 42 | 32.7 | no | 5 Th–O, 1 Sc–O | 0.34 | 1.516 | 1.224 | 1.224 |
| (001) | 42 | 32.7 | yes | 6 Th–O | 0.26 | 1.530 | 1.247 | 1.246 |
| (110) | 63 | 73.7 | no | 8 Th–O, 3 Sc–O | 0.38 | 1.692 | 1.247 | 1.247 |
| (1 0 −1) | 126 | 137.7 | yes | 14 Th–O, 6 Pd–O, 4 Sc–O | 1.22 | 1.560 | 1.280 | 1.280 |
| (010) | 105 | 143.5 | no | 6 Sc–O, 16 Th–O | 0.39 | 1.735 | 1.305 | 1.305 |
| (101) | 126 | 156.2 | no | 18 Th–O, 2 Pd–O, 8 Sc–O | 0.47 | 1.757 | 1.324 | 1.324 |
| (401) | 63 | 79.4 | yes | 4 Pd–O, 2 Sc–O, 8 Th–O | 1.60 | 1.856 | 1.341 | 1.340 |
| (201) | 63 | 50.5 | no | 5 Th–O, 1 Pd–O, 2 Sc–O | 0.31 | 1.657 | 1.353 | 1.353 |
| (110) | 63 | 73.7 | no | 2 Pd–O, 8 Th–O, 3 Sc–O | 0.95 | 1.812 | 1.369 | 1.369 |
| (101) | 63 | 78.1 | no | 9 Th–O, 1 Pd–O, 4 Sc–O | 0.47 | 1.798 | 1.372 | 1.372 |
| (001) | 42 | 32.7 | no | 1 Pd–O, 2 Sc–O, 3 Th–O | 0.94 | 1.811 | 1.386 | 1.386 |
| (401) | 63 | 79.4 | yes | 4 Pd–O, 2 Sc–O, 8 Th–O | 1.95 | 1.843 | 1.403 | 1.403 |
| (110) | 126 | 147.5 | no | 6 Sc–O, 17 Th–O, 1 Pd–O | 0.74 | 2.006 | 1.415 | 1.415 |
| (110) | 126 | 147.5 | no | 3 Pd–O, 17 Th–O, 6 Sc–O | 0.92 | 1.982 | 1.450 | 1.450 |
| (1 1 −1) | 63 | 79.6 | no | 10 Th–O, 2 Pd–O, 3 Sc–O | 1.07 | 2.305 | 1.462 | 1.462 |
| (101) | 63 | 78.1 | no | 3 Sc–O, 1 Pd–O, 10 Th–O | 0.46 | 1.845 | 1.464 | 1.464 |
| (401) | 63 | 79.4 | no | 4 Pd–O, 2 Sc–O, 8 Th–O | 1.58 | 1.855 | 1.480 | 1.480 |
| (401) | 63 | 79.4 | no | 3 Pd–O, 4 Sc–O, 7 Th–O | 1.05 | 1.983 | 1.495 | 1.495 |
| (1 1 −1) | 126 | 159.2 | no | 22 Th–O, 8 Sc–O | 0.75 | 2.490 | 1.529 | 1.528 |
| (1 1 −1) | 63 | 79.6 | no | 11 Th–O, 4 Sc–O | 0.75 | 2.490 | 1.529 | 1.529 |
| (010) | 105 | 143.5 | no | 4 Pd–O, 6 Sc–O, 16 Th–O | 1.27 | 2.072 | 1.607 | 1.607 |
| (401) | 63 | 79.4 | yes | 2 Pd–O, 10 Th–O, 2 Sc–O | 0.39 | 2.236 | 1.612 | 1.611 |
| (2 0 −1) | 63 | 43.3 | yes | 6 Th–O, 2 Sc–O | 0.50 | 3.038 | 1.649 | 1.649 |
| (201) | 63 | 50.5 | yes | 6 Pd–O, 2 Sc–O, 4 Th–O | 1.70 | 2.872 | 1.657 | 1.657 |
| (2 0 −1) | 63 | 43.3 | yes | 4 Sc–O, 4 Th–O | 0.72 | 2.610 | 1.678 | 1.678 |
| (1 1 −1) | 63 | 79.6 | no | 12 Th–O, 3 Sc–O | 0.68 | 2.632 | 1.684 | 1.684 |
| (201) | 63 | 50.5 | no | 5 Th–O, 4 Sc–O, 1 Pd–O | 0.80 | 2.474 | 1.730 | 1.730 |
| (101) | 63 | 78.1 | yes | 4 Sc–O, 6 Th–O, 4 Pd–O | 0.71 | 2.362 | 1.789 | 1.789 |
| (100) | 42 | 33.8 | no | 3 Pd–O, 5 Th–O | 1.03 | 2.606 | 1.818 | 1.818 |
| (1 0 −1) | 63 | 68.8 | yes | 12 Th–O, 2 Sc–O | 1.96 | 2.786 | 1.819 | 1.819 |
| (112) | 84 | 100.3 | no | 15 Th–O, 4 Sc–O, 4 Pd–O | 1.58 | 3.454 | 1.821 | 1.821 |
| (100) | 84 | 67.5 | yes | 14 Th–O, 2 Pd–O | 2.20 | 3.939 | 1.823 | 1.823 |
| (112) | 84 | 100.3 | no | 3 Pd–O, 14 Th–O, 6 Sc–O | 1.23 | 3.415 | 1.843 | 1.843 |
| (112) | 84 | 100.3 | no | 3 Sc–O, 20 Th–O | 2.92 | 4.222 | 1.901 (cut to 40 steps, as more were rejected) | rejected |
| (1 1 −1) | 63 | 79.6 | no | 12 Th–O, 5 Sc–O | 1.96 | 3.205 | 1.905 | 1.905 |
| (001) | 42 | 32.7 | no | 2 Pd–O, 2 Sc–O, 2 Th–O | 1.10 | 2.604 | 1.923 | 1.923 |
| (100) | 84 | 67.5 | no | 10 Th–O, 2 Sc–O, 4 Pd–O | 1.49 | 3.422 | 1.944 | 1.944 |
| (112) | 84 | 100.3 | no | 7 Sc–O, 5 Pd–O, 11 Th–O | 1.92 | 3.538 | 1.944 | 1.944 |
| (001) | 84 | 65.4 | yes | 2 Th–O, 6 Pd–O, 4 Sc–O | 0.74 | 2.808 | 1.964 | 1.964 |
| (4 0 −1) | 63 | 70.4 | no | 9 Th–O, 3 Pd–O, 4 Sc–O | 0.91 | 2.989 | 1.968 | 1.968 |
| (100) | 84 | 67.5 | no | 12 Th–O, 4 Pd–O | 1.18 | 3.272 | 1.992 | 1.992 |
| (2 0 −1) | 63 | 43.3 | no | 3 Sc–O, 5 Th–O | 1.23 | 3.133 | 2.000 | 2.000 |
| (2 0 −1) | 63 | 43.3 | no | 7 Th–O, 3 Pd–O | 1.92 | 3.161 | 2.053 | 2.053 |
| (112) | 84 | 100.3 | no | 4 Pd–O, 15 Th–O, 4 Sc–O | 1.91 | 3.502 | 2.069 | 2.069 |
| (100) | 42 | 33.8 | no | 1 Pd–O, 7 Th–O | 2.18 | 3.989 | 2.155 | 2.155 |
| (6 0 −1) | 84 | 101.6 | no | 14 Th–O, 6 Pd–O, 4 Sc–O | 0.91 | 2.937 | 2.185 | 2.185 |
| (4 0 −1) | 63 | 70.4 | no | 13 Th–O, 2 Sc–O, 1 Pd–O | 2.90 | 4.401 | 2.219 | 2.219 |
| (4 0 −1) | 126 | 140.7 | yes | 18 Th–O, 6 Pd–O, 8 Sc–O | 2.85 | 4.429 | 2.300 | 2.300 |
| (100) | 42 | 33.8 | yes | 8 Th–O, 2 Sc–O | 2.57 | 4.879 | 2.324 | 2.324 |
| (6 0 −1) | 84 | 101.6 | no | 17 Th–O, 7 Pd–O, 2 Sc–O | 2.86 | 3.986 | 2.325 | 2.239 |
| (100) | 84 | 67.5 | no | 3 Pd–O, 13 Th–O | 2.07 | 3.764 | 2.350 | 2.350 |
| (6 0 −1) | 84 | 101.6 | yes | 16 Th–O, 4 Pd–O, 4 Sc–O | 1.47 | 4.190 | 2.404 | 2.404 |
| (201) | 63 | 50.5 | no | 11 Th–O, 1 Pd–O | 2.34 | 4.526 | 2.409 | 2.409 |
| (1 0 −1) | 63 | 68.8 | yes | 2 Sc–O, 16 Th–O | 2.55 | 5.177 | 2.413 | 2.413 |
| (4 0 −1) | 126 | 140.7 | no | 5 Pd–O, 19 Th–O, 8 Sc–O | 2.84 | 4.403 | 2.434 | 2.429 |
| (101) | 63 | 78.1 | no | 17 Th–O, 1 Pd–O | 1.75 | 3.568 | 2.480 | 2.480 |
| (4 0 −1) | 63 | 70.4 | no | 4 Sc–O, 10 Th–O, 2 Pd–O | 2.42 | 4.377 | 2.514 | 2.514 |
| (6 0 −1) | 84 | 101.6 | yes | 4 Pd–O, 16 Th–O, 4 Sc–O | 0.70 | 4.126 | 2.636 | 2.636 |
| (6 0 −1) | 84 | 101.6 | yes | 4 Pd–O, 16 Th–O, 4 Sc–O | 0.75 | 4.108 | 2.650 | 2.650 |
| (6 0 −1) | 84 | 101.6 | no | 2 Pd–O, 20 Th–O, 2 Sc–O | 2.91 | 4.363 | 2.699 | 2.699 |
| (4 0 −1) | 126 | 140.7 | no | 5 Pd–O, 19 Th–O, 8 Sc–O | 1.24 | 4.338 | 2.859 (cut to 15 steps, as more were rejected) | rejected |

A face's best cut is its lowest, though a tie within 5% goes to one with like sides, and then to the one with fewest atoms.

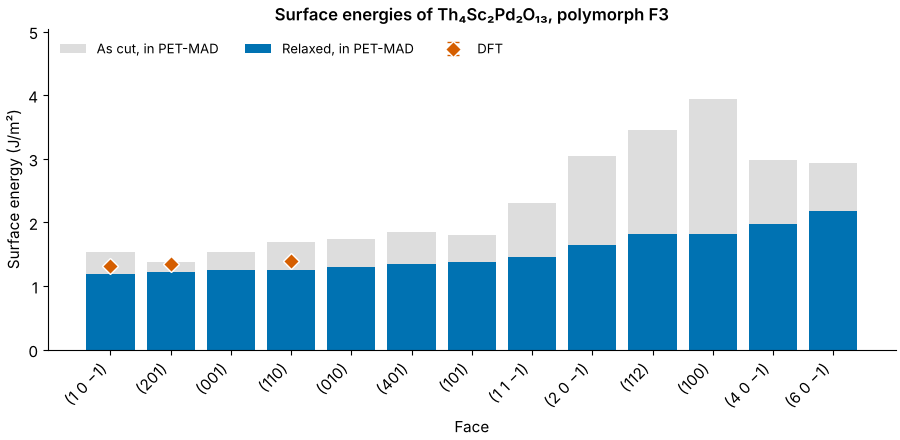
The energy of each face's best cut, before and after relaxing in PET-MAD, and in DFT for the faces that were run there, with their numerical errors where those are larger than the markers.

### The equilibrium shape

By Wulff's construction, the shape of least surface energy for its volume has each face at a distance from the centre in proportion to its γ. A face whose plane lies outside the others' doesn't appear. Where a slab's sides differ, both get their mean energy.

| Face | γ (J/m²) | Share of the area |
| --- | --- | --- |
| (1 0 −1) | 1.187 | 24% |
| (201) | 1.221 | 15% |
| (001) | 1.247 | 9% |
| (110) | 1.247 | 33% |
| (010) | 1.305 | none |
| (401) | 1.341 | 12% |
| (101) | 1.372 | none |
| (1 1 −1) | 1.462 | 5% |
| (2 0 −1) | 1.649 | none |
| (112) | 1.821 | none |
| (100) | 1.823 | none |
| (4 0 −1) | 1.968 | none |
| (6 0 −1) | 2.185 | none |

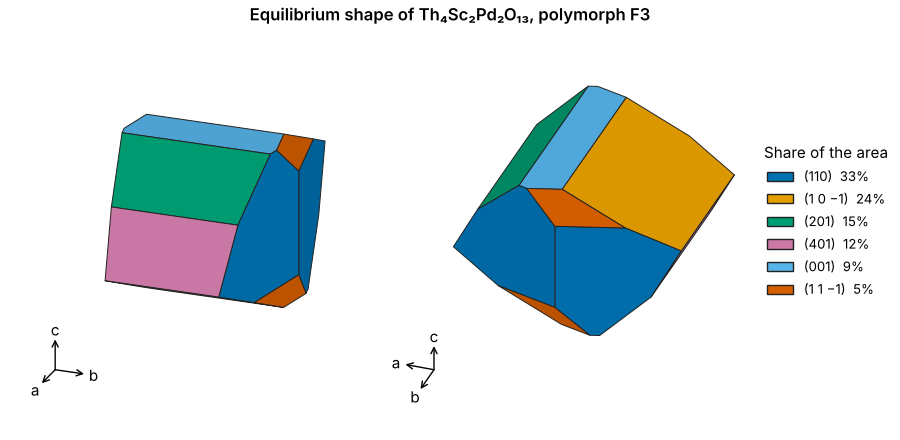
The equilibrium shape by Wulff's construction from PET-MAD's surface energies, seen from two directions. Faces that symmetry makes equal share a colour with their opposites, and the arrows are the cell's edges.

The mean over the area is Σ share × γ = 1.251 J/m², and the faces' spread about it is 5% of that. With the distances in units of γ, the shape has an area of 30.63 and a volume of 12.78, so its shape factor A/V^(2/3) is 5.60, against (36π)^(1/3) = 4.84 for a sphere. The crystal has 13.33 Å³ an atom, so a particle whose volume is that of a cube of side L has a surface energy per atom of 78.11 meV/Å² × 5.60 × 13.33 Å³/L, which is 117 meV for 5 nm, 29 meV for 20 nm and 6 meV for 100 nm.

### Slabs in DFT

The faces (1 0 −1), (201) and (110) are calculated in r²SCAN+rVV10, in VASP with a 600 eV cutoff. Each run starts from PET-MAD's slab. After each DFT point, the next geometry is the least of PET-MAD's energy with its slope corrected to DFT's forces, within 0.2 Å.

#### The (1 0 −1) face

The slab has 126 atoms in 3 repeats of the crystal, and as cut is 12.2 Å thick between its outermost atoms, with 15.6 Å of vacuum. Its surface cell is 7.799 by 17.656 Å at 90.0°, with an area of 137.69 Å², and its k-mesh is 3×1×1. The cut breaks 14 Th–O bonds, 6 Pd–O bonds and 4 Sc–O bonds in each surface cell. For speed the projectors are applied in real space, here and in the crystal's run. The cell is twice the face's smallest, so that a plane of atoms can be shared between the two sides. Its two sides differ, so a dipole correction is applied, and the energy is the mean of the two. The 52 atoms nearest the middle are held.

The crystal itself is calculated first, in a cell with the same surface vectors and a 3×1×5 mesh, so that errors of the mesh cancel. VASP printed:

```
  FREE ENERGIE OF THE ION-ELECTRON SYSTEM (eV)
  ---------------------------------------------------
  free  energy   TOTEN  =     -1016.73460255 eV

  energy  without entropy=    -1016.73460255  energy(sigma->0) =    -1016.73460255

 POSITION                                       TOTAL-FORCE (eV/Angst)
 -----------------------------------------------------------------------------------
      3.70918     -3.49188      3.32116         0.000115     -0.002608      0.000902
      1.75952     -0.85887      2.88894         0.000308      0.001754     -0.000572
      1.92647      1.49243      1.07270         0.001746     -0.000087     -0.000334
      3.96381      9.29841      1.90267         0.000973      0.001239      0.001516
      3.96381     11.34251      0.24272         0.000423     -0.000590     -0.002156
      3.97448     -2.03469      1.23023        -0.000595     -0.000036      0.000975
      1.98142     12.78874      1.70623        -0.000895     -0.000346      0.000978
      2.01422     10.63010      3.44721        -0.000128      0.000673      0.002605
      3.97448      5.01955      0.91517         0.000118      0.000583     -0.000482
      2.03961      5.99351      2.38812        -0.000830     -0.000662     -0.000144
      3.96389      2.67522      2.76289        -0.000522     -0.000832     -0.002640
      3.98927      7.31181      3.82198         0.000129     -0.000523      0.000196
      1.98142      7.85219      0.43916        -0.001576      0.000034     -0.001695
      7.60850     -3.49188      3.32116         0.000115     -0.002608      0.000902
      5.65884     -0.85887      2.88894         0.000308      0.001754     -0.000572
      5.82579      1.49243      1.07270         0.001746     -0.000087     -0.000334
      7.86313      9.29841      1.90267         0.000973      0.001239      0.001516
      7.86313     11.34251      0.24272         0.000423     -0.000590     -0.002156
      7.87381     -2.03469      1.23023        -0.000595     -0.000036      0.000975
      5.88074     12.78874      1.70623        -0.000895     -0.000346      0.000978
      5.91355     10.63010      3.44721        -0.000128      0.000673      0.002605
      7.87381      5.01955      0.91517         0.000118      0.000583     -0.000482
      5.93894      5.99351      2.38812        -0.000830     -0.000662     -0.000144
      7.86321      2.67522      2.76289        -0.000522     -0.000832     -0.002640
      7.88860      7.31181      3.82198         0.000129     -0.000523      0.000196
      5.88074      7.85219      0.43916        -0.001576      0.000034     -0.001695
      2.13193      5.73944      0.29843         0.000719     -0.000334      0.001454
      2.13193     -2.75458      1.84696         0.000489      0.000737     -0.001931
      6.03126      5.73944      0.29843         0.000719     -0.000334      0.001454
      6.03126     -2.75458      1.84696         0.000489      0.000737     -0.001931
      0.87489      3.18604      0.94925        -0.001122      0.002219      0.005025
      0.87489     -0.20118      1.19615        -0.001376     -0.001894     -0.004882
      4.77422      3.18604      0.94925        -0.001122      0.002219      0.005025
      4.77421     -0.20118      1.19615        -0.001376     -0.001894     -0.004882
      2.03029      1.58242      3.58657         0.000975      0.001654      0.000252
      2.00911      8.28845      2.85908        -0.000442      0.001119      0.000325
      3.95877      5.01687      3.35102         0.000076     -0.000506      0.000877
      3.97996     11.72290      2.62353         0.001415     -0.001593     -0.000267
      5.92962      1.58242      3.58657         0.000975      0.001654      0.000252
      5.90843      8.28845      2.85908        -0.000442      0.001119      0.000325
      7.85809      5.01687      3.35102         0.000076     -0.000506      0.000877
      7.87928     11.72290      2.62353         0.001415     -0.001593     -0.000267
 -----------------------------------------------------------------------------------
    total drift:                               -0.007581      0.000048      0.007236
```

Its 42 atoms have −1016.7346 eV, or −24.20797 eV each, and its largest force is 0.006 eV/Å. Those leftover forces are taken off the slab's, and the work that they do is added back to its energy, so that only the face moves the atoms.

The slab's point 1:

```
       N       E                     dE             d eps       ncg     rms          rms(c)
DAV:   1    -0.302739304252E+04   -0.30274E+04   -0.24703E-02  4785   0.456E-01    0.447E-01
DAV:   2    -0.302739184596E+04    0.11966E-02   -0.56259E-03  4875   0.280E-01    0.399E-01
DAV:   3    -0.302739134056E+04    0.50540E-03   -0.23547E-03  4845   0.120E-01    0.232E-01
DAV:   4    -0.302739124257E+04    0.97985E-04   -0.50091E-04  4095   0.749E-02    0.158E-01
DAV:   5    -0.302739118639E+04    0.56182E-04   -0.54264E-04  3825   0.651E-02    0.730E-02
DAV:   6    -0.302739116657E+04    0.19816E-04   -0.18148E-04  2925   0.569E-02    0.454E-02
DAV:   7    -0.302739114665E+04    0.19925E-04   -0.64108E-05  2310   0.362E-02    0.210E-02
DAV:   8    -0.302739115085E+04   -0.42045E-05   -0.41202E-05  2190   0.333E-02
   1 F= -.30273912E+04 E0= -.30273912E+04  d E =-.112814E-41

  FREE ENERGIE OF THE ION-ELECTRON SYSTEM (eV)
  ---------------------------------------------------
  free  energy   TOTEN  =     -3027.39115085 eV

  energy  without entropy=    -3027.39115085  energy(sigma->0) =    -3027.39115085

 dipolmoment           0.000000      0.000000      0.013877 electrons x Angstroem

 POSITION                                       TOTAL-FORCE (eV/Angst)
 -----------------------------------------------------------------------------------
      6.36760      0.86549      8.17076        -0.070999      0.271143     -0.084112
      4.06418     15.29760      7.69429        -0.098026      0.129113     -0.045862
      0.26514     15.01482      7.71632        -0.084455      0.266342     -0.047595
      2.03982     12.67124      8.46804         0.050637      0.353849     -0.054844
      5.91883     12.61435      8.43710         0.065369      0.488826     -0.063084
      3.97932      9.40170      8.75449        -0.003876      0.117786     -0.096482
      0.09353      9.40071      8.74615        -0.004021      0.110666     -0.091394
      2.01660      6.01013      9.12738         0.003802     -0.080309     -0.230249
      5.91984      6.01817      9.12044        -0.006956     -0.071606     -0.215662
      3.88891      2.71739      9.57066         0.003633     -0.221929     -0.206345
      0.10737      2.76135      9.64078        -0.023911     -0.178234     -0.169912
      1.54656     16.68136      9.40554        -0.233332      0.040978     -0.230866
      5.55937     16.41401      9.65609        -0.032770      0.136513     -0.555373
      3.69496     14.14277     10.06718         0.031833      0.151186     -0.171750
      7.59790     14.10971     10.08302        -0.028751      0.191603     -0.229136
      2.01051     10.62068     10.25914        -0.093017      0.111976     -0.242446
      5.92143     10.62647     10.25374        -0.117640      0.089013     -0.230709
      3.99241      7.31883     10.57766        -0.043365     -0.034286     -0.224496
      0.09254      7.32916     10.58033        -0.034415     -0.056402     -0.229821
      5.88620      4.06308     11.05548        -0.029235     -0.214247     -0.230386
      2.01194      4.06113     11.09453        -0.037011     -0.152071     -0.231635
      3.88105      0.46786     11.19887         0.026033     -0.066194     -0.246951
      0.03039      0.50455     11.24289         0.004826     -0.063768     -0.170681
      5.92415     15.34001     11.71717         0.169547     -0.085060      0.313952
      2.02482     15.34001     11.71717        -0.080587      0.230756     -0.262511
      3.87613     11.81289     11.87470         0.005348      0.070484     -0.218149
      7.77546     11.81289     11.87470         0.017786      0.080554     -0.179876
      5.92414      8.28577     12.03223         0.009634      0.073986     -0.334482
      2.02482      8.28577     12.03223         0.045813      0.083375     -0.336652
      3.93108      5.45313     12.50824         0.014491     -0.044282     -0.272162
      0.03175      5.45313     12.50824        -0.073202     -0.070739     -0.316999
      5.91347      1.96281     12.70468        -0.110730      0.056918     -0.088274
      2.01414      1.96281     12.70468        -0.017254      0.004706     -0.342873
      3.98928     16.31397     13.19012         0.090307     -0.078173      0.189313
      0.08995     16.31397     13.19012        -0.031358     -0.042243     -0.045435
      5.91355     12.99568     13.56490        -0.017505      0.110041      0.014391
      2.01422     12.99568     13.56490         0.033033      0.059903     -0.006259
      3.70918      9.46159     13.69094         0.045532     -0.027336      0.092377
      7.60850      9.46159     13.69094         0.058550     -0.035424      0.118304
      5.65884      6.82858     14.12317         0.052833      0.020664     -0.080915
      1.75952      6.82858     14.12317         0.052346      0.038253     -0.113019
      3.96389      3.29450     14.24921        -0.008664     -0.101453      0.003811
      0.06456      3.29450     14.24921         0.024170     -0.067393     -0.015069
      5.93894     17.63228     14.62399        -0.002935      0.036219     -0.169534
      2.03961     17.63228     14.62399         0.063424      0.090382      0.001385
      0.06448     14.32737     15.10943        -0.124575     -0.079503      0.068019
      3.96381     14.32737     15.10943        -0.005877      0.001377      0.314669
      5.88074     10.83704     15.30587         0.009749      0.034550      0.287548
      1.98142     10.83704     15.30587        -0.077877      0.063696      0.330233
      0.07516      8.00440     15.78187        -0.002306     -0.076941      0.343160
      3.97448      8.00440     15.78187         0.033981     -0.083574      0.334144
      5.82579      4.47728     15.93941         0.009334     -0.067631      0.172843
      1.92647      4.47728     15.93941         0.014765     -0.077328      0.206641
      0.07516      0.95017     16.09694         0.181988      0.084673     -0.278829
      3.97448      0.95017     16.09694        -0.094467     -0.222524      0.194277
      5.82922     15.82083     16.61682         0.040584      0.062225      0.216100
      1.97762     15.78314     16.56798         0.011980      0.066177      0.179271
      0.03299     12.22941     16.76034        -0.008987      0.178229      0.220251
      3.95914     12.23078     16.71973        -0.018814      0.117043      0.233191
      5.93835      8.96766     17.23774        -0.028351      0.030525      0.229657
      2.03908      8.95723     17.23489        -0.020202      0.052722      0.234466
      0.06992      5.66109     17.56068        -0.100483     -0.072980      0.200834
      3.95783      5.66749     17.55527        -0.070613     -0.093841      0.210062
      5.64251      2.14477     17.74724         0.033928     -0.127002      0.153802
      1.74799      2.17714     17.73246        -0.027325     -0.164946      0.204859
      7.50804     17.53490     18.15876        -0.010391     -0.146756      0.559361
      3.49486     17.25427     18.40417        -0.237608     -0.024507      0.238964
      5.83639     13.57049     18.24718         0.001589      0.203594      0.187751
      2.05478     13.52379     18.17563        -0.003350      0.189608      0.155918
      0.06379     10.27012     18.69448         0.022538      0.054326      0.202895
      3.95920     10.27897     18.68784         0.036378      0.057336      0.219664
      2.04108      6.88230     19.07189        -0.000645     -0.075035      0.061689
      5.92689      6.88075     19.06375        -0.002335     -0.082883      0.065662
      0.06889      3.67231     19.38068         0.063851     -0.454745      0.035665
      3.98829      3.61601     19.34809         0.044525     -0.344405      0.035957
      2.21174      1.26125     20.09450        -0.076282     -0.267809      0.056990
      6.00677      0.98438     20.11584        -0.073656     -0.113336      0.071126
      0.50705     15.41229     19.64395        -0.032786     -0.225985      0.093188
      2.26179     14.79314      8.50137        -0.031091     -0.420718      0.109742
      6.16302     14.61961      8.57485         0.065157     -0.650449      0.067624
      4.07397     16.01620     11.11544        -0.279200     -0.151707      0.445791
      0.19165     16.05807     11.05216         0.096187     -0.106399      0.450851
      4.08159      7.56588     12.64897        -0.014973     -0.034822      0.095770
      0.18227      7.56588     12.64897        -0.010263      0.026507      0.139842
      6.03126      8.72430     15.16514        -0.004942      0.047020     -0.107625
      2.13193      8.72430     15.16514        -0.027991     -0.023396     -0.141193
      6.02495      0.27381     16.69795        -0.288500      0.133464     -0.421891
      2.13836      0.23031     16.75989         0.107636      0.084316     -0.393326
      0.31582      1.67086     19.24182         0.066573      0.575459     -0.073368
      4.20951      1.49582     19.31204        -0.051492      0.372042     -0.119176
      7.68045     16.93023      8.10442         0.177869     -0.252140      0.006554
      5.02137     17.05958      7.87398         0.542598     -0.408496      0.558934
      2.82456     13.50650     11.75125        -0.201517     -0.101144      0.156896
      6.72388     13.50650     11.75125        -0.291980     -0.079334      0.390362
      2.82455     10.11928     11.99815         0.230998     -0.203267      0.676258
      6.72388     10.11928     11.99815         0.219827     -0.143076      0.593051
      4.77422      6.17090     15.81596         0.220673      0.197699     -0.668227
      0.87489      6.17090     15.81596         0.210995      0.133265     -0.580386
      4.77421      2.78367     16.06285        -0.210556      0.074120     -0.147425
      0.87489      2.78367     16.06285        -0.287029      0.064631     -0.370312
      6.97335     16.88432     19.93995         0.484868      0.391142     -0.565418
      1.83030     16.99890     19.70898         0.178491      0.303340     -0.040451
      3.99125     11.69396      9.39460        -0.040935     -0.257093      0.203850
      0.12794     11.69053      9.38927        -0.008368     -0.285573      0.153347
      2.02072      8.30221      9.60764        -0.037280      0.129728      0.034430
      5.91884      8.30937      9.60874        -0.034467      0.121459      0.022948
      3.94338      5.01882     10.06945         0.056808      0.273094      0.360393
      0.04808      5.02969     10.07390         0.098659      0.303828      0.385123
      1.96714      1.64226     10.37361         0.068138      0.269093      0.332090
      5.89033      1.65717     10.27193         0.102671      0.301454      0.452280
      5.92962      4.38730     13.42554        -0.043183      0.156569     -0.063131
      2.03029      4.38730     13.42554         0.014359      0.427275      0.086848
      3.95877      0.95284     13.66109         0.102094     -0.152787     -0.073894
      0.05944      0.95284     13.66109        -0.192680     -0.247718     -0.078868
      5.90843     15.33733     14.15302         0.328642      0.166253      0.150300
      2.00911     15.33733     14.15302        -0.418381      0.219116      0.031469
      3.97996     11.90288     14.38857         0.023601     -0.408821     -0.072645
      0.08063     11.90288     14.38857        -0.061416     -0.173231      0.068231
      0.04273     14.62724     17.53841         0.076277     -0.285982     -0.412467
      3.91908     14.64616     17.44095         0.023985     -0.254041     -0.301692
      5.89189     11.26871     17.74697         0.035919     -0.229029     -0.369408
      1.99729     11.25807     17.74272         0.076250     -0.270669     -0.398038
      0.06801      7.97671     18.20489        -0.047903     -0.106163     -0.001066
      3.96894      7.98392     18.20622        -0.051383     -0.112641     -0.009019
      5.93929      4.59374     18.41789        -0.037745      0.226518     -0.147169
      2.07615      4.59935     18.42261        -0.009189      0.242868     -0.108355
 -----------------------------------------------------------------------------------
    total drift:                               -0.001256      0.026336     -0.000950
```

The slab's point 2:

```
       N       E                     dE             d eps       ncg     rms          rms(c)
DAV:   1    -0.300949609769E+04   -0.30095E+04   -0.80107E+02  4065   0.922E+01    0.473E+01
DAV:   2    -0.302666605708E+04   -0.17170E+02   -0.17161E+02  4755   0.390E+01    0.633E+00
DAV:   3    -0.302762504830E+04   -0.95899E+00   -0.98739E+00  5520   0.876E+00    0.805E+00
DAV:   4    -0.302766182908E+04   -0.36781E-01   -0.79923E-01  5475   0.293E+00    0.646E+00
DAV:   5    -0.302758517725E+04    0.76652E-01   -0.23037E-01  5070   0.182E+00    0.396E+00
DAV:   6    -0.302758760754E+04   -0.24303E-02   -0.27167E-01  4980   0.153E+00    0.137E+00
DAV:   7    -0.302758515650E+04    0.24510E-02   -0.10758E-01  5115   0.101E+00    0.935E-01
DAV:   8    -0.302758624415E+04   -0.10876E-02   -0.16439E-02  5325   0.446E-01    0.637E-01
DAV:   9    -0.302758408560E+04    0.21585E-02   -0.12018E-02  5130   0.344E-01    0.298E-01
DAV:  10    -0.302758412040E+04   -0.34794E-04   -0.64753E-03  5415   0.224E-01    0.191E-01
DAV:  11    -0.302758426469E+04   -0.14429E-03   -0.38186E-03  5235   0.190E-01    0.115E-01
DAV:  12    -0.302758466822E+04   -0.40353E-03   -0.93497E-04  4455   0.882E-02    0.841E-02
DAV:  13    -0.302758556910E+04   -0.90088E-03   -0.54914E-04  4200   0.596E-02    0.611E-02
DAV:  14    -0.302758642549E+04   -0.85639E-03   -0.30264E-04  3135   0.684E-02    0.353E-02
DAV:  15    -0.302758735388E+04   -0.92839E-03   -0.59125E-04  4110   0.629E-02    0.362E-02
DAV:  16    -0.302758787991E+04   -0.52603E-03   -0.15281E-04  3015   0.493E-02    0.249E-02
DAV:  17    -0.302758846813E+04   -0.58822E-03   -0.24916E-04  3255   0.436E-02    0.148E-02
DAV:  18    -0.302758879664E+04   -0.32851E-03   -0.77343E-05  2370   0.359E-02    0.122E-02
DAV:  19    -0.302758927117E+04   -0.47453E-03   -0.24832E-04  3225   0.357E-02    0.948E-03
DAV:  20    -0.302758938953E+04   -0.11836E-03   -0.41151E-05  2280   0.313E-02    0.793E-03
DAV:  21    -0.302758953461E+04   -0.14508E-03   -0.47149E-05  2325   0.273E-02    0.470E-03
DAV:  22    -0.302758963777E+04   -0.10316E-03   -0.49393E-05  2340   0.297E-02    0.405E-03
DAV:  23    -0.302758969310E+04   -0.55334E-04   -0.46458E-05  2385   0.262E-02    0.366E-03
DAV:  24    -0.302758975235E+04   -0.59244E-04   -0.25019E-05  2280   0.250E-02    0.245E-03
DAV:  25    -0.302758976274E+04   -0.10397E-04   -0.24388E-05  2310   0.215E-02
   1 F= -.30275898E+04 E0= -.30275898E+04  d E =-.175518E-32

  FREE ENERGIE OF THE ION-ELECTRON SYSTEM (eV)
  ---------------------------------------------------
  free  energy   TOTEN  =     -3027.58976274 eV

  energy  without entropy=    -3027.58976274  energy(sigma->0) =    -3027.58976274

 dipolmoment           0.000000      0.000000     -0.007021 electrons x Angstroem
```

The slab's point 3:

```
       N       E                     dE             d eps       ncg     rms          rms(c)
DAV:   1    -0.302415031579E+04   -0.30242E+04   -0.20652E+02  3900   0.464E+01    0.872E+00
DAV:   2    -0.302738425919E+04   -0.32339E+01   -0.30864E+01  4515   0.164E+01    0.261E+00
DAV:   3    -0.302761266971E+04   -0.22841E+00   -0.23756E+00  5490   0.429E+00    0.279E+00
DAV:   4    -0.302762002263E+04   -0.73529E-02   -0.18258E-01  5430   0.141E+00    0.216E+00
DAV:   5    -0.302761370402E+04    0.63186E-02   -0.63160E-02  4995   0.858E-01    0.993E-01
DAV:   6    -0.302761597259E+04   -0.22686E-02   -0.35444E-02  5205   0.492E-01    0.455E-01
DAV:   7    -0.302761521759E+04    0.75500E-03   -0.12896E-02  5355   0.305E-01    0.300E-01
DAV:   8    -0.302761500511E+04    0.21248E-03   -0.27250E-03  5235   0.167E-01    0.238E-01
DAV:   9    -0.302761435039E+04    0.65472E-03   -0.26035E-03  5025   0.170E-01    0.982E-02
DAV:  10    -0.302761440602E+04   -0.55626E-04   -0.12322E-03  4830   0.945E-02    0.758E-02
DAV:  11    -0.302761445765E+04   -0.51629E-04   -0.19600E-04  3300   0.488E-02    0.635E-02
DAV:  12    -0.302761454557E+04   -0.87927E-04   -0.13364E-04  2595   0.495E-02    0.366E-02
DAV:  13    -0.302761478852E+04   -0.24295E-03   -0.32425E-04  3525   0.408E-02    0.310E-02
DAV:  14    -0.302761490570E+04   -0.11718E-03   -0.52625E-05  2295   0.418E-02    0.219E-02
DAV:  15    -0.302761524835E+04   -0.34265E-03   -0.15020E-04  2835   0.417E-02    0.156E-02
DAV:  16    -0.302761533376E+04   -0.85411E-04   -0.68780E-05  2505   0.313E-02    0.155E-02
DAV:  17    -0.302761537804E+04   -0.44279E-04   -0.24571E-05  2280   0.287E-02    0.137E-02
DAV:  18    -0.302761557599E+04   -0.19795E-03   -0.30048E-05  2280   0.247E-02    0.807E-03
DAV:  19    -0.302761585178E+04   -0.27580E-03   -0.10192E-04  2550   0.293E-02    0.927E-03
DAV:  20    -0.302761587131E+04   -0.19522E-04   -0.30197E-05  2280   0.296E-02
   1 F= -.30276159E+04 E0= -.30276159E+04  d E =-.173698E-19

  FREE ENERGIE OF THE ION-ELECTRON SYSTEM (eV)
  ---------------------------------------------------
  free  energy   TOTEN  =     -3027.61587131 eV

  energy  without entropy=    -3027.61587131  energy(sigma->0) =    -3027.61587131

 dipolmoment           0.000000      0.000000      0.007939 electrons x Angstroem
```

The slab's point 4, which is its lowest:

```
       N       E                     dE             d eps       ncg     rms          rms(c)
DAV:   1    -0.302664765723E+04   -0.30266E+04   -0.54763E+01  3900   0.238E+01    0.664E+00
DAV:   2    -0.302754516165E+04   -0.89750E+00   -0.83177E+00  4560   0.845E+00    0.135E+00
DAV:   3    -0.302762074437E+04   -0.75583E-01   -0.78343E-01  5520   0.238E+00    0.155E+00
DAV:   4    -0.302762488298E+04   -0.41386E-02   -0.58502E-02  5490   0.737E-01    0.135E+00
DAV:   5    -0.302762192267E+04    0.29603E-02   -0.15112E-02  5070   0.436E-01    0.794E-01
DAV:   6    -0.302762306002E+04   -0.11373E-02   -0.15036E-02  4800   0.359E-01    0.285E-01
DAV:   7    -0.302762250419E+04    0.55583E-03   -0.80846E-03  5220   0.271E-01    0.148E-01
DAV:   8    -0.302762248452E+04    0.19674E-04   -0.16658E-03  5055   0.120E-01    0.975E-02
DAV:   9    -0.302762236311E+04    0.12141E-03   -0.51706E-04  4080   0.725E-02    0.578E-02
DAV:  10    -0.302762239079E+04   -0.27683E-04   -0.33787E-04  3660   0.603E-02
   1 F= -.30276224E+04 E0= -.30276224E+04  d E =-.314964E-53

  FREE ENERGIE OF THE ION-ELECTRON SYSTEM (eV)
  ---------------------------------------------------
  free  energy   TOTEN  =     -3027.62239079 eV

  energy  without entropy=    -3027.62239079  energy(sigma->0) =    -3027.62239079

 dipolmoment           0.000000      0.000000     -0.005041 electrons x Angstroem

 POSITION                                       TOTAL-FORCE (eV/Angst)
 -----------------------------------------------------------------------------------
      6.38060      0.86638      8.19824        -0.029651      0.049706      0.027267
      4.02600     15.33337      7.69057        -0.020574     -0.032960      0.008314
      0.26308     15.02488      7.69006         0.005800     -0.059280     -0.004421
      2.03879     12.69075      8.47024         0.000037     -0.045270      0.018263
      5.92631     12.62697      8.43212        -0.006172     -0.045434      0.012346
      3.97226      9.42703      8.72155         0.004950     -0.007233      0.012952
      0.08841      9.42283      8.71381         0.004085     -0.008076      0.009524
      2.01908      6.01717      9.08777         0.000574      0.009606      0.013313
      5.91919      6.02686      9.08599        -0.001165      0.008619      0.016045
      3.89519      2.72319      9.53911        -0.001755      0.028603      0.008086
      0.11898      2.77646      9.61738         0.002310      0.036039      0.014381
      1.51449     16.66266      9.39555         0.039669     -0.013969      0.059004
      5.56945     16.36744      9.64307        -0.021496     -0.011004      0.072133
      3.69412     14.14742     10.06429        -0.000180     -0.025782      0.026225
      7.60664     14.11703     10.07590         0.004431     -0.026470      0.026175
      2.00741     10.62051     10.24381         0.007356     -0.013976      0.024206
      5.91215     10.62439     10.23977         0.006492     -0.014659      0.023862
      3.98550      7.33250     10.54710         0.002435      0.002802      0.010126
      0.08836      7.34187     10.55005         0.003101      0.002519      0.009909
      5.88900      4.05641     11.03120         0.001205      0.002101      0.015491
      2.01717      4.05984     11.07326         0.002253      0.006945      0.014134
      3.88948      0.46344     11.17260        -0.006498      0.017246      0.024923
      0.04013      0.51163     11.23753         0.000091      0.024745      0.034327
      5.92415     15.34001     11.71717         0.192279     -0.174052      0.561096
      2.02482     15.34001     11.71717        -0.029607      0.166062     -0.124877
      3.87613     11.81289     11.87470         0.019997      0.021333     -0.154278
      7.77546     11.81289     11.87470         0.038459      0.008277     -0.121594
      5.92414      8.28577     12.03223        -0.026634      0.006184     -0.388034
      2.02482      8.28577     12.03223         0.013572      0.027018     -0.385795
      3.93108      5.45313     12.50824         0.047425      0.041953     -0.326533
      0.03175      5.45313     12.50824        -0.053328      0.012728     -0.365182
      5.91347      1.96281     12.70468        -0.114512      0.186054      0.036940
      2.01414      1.96281     12.70468         0.056000      0.147302     -0.221465
      3.98928     16.31397     13.19012         0.066110     -0.045342      0.305005
      0.08995     16.31397     13.19012        -0.026713     -0.031033      0.094537
      5.91355     12.99568     13.56490        -0.034289      0.046987      0.074624
      2.01422     12.99568     13.56490         0.009894     -0.013313      0.081059
      3.70918      9.46159     13.69094         0.031210     -0.034842      0.080400
      7.60850      9.46159     13.69094         0.051509     -0.045738      0.105128
      5.65884      6.82858     14.12317         0.039913      0.028136     -0.078143
      1.75952      6.82858     14.12317         0.042867      0.048337     -0.110478
      3.96389      3.29450     14.24921        -0.028114     -0.040895     -0.077818
      0.06456      3.29450     14.24921         0.004603      0.005382     -0.072500
      5.93894     17.63228     14.62399        -0.044250      0.013383     -0.271301
      2.03961     17.63228     14.62399         0.085294      0.069354     -0.119885
      0.06448     14.32737     15.10943        -0.110639     -0.189348     -0.023558
      3.96381     14.32737     15.10943         0.046772     -0.135640      0.218341
      5.88074     10.83704     15.30587         0.041656     -0.038928      0.329766
      1.98142     10.83704     15.30587        -0.047107     -0.012364      0.365376
      0.07516      8.00440     15.78187        -0.022837     -0.009458      0.396140
      3.97448      8.00440     15.78187         0.015938     -0.026048      0.383425
      5.82579      4.47728     15.93941         0.023545     -0.024353      0.118824
      1.92647      4.47728     15.93941         0.036847     -0.010487      0.159543
      0.07516      0.95017     16.09694         0.202074      0.164310     -0.479120
      3.97448      0.95017     16.09694        -0.042121     -0.166745      0.056642
      5.83875     15.82623     16.64105        -0.005789     -0.013757     -0.011916
      1.98947     15.77913     16.57608         0.001233     -0.018122     -0.020877
      0.03997     12.23389     16.78278         0.000753      0.000901     -0.007357
      3.96670     12.23041     16.74007         0.002435     -0.003706     -0.006007
      5.93535      8.95757     17.26681         0.000938     -0.003274     -0.005358
      2.03850      8.94818     17.26375         0.001041     -0.003623     -0.005538
      0.06331      5.66516     17.57405         0.004324      0.011721     -0.017214
      3.95759      5.66941     17.57018         0.005615      0.011765     -0.018361
      5.64348      2.14265     17.74952        -0.000590      0.021435     -0.019600
      1.75718      2.17316     17.73862         0.003827      0.021206     -0.017762
      7.52137     17.57534     18.16990        -0.018397      0.011940     -0.051704
      3.46460     17.28406     18.41818         0.027366      0.009279     -0.042210
      5.84417     13.56737     18.27459        -0.001121     -0.022351     -0.003180
      2.06841     13.51448     18.19566         0.003265     -0.029731     -0.005901
      0.07072     10.26317     18.72710        -0.000820     -0.009336     -0.007493
      3.96884     10.27327     18.72584         0.000383     -0.009763     -0.009438
      2.03860      6.86711     19.10003         0.003536      0.005271     -0.007818
      5.92267      6.86299     19.09279         0.001959      0.004167     -0.008744
      0.07722      3.66278     19.38217        -0.003766      0.039135     -0.009151
      3.98926      3.59989     19.34432        -0.000765      0.033499     -0.013201
      2.21282      1.26600     20.12515         0.003207      0.039956      0.003348
      5.97855      0.95859     20.12183        -0.013579      0.023542     -0.005128
      0.53044     15.42075     19.61865        -0.013179     -0.029219     -0.018669
      2.25218     14.77405      8.50292        -0.014910      0.082243     -0.042529
      6.20023     14.58665      8.57195         0.009116      0.097919     -0.036966
      4.06197     16.00773     11.12772         0.029234      0.024681     -0.063217
      0.19062     16.05934     11.07354         0.000123      0.028286     -0.081683
      4.08159      7.56588     12.64897         0.001533      0.029056     -0.028106
      0.18227      7.56588     12.64897         0.009432      0.104807      0.012672
      6.03126      8.72430     15.16514         0.015444     -0.019212      0.024180
      2.13193      8.72430     15.16514        -0.007132     -0.101708     -0.008809
      6.01328      0.28203     16.68603         0.023387     -0.022523      0.042202
      2.13890      0.23070     16.74295        -0.000251     -0.024341      0.062409
      0.35038      1.70243     19.24366         0.006585     -0.082943      0.027380
      4.20209      1.51598     19.31216        -0.008033     -0.067638      0.031970
      7.70326     16.92451      8.10845        -0.012437      0.015938     -0.071953
      5.07217     17.02630      7.90278        -0.045048      0.074288     -0.103794
      2.82456     13.50650     11.75125        -0.196030     -0.054042      0.073074
      6.72388     13.50650     11.75125        -0.237172      0.006254      0.234737
      2.82455     10.11928     11.99815         0.151559     -0.194291      0.514676
      6.72388     10.11928     11.99815         0.126940     -0.132402      0.420185
      4.77422      6.17090     15.81596         0.153369      0.196679     -0.518746
      0.87489      6.17090     15.81596         0.130555      0.132054     -0.422064
      4.77421      2.78367     16.06285        -0.196180      0.046855     -0.070576
      0.87489      2.78367     16.06285        -0.238105     -0.005024     -0.236442
      7.02196     16.91823     19.91175        -0.042495     -0.047685      0.087578
      1.85489     17.02115     19.70833        -0.018837     -0.015319      0.055443
      3.98497     11.69629      9.40008         0.005238      0.070052     -0.044383
      0.12503     11.67927      9.39393        -0.002353      0.074804     -0.042002
      2.01582      8.31554      9.58303        -0.001753      0.007229     -0.022287
      5.90963      8.32273      9.58451         0.003447      0.011592     -0.021492
      3.95206      5.03807     10.06436        -0.002815     -0.039405     -0.019771
      0.06016      5.05225     10.07310         0.003566     -0.039856     -0.022008
      1.98403      1.67765     10.38024        -0.008676     -0.082029     -0.060847
      5.90956      1.69529     10.28919         0.009207     -0.128830     -0.119356
      5.92962      4.38730     13.42554        -0.048473      0.038449     -0.030811
      2.03029      4.38730     13.42554         0.028075      0.301226      0.119311
      3.95877      0.95284     13.66109         0.104499     -0.231571     -0.155474
      0.05944      0.95284     13.66109        -0.154878     -0.297270     -0.095205
      5.90843     15.33733     14.15302         0.336765      0.237440      0.140896
      2.00911     15.33733     14.15302        -0.384834      0.269467      0.101912
      3.97996     11.90288     14.38857         0.037135     -0.282654     -0.110074
      0.08063     11.90288     14.38857        -0.058395     -0.046008      0.024092
      0.06017     14.59802     17.52665         0.005978      0.089541      0.077206
      3.93329     14.61376     17.43487        -0.003887      0.061977      0.041362
      5.90190     11.25273     17.74943        -0.000899      0.035709      0.011103
      2.00963     11.23848     17.74091         0.001926      0.034021      0.012081
      0.06111      7.96711     18.22933         0.002608     -0.005564      0.016549
      3.96580      7.97456     18.23124        -0.000251     -0.001260      0.017698
      5.93492      4.59339     18.41519         0.005967     -0.056178      0.034048
      2.07486      4.61012     18.42000        -0.002832     -0.062782      0.032237
 -----------------------------------------------------------------------------------
    total drift:                               -0.069073      0.048016     -0.025724
```

For each point the relaxation's driver returned the following. Its force is the largest on a free atom, after the crystal's are taken off.

| Point | Energy (eV) | Work added back (eV) | Largest force (eV/Å) | Surface energy (J/m²) | Expected further fall (J/m²) | Electronic cycles |
| --- | --- | --- | --- | --- | --- | --- |
| 1 | −3027.3912 | 0.0014 | 0.882 | 1.3273 | 0.0182 | 8 |
| 2 | −3027.5898 | 0.0015 | 0.392 | 1.3158 | 0.0034 | 25 |
| 3 | −3027.6159 | 0.0015 | 0.266 | 1.3142 | 0.0012 | 20 |
| 4 | −3027.6224 | 0.0014 | 0.177 | 1.3139 | 0.0006 | 10 |

At the lowest point, γ = (E_slab + W − N e_crystal)/2A = (−3027.6224 + (0.0014) − 126 × (−24.20797))/(2 × 137.69) = 0.08200 eV/Å², or 1.314 J/m². PET-MAD gave 1.187. The largest force on a held atom is 0.62 eV/Å. The relaxation ends here, since a further step is expected to gain under 0.004 J/m².

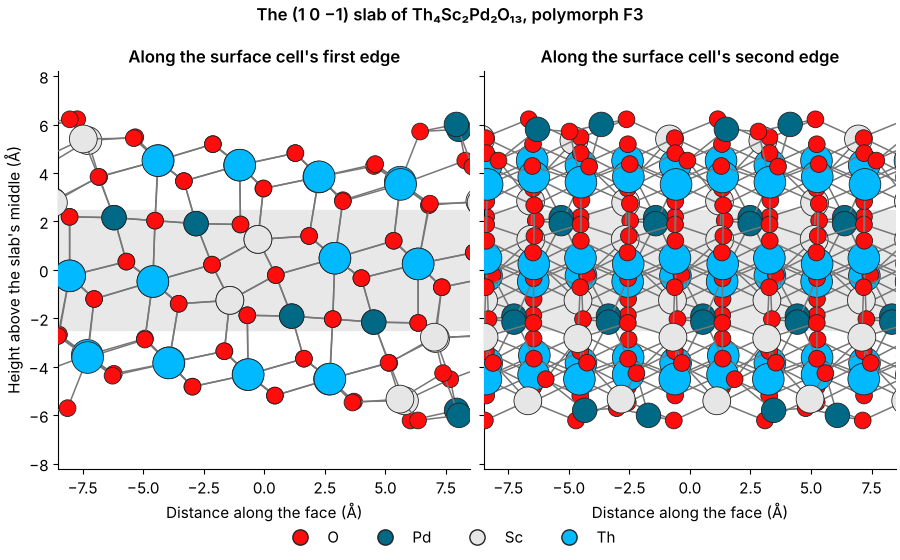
The (1 0 −1) slab at its lowest point in DFT, seen edge on from two directions, with vacuum above and below. The grey band spans the atoms that were held where the crystal has them.

To test the thickness, the same cut is relaxed in PET-MAD with more repeats and a deeper skin of free atoms, in the cut's own symmetry. It returned:

| Atoms | Thickness (Å) | Energy (eV) | Crystal's energy per atom (eV) | γ (J/m²) |
| --- | --- | --- | --- | --- |
| 126 | 12.19 | −1143.6913 | −9.238898 | 1.1874 |
| 168 | 16.26 | −1531.9162 | −9.238898 | 1.1763 |

Once relaxed it has O and Pd outermost. The atom that moved most is Pd 91, by 1.12 Å. The atoms are numbered in the order of VASP's output. In the table x and y lie in the face and z is the height above the slab's middle, all in Å. The move is from the atom's place in the crystal, and a positive outward move is away from the middle. Neighbours are counted out to the bonds' cutoffs.

| Atom | x | y | z | Move | Outward | Neighbours in the crystal, as cut and relaxed |
| --- | --- | --- | --- | --- | --- | --- |
| O 1 | 6.381 | 0.866 | −5.709 | 0.922 | −0.388 | 4, 2, 3 |
| O 2 | 4.026 | 15.333 | −6.216 | 0.403 | +0.277 | 4, 3, 3 |
| O 3 | 0.263 | 15.025 | −6.217 | 0.684 | +0.277 | 4, 3, 3 |
| O 4 | 2.039 | 12.691 | −5.437 | 0.117 | −0.027 | 4, 3, 3 |
| O 5 | 5.926 | 12.627 | −5.475 | 0.168 | +0.011 | 4, 3, 3 |
| O 6 | 3.972 | 9.427 | −5.186 | 0.153 | −0.082 | 4, 3, 3 |
| O 7 | 0.088 | 9.423 | −5.193 | 0.147 | −0.074 | 4, 3, 3 |
| O 8 | 2.019 | 6.017 | −4.819 | 0.049 | +0.038 | 4, 3, 3 |
| O 9 | 5.919 | 6.027 | −4.821 | 0.055 | +0.039 | 4, 3, 3 |
| O 10 | 3.895 | 2.723 | −4.368 | 0.092 | −0.039 | 4, 3, 3 |
| O 11 | 0.119 | 2.776 | −4.290 | 0.164 | −0.117 | 4, 3, 3 |
| O 12 | 1.514 | 16.663 | −4.512 | 0.362 | +0.231 | 4, 4, 4 |
| O 13 | 5.569 | 16.367 | −4.264 | 0.439 | −0.017 | 4, 4, 3 |
| O 14 | 3.694 | 14.147 | −3.843 | 0.023 | −0.006 | 4, 4, 4 |
| O 15 | 7.607 | 14.117 | −3.831 | 0.050 | −0.017 | 4, 4, 4 |
| O 16 | 2.007 | 10.621 | −3.663 | 0.060 | −0.059 | 4, 4, 4 |
| O 17 | 5.912 | 10.624 | −3.667 | 0.056 | −0.055 | 4, 4, 4 |
| O 18 | 3.986 | 7.332 | −3.360 | 0.024 | +0.012 | 4, 4, 4 |
| O 19 | 0.088 | 7.342 | −3.357 | 0.031 | +0.009 | 4, 4, 4 |
| O 20 | 5.889 | 4.056 | −2.876 | 0.057 | +0.014 | 4, 4, 4 |
| O 21 | 2.017 | 4.060 | −2.834 | 0.060 | −0.029 | 4, 4, 4 |
| O 22 | 3.889 | 0.463 | −2.734 | 0.096 | +0.069 | 4, 4, 4 |
| O 23 | 0.040 | 0.512 | −2.670 | 0.010 | +0.004 | 4, 4, 4 |
| O 24 | 5.924 | 15.340 | −2.190 | held |  | 4, 4, 4 |
| O 25 | 2.025 | 15.340 | −2.190 | held |  | 4, 4, 4 |
| O 26 | 3.876 | 11.813 | −2.032 | held |  | 4, 4, 4 |
| O 27 | 7.775 | 11.813 | −2.032 | held |  | 4, 4, 4 |
| O 28 | 5.924 | 8.286 | −1.875 | held |  | 4, 4, 4 |
| O 29 | 2.025 | 8.286 | −1.875 | held |  | 4, 4, 4 |
| O 30 | 3.931 | 5.453 | −1.399 | held |  | 4, 4, 4 |
| O 31 | 0.032 | 5.453 | −1.399 | held |  | 4, 4, 4 |
| O 32 | 5.913 | 1.963 | −1.202 | held |  | 4, 4, 4 |
| O 33 | 2.014 | 1.963 | −1.202 | held |  | 4, 4, 4 |
| O 34 | 3.989 | 16.314 | −0.717 | held |  | 4, 4, 4 |
| O 35 | 0.090 | 16.314 | −0.717 | held |  | 4, 4, 4 |
| O 36 | 5.914 | 12.996 | −0.342 | held |  | 4, 4, 4 |
| O 37 | 2.014 | 12.996 | −0.342 | held |  | 4, 4, 4 |
| O 38 | 3.709 | 9.462 | −0.216 | held |  | 4, 4, 4 |
| O 39 | 7.609 | 9.462 | −0.216 | held |  | 4, 4, 4 |
| O 40 | 5.659 | 6.829 | 0.216 | held |  | 4, 4, 4 |
| O 41 | 1.760 | 6.829 | 0.216 | held |  | 4, 4, 4 |
| O 42 | 3.964 | 3.295 | 0.342 | held |  | 4, 4, 4 |
| O 43 | 0.065 | 3.295 | 0.342 | held |  | 4, 4, 4 |
| O 44 | 5.939 | 17.632 | 0.717 | held |  | 4, 4, 4 |
| O 45 | 2.040 | 17.632 | 0.717 | held |  | 4, 4, 4 |
| O 46 | 0.064 | 14.327 | 1.202 | held |  | 4, 4, 4 |
| O 47 | 3.964 | 14.327 | 1.202 | held |  | 4, 4, 4 |
| O 48 | 5.881 | 10.837 | 1.399 | held |  | 4, 4, 4 |
| O 49 | 1.981 | 10.837 | 1.399 | held |  | 4, 4, 4 |
| O 50 | 0.075 | 8.004 | 1.875 | held |  | 4, 4, 4 |
| O 51 | 3.974 | 8.004 | 1.875 | held |  | 4, 4, 4 |
| O 52 | 5.826 | 4.477 | 2.032 | held |  | 4, 4, 4 |
| O 53 | 1.926 | 4.477 | 2.032 | held |  | 4, 4, 4 |
| O 54 | 0.075 | 0.950 | 2.190 | held |  | 4, 4, 4 |
| O 55 | 3.974 | 0.950 | 2.190 | held |  | 4, 4, 4 |
| O 56 | 5.839 | 15.826 | 2.734 | 0.096 | +0.068 | 4, 4, 4 |
| O 57 | 1.989 | 15.779 | 2.669 | 0.010 | +0.003 | 4, 4, 4 |
| O 58 | 0.040 | 12.234 | 2.876 | 0.057 | +0.013 | 4, 4, 4 |
| O 59 | 3.967 | 12.230 | 2.833 | 0.061 | −0.029 | 4, 4, 4 |
| O 60 | 5.935 | 8.958 | 3.360 | 0.024 | +0.012 | 4, 4, 4 |
| O 61 | 2.038 | 8.948 | 3.357 | 0.031 | +0.009 | 4, 4, 4 |
| O 62 | 0.063 | 5.665 | 3.667 | 0.056 | −0.056 | 4, 4, 4 |
| O 63 | 3.958 | 5.669 | 3.663 | 0.060 | −0.059 | 4, 4, 4 |
| O 64 | 5.643 | 2.143 | 3.842 | 0.023 | −0.006 | 4, 4, 4 |
| O 65 | 1.757 | 2.173 | 3.832 | 0.050 | −0.017 | 4, 4, 4 |
| O 66 | 7.521 | 17.575 | 4.263 | 0.435 | −0.018 | 4, 4, 3 |
| O 67 | 3.465 | 17.284 | 4.511 | 0.362 | +0.230 | 4, 4, 4 |
| O 68 | 5.844 | 13.567 | 4.368 | 0.093 | −0.039 | 4, 3, 3 |
| O 69 | 2.068 | 13.514 | 4.289 | 0.164 | −0.118 | 4, 3, 3 |
| O 70 | 0.071 | 10.263 | 4.820 | 0.054 | +0.038 | 4, 3, 3 |
| O 71 | 3.969 | 10.273 | 4.819 | 0.048 | +0.037 | 4, 3, 3 |
| O 72 | 2.039 | 6.867 | 5.193 | 0.147 | −0.074 | 4, 3, 3 |
| O 73 | 5.923 | 6.863 | 5.186 | 0.153 | −0.081 | 4, 3, 3 |
| O 74 | 0.077 | 3.663 | 5.475 | 0.168 | +0.012 | 4, 3, 3 |
| O 75 | 3.989 | 3.600 | 5.437 | 0.117 | −0.026 | 4, 3, 3 |
| O 76 | 2.213 | 1.266 | 6.218 | 0.685 | +0.279 | 4, 3, 3 |
| O 77 | 5.979 | 0.959 | 6.215 | 0.403 | +0.275 | 4, 3, 3 |
| O 78 | 8.329 | 15.421 | 5.712 | 0.918 | −0.385 | 4, 2, 3 |
| Sc 79 | 2.252 | 14.774 | −5.404 | 0.193 | +0.081 | 6, 5, 5 |
| Sc 80 | 6.200 | 14.587 | −5.335 | 0.358 | +0.012 | 6, 5, 5 |
| Sc 81 | 4.062 | 16.008 | −2.779 | 0.062 | −0.027 | 6, 6, 6 |
| Sc 82 | 0.191 | 16.059 | −2.834 | 0.028 | +0.027 | 6, 6, 6 |
| Sc 83 | 4.082 | 7.566 | −1.258 | held |  | 6, 6, 6 |
| Sc 84 | 0.182 | 7.566 | −1.258 | held |  | 6, 6, 6 |
| Sc 85 | 6.031 | 8.724 | 1.258 | held |  | 6, 6, 6 |
| Sc 86 | 2.132 | 8.724 | 1.258 | held |  | 6, 6, 6 |
| Sc 87 | 6.013 | 0.282 | 2.779 | 0.061 | −0.028 | 6, 6, 6 |
| Sc 88 | 2.139 | 0.231 | 2.836 | 0.030 | +0.029 | 6, 6, 6 |
| Sc 89 | 0.350 | 1.702 | 5.337 | 0.356 | +0.014 | 6, 5, 5 |
| Sc 90 | 4.202 | 1.516 | 5.405 | 0.194 | +0.082 | 6, 5, 5 |
| Pd 91 | −0.095 | 16.925 | −5.799 | 1.120 | −0.175 | 4, 2, 3 |
| Pd 92 | 5.072 | 17.026 | −6.004 | 0.523 | +0.031 | 4, 3, 3 |
| Pd 93 | 2.825 | 13.507 | −2.156 | held |  | 4, 4, 4 |
| Pd 94 | 6.724 | 13.507 | −2.156 | held |  | 4, 4, 4 |
| Pd 95 | 2.825 | 10.119 | −1.909 | held |  | 4, 4, 4 |
| Pd 96 | 6.724 | 10.119 | −1.909 | held |  | 4, 4, 4 |
| Pd 97 | 4.774 | 6.171 | 1.909 | held |  | 4, 4, 4 |
| Pd 98 | 0.875 | 6.171 | 1.909 | held |  | 4, 4, 4 |
| Pd 99 | 4.774 | 2.784 | 2.156 | held |  | 4, 4, 4 |
| Pd 100 | 0.875 | 2.784 | 2.156 | held |  | 4, 4, 4 |
| Pd 101 | 7.022 | 16.918 | 6.005 | 0.522 | +0.031 | 4, 3, 3 |
| Pd 102 | 1.855 | 17.021 | 5.801 | 1.118 | −0.172 | 4, 2, 3 |
| Th 103 | 3.985 | 11.696 | −4.507 | 0.048 | −0.039 | 8, 7, 7 |
| Th 104 | 0.125 | 11.679 | −4.513 | 0.070 | −0.033 | 8, 7, 7 |
| Th 105 | 2.016 | 8.316 | −4.324 | 0.031 | +0.013 | 8, 7, 7 |
| Th 106 | 5.910 | 8.323 | −4.323 | 0.036 | +0.012 | 8, 7, 7 |
| Th 107 | 3.952 | 5.038 | −3.843 | 0.033 | +0.024 | 8, 7, 7 |
| Th 108 | 0.060 | 5.052 | −3.834 | 0.039 | +0.015 | 8, 7, 7 |
| Th 109 | 1.984 | 1.678 | −3.527 | 0.120 | −0.056 | 8, 7, 7 |
| Th 110 | 5.910 | 1.695 | −3.618 | 0.120 | +0.035 | 8, 8, 7 |
| Th 111 | 5.930 | 4.387 | −0.482 | held |  | 8, 8, 8 |
| Th 112 | 2.030 | 4.387 | −0.482 | held |  | 8, 8, 8 |
| Th 113 | 3.959 | 0.953 | −0.246 | held |  | 8, 8, 8 |
| Th 114 | 0.059 | 0.953 | −0.246 | held |  | 8, 8, 8 |
| Th 115 | 5.908 | 15.337 | 0.246 | held |  | 8, 8, 8 |
| Th 116 | 2.009 | 15.337 | 0.246 | held |  | 8, 8, 8 |
| Th 117 | 3.980 | 11.903 | 0.482 | held |  | 8, 8, 8 |
| Th 118 | 0.081 | 11.903 | 0.482 | held |  | 8, 8, 8 |
| Th 119 | 0.060 | 14.598 | 3.620 | 0.117 | +0.036 | 8, 8, 7 |
| Th 120 | 3.933 | 14.614 | 3.528 | 0.119 | −0.055 | 8, 7, 7 |
| Th 121 | 5.902 | 11.253 | 3.842 | 0.032 | +0.024 | 8, 7, 7 |
| Th 122 | 2.010 | 11.238 | 3.834 | 0.038 | +0.015 | 8, 7, 7 |
| Th 123 | 0.061 | 7.967 | 4.322 | 0.037 | +0.012 | 8, 7, 7 |
| Th 124 | 3.966 | 7.975 | 4.324 | 0.031 | +0.014 | 8, 7, 7 |
| Th 125 | 5.935 | 4.593 | 4.508 | 0.046 | −0.038 | 8, 7, 7 |
| Th 126 | 2.075 | 4.610 | 4.513 | 0.070 | −0.033 | 8, 7, 7 |

These are the cut slab's bonds that have an atom within 2 Å of the outermost ones, with the same pairs of atoms after relaxing.

| Bond | Count | Mean and range as cut (Å) | Relaxed (Å) |
| --- | --- | --- | --- |
| Pd–O | 10 | 2.008 (2.00 to 2.02) | 1.999 (1.93 to 2.08) |
| Sc–O | 24 | 2.203 (2.07 to 2.28) | 2.160 (1.98 to 2.46) |
| Th–O | 82 | 2.423 (2.34 to 2.55) | 2.421 (2.29 to 3.07) |

No surface stress is taken from this slab, since a held atom is under more than 0.5 eV/Å or has lost a neighbour.

#### The (201) face

The slab has 63 atoms in 3 repeats of the crystal, and as cut is 15.6 Å thick between its outermost atoms, with 15.6 Å of vacuum. Its surface cell is 3.899 by 13.093 Å at 98.6°, with an area of 50.48 Å², and its k-mesh is 5×2×1. The cut breaks 2 Sc–O bonds, 2 Pd–O bonds and 4 Th–O bonds in each surface cell. For speed the projectors are applied in real space, here and in the crystal's run. A symmetry turns one side into the other, so the slab has no dipole. The 21 atoms nearest the middle are held.

The crystal itself is calculated first, in a cell with the same surface vectors and a 5×2×3 mesh, so that errors of the mesh cancel. VASP printed:

```
  FREE ENERGIE OF THE ION-ELECTRON SYSTEM (eV)
  ---------------------------------------------------
  free  energy   TOTEN  =      -508.36665047 eV

  energy  without entropy=     -508.36665047  energy(sigma->0) =     -508.36665047

 POSITION                                       TOTAL-FORCE (eV/Angst)
 -----------------------------------------------------------------------------------
     -2.13981     13.41286      1.16732        -0.000559      0.001106      0.001509
     -0.19015      5.46735      4.37578        -0.000559     -0.001106     -0.001509
     -1.97286     15.91362      2.77155         0.002028      0.000000     -0.000000
      0.06448      7.41857      0.68371         0.000449      0.001535     -0.001726
     -1.88518     11.46164      4.85940         0.000449     -0.001535      0.001726
      2.02482     10.95384      0.49752        -0.000214      0.001432      0.000629
      0.03175     12.35405      3.00547        -0.001154      0.001856     -0.000981
      0.06456     14.71918      4.45353        -0.000012      0.002856     -0.000670
      0.07516      7.92637      5.04559        -0.000214     -0.001432     -0.000629
     -1.85971      8.98637      3.63329        -0.000034     -0.000643      0.000591
      2.01422      4.16103      1.08957        -0.000012     -0.002856      0.000670
      0.08995      9.89384      1.90981        -0.000034      0.000643     -0.000591
      1.98141      6.52616      2.53763        -0.001154     -0.001856      0.000981
     -1.76740      7.10358      4.57481         0.001380      0.001774     -0.000774
      0.18227     11.77663      0.96830         0.001380     -0.001774      0.000774
      2.82456      2.28120      1.21791        -0.001284      0.003743     -0.005041
     -3.02444     16.59901      4.32519        -0.001284     -0.003743      0.005041
      0.08063      5.30403      1.84203         0.000977     -0.000420     -0.002113
      2.00911      8.65875      1.31354        -0.000563      0.000173     -0.000920
      0.05944     10.22146      4.22956        -0.000563     -0.000173      0.000920
     -1.86903     13.57618      3.70108         0.000977      0.000420      0.002113
 -----------------------------------------------------------------------------------
    total drift:                                0.005185     -0.000494      0.002601
```

Its 21 atoms have −508.3667 eV, or −24.20794 eV each, and its largest force is 0.006 eV/Å. Those leftover forces are taken off the slab's, and the work that they do is added back to its energy, so that only the face moves the atoms.

The slab's point 1:

```
       N       E                     dE             d eps       ncg     rms          rms(c)
DAV:   1    -0.151644612357E+04   -0.15164E+04   -0.11319E-01  7016   0.210E+00    0.948E-01
DAV:   2    -0.151644520687E+04    0.91670E-03   -0.55008E-02  7232   0.102E+00    0.108E+00
DAV:   3    -0.151644417755E+04    0.10293E-02   -0.47317E-03  8176   0.336E-01    0.947E-01
DAV:   4    -0.151643748601E+04    0.66915E-02   -0.11654E-02  7792   0.626E-01    0.619E-01
DAV:   5    -0.151643717279E+04    0.31322E-03   -0.12662E-02  7392   0.385E-01    0.331E-01
DAV:   6    -0.151643679486E+04    0.37794E-03   -0.18485E-03  7384   0.173E-01    0.288E-01
DAV:   7    -0.151643609618E+04    0.69868E-03   -0.11983E-03  7232   0.209E-01    0.162E-01
DAV:   8    -0.151643605653E+04    0.39651E-04   -0.10160E-03  7656   0.111E-01    0.103E-01
DAV:   9    -0.151643604396E+04    0.12566E-04   -0.18070E-04  6360   0.699E-02
   1 F= -.15164360E+04 E0= -.15164360E+04  d E =-.359855E-21

  FREE ENERGIE OF THE ION-ELECTRON SYSTEM (eV)
  ---------------------------------------------------
  free  energy   TOTEN  =     -1516.43604396 eV

  energy  without entropy=    -1516.43604396  energy(sigma->0) =    -1516.43604396

 POSITION                                       TOTAL-FORCE (eV/Angst)
 -----------------------------------------------------------------------------------
      2.14967     11.02770      7.80756         0.033471      0.142938      0.043925
      0.11814      7.48091      8.06411         0.031403     -0.214872     -0.170168
      2.07375      4.43748      8.31254         0.007864     -0.106885     -0.073770
      3.37832      0.63951      8.64066         0.023683      0.026694     -0.205341
      0.17889      9.91778      9.24009        -0.002128      0.099416     -0.402906
      2.02618      6.63596      9.90049        -0.020068     -0.224821     -0.275145
     -0.07120      3.05326     10.03088        -0.236982     -0.152561     -0.550164
     -0.03611     12.32971     10.36799         0.033985      0.137597     -0.204177
      2.08023      9.04367     10.88758        -0.014787     -0.036154     -0.115231
     -0.17942      5.49233     11.69267         0.022543     -0.050025     -0.125816
      1.98008      1.82183     11.74454        -0.056272      0.077060     -0.146811
      1.99972     11.47046     12.20398        -0.004067      0.109273     -0.168182
      0.09827      7.96097     12.35214        -0.061034     -0.120067     -0.249494
      2.02482      4.30023     13.35310         0.200424     -0.114607     -0.224289
      0.06448      0.76495     13.53930        -0.109073      0.304013     -0.004232
      0.06456     10.45443     13.94516        -0.010806     -0.048697      0.118250
      1.75951      6.75924     14.02291        -0.003807     -0.036047     -0.098723
      0.08995      3.24023     14.76540         0.012872      0.050128     -0.044802
      0.03175     12.81956     15.39322         0.006096      0.117212      0.083926
      1.92647      9.26000     15.62714        -0.038054      0.000000      0.000000
      0.03175      5.70044     15.86106         0.006096     -0.117212     -0.083926
      2.03961      2.33275     16.48888         0.012872     -0.050128      0.044802
      1.75951     11.76076     17.23137        -0.003807      0.036047      0.098723
      0.06456      8.06556     17.30912        -0.010806      0.048697     -0.118250
      2.01414      4.80803     17.71498        -0.109073     -0.304013      0.004232
      0.07516      1.27275     17.90118         0.200424      0.114607      0.224289
      0.09827     10.55903     18.90214        -0.061034      0.120067      0.249494
      1.99972      7.04954     19.05030        -0.004067     -0.109273      0.168182
      0.03042      3.75115     19.50974        -0.056272     -0.077060      0.146811
      1.77024      0.08065     19.56161         0.022543      0.050025      0.125816
      2.08023      9.47633     20.36670        -0.014787      0.036154      0.115231
     -0.03611      6.19029     20.88629         0.033985     -0.137597      0.204177
      1.87847      2.51972     21.22340        -0.236982      0.152561      0.550164
      2.02618     11.88404     21.35379        -0.020068      0.224821      0.275145
      0.17889      8.60222     22.01419        -0.002128     -0.099416      0.402906
      1.42866      4.93347     22.61362         0.023683     -0.026694      0.205341
      0.12409      1.13550     22.94174         0.007864      0.106885      0.073770
      0.11814     11.03909     23.19017         0.031403      0.214872      0.170168
      2.14967      7.49230     23.44673         0.033471     -0.142938     -0.043925
      0.27935     11.79168      8.37694        -0.066821     -0.209318      0.167927
      2.15131      7.15625     11.86807         0.021044      0.222832      0.344648
      0.18227      5.12301     13.82389         0.036243      0.255581      0.185431
      2.13193      0.44997     17.43040         0.036243     -0.255581     -0.185431
      2.15131     11.36375     19.38621         0.021044     -0.222832     -0.344648
      0.27935      6.72832     22.87735        -0.066821      0.209318     -0.167927
      2.64919      2.50251      8.48278         0.281941      0.219253      0.494979
      2.81130      3.69450     11.61523        -0.237644      0.029613      0.123435
      0.87489      8.57460     14.07350         0.120196      0.128051      0.138508
      0.87489      9.94540     17.18078         0.120196     -0.128051     -0.138508
      0.86164      1.87848     19.63905        -0.237644     -0.029613     -0.123435
      0.69952      3.07047     22.77151         0.281941     -0.219253     -0.494979
      2.10007      8.75503      8.59024        -0.040125     -0.138735      0.305587
      0.13340      5.40716      9.17692        -0.008156      0.460167      0.207713
      0.01295      0.69305     10.94836         0.129057     -0.517567      0.563006
      0.07491     10.25879     11.55387        -0.021355     -0.056538      0.379786
      2.00911      2.00513     14.16913        -0.034085     -0.301488     -0.058587
      2.03029     11.59744     14.69762        -0.014584     -0.003987     -0.121921
      2.03029      6.92256     16.55666        -0.014584      0.003987      0.121921
      0.05944      3.56785     17.08515        -0.034085      0.301488      0.058587
      0.07491      8.26121     19.70041        -0.021355      0.056538     -0.379786
      1.96261      4.87993     20.30592         0.129057      0.517567     -0.563006
      2.08307      0.16582     22.07736        -0.008156     -0.460167     -0.207713
      2.10007      9.76497     22.66404        -0.040125      0.138735     -0.305587
 -----------------------------------------------------------------------------------
    total drift:                               -0.008653      0.000056      0.000461
```

The slab's point 2:

```
       N       E                     dE             d eps       ncg     rms          rms(c)
DAV:   1    -0.150341223273E+04   -0.15034E+04   -0.53519E+02  5528   0.110E+02    0.299E+01
DAV:   2    -0.151578069314E+04   -0.12368E+02   -0.12207E+02  7472   0.532E+01    0.549E+00
DAV:   3    -0.151653879104E+04   -0.75810E+00   -0.79274E+00  8112   0.114E+01    0.552E+00
DAV:   4    -0.151657976343E+04   -0.40972E-01   -0.65283E-01  8232   0.392E+00    0.475E+00
DAV:   5    -0.151653502069E+04    0.44743E-01   -0.18562E-01  7552   0.221E+00    0.284E+00
DAV:   6    -0.151654676804E+04   -0.11747E-01   -0.18404E-01  7224   0.179E+00    0.109E+00
DAV:   7    -0.151654473469E+04    0.20333E-02   -0.83806E-02  7752   0.135E+00    0.740E-01
DAV:   8    -0.151654767978E+04   -0.29451E-02   -0.13445E-02  7832   0.583E-01    0.514E-01
DAV:   9    -0.151654623087E+04    0.14489E-02   -0.81836E-03  7792   0.431E-01    0.269E-01
DAV:  10    -0.151654637121E+04   -0.14034E-03   -0.67577E-03  7936   0.343E-01    0.148E-01
DAV:  11    -0.151654649960E+04   -0.12839E-03   -0.26792E-03  7632   0.237E-01    0.997E-02
DAV:  12    -0.151654676917E+04   -0.26957E-03   -0.61328E-04  6976   0.109E-01    0.741E-02
DAV:  13    -0.151654697774E+04   -0.20857E-03   -0.22358E-04  5776   0.688E-02    0.530E-02
DAV:  14    -0.151654723697E+04   -0.25923E-03   -0.12916E-04  5160   0.487E-02    0.289E-02
DAV:  15    -0.151654763300E+04   -0.39603E-03   -0.19893E-04  5224   0.663E-02    0.278E-02
DAV:  16    -0.151654776915E+04   -0.13615E-03   -0.48036E-05  3896   0.488E-02    0.207E-02
DAV:  17    -0.151654795889E+04   -0.18974E-03   -0.10454E-04  4488   0.436E-02    0.131E-02
DAV:  18    -0.151654799232E+04   -0.33439E-04   -0.14926E-05  3360   0.323E-02    0.113E-02
DAV:  19    -0.151654819403E+04   -0.20171E-03   -0.40204E-05  3960   0.299E-02    0.688E-03
DAV:  20    -0.151654824421E+04   -0.50173E-04   -0.12986E-05  3360   0.280E-02    0.579E-03
DAV:  21    -0.151654840983E+04   -0.16562E-03   -0.74260E-05  4424   0.251E-02    0.663E-03
DAV:  22    -0.151654845455E+04   -0.44716E-04   -0.10893E-05  3360   0.260E-02    0.508E-03
DAV:  23    -0.151654848765E+04   -0.33109E-04   -0.10610E-05  3336   0.205E-02    0.247E-03
DAV:  24    -0.151654852633E+04   -0.38672E-04   -0.14849E-05  3464   0.230E-02    0.322E-03
DAV:  25    -0.151654854296E+04   -0.16638E-04   -0.99651E-06  3344   0.211E-02
   1 F= -.15165485E+04 E0= -.15165485E+04  d E =-.126314E-16

  FREE ENERGIE OF THE ION-ELECTRON SYSTEM (eV)
  ---------------------------------------------------
  free  energy   TOTEN  =     -1516.54854296 eV

  energy  without entropy=    -1516.54854296  energy(sigma->0) =    -1516.54854296
```

The slab's point 3:

```
       N       E                     dE             d eps       ncg     rms          rms(c)
DAV:   1    -0.151510175324E+04   -0.15151E+04   -0.59183E+01  5872   0.373E+01    0.676E+00
DAV:   2    -0.151644154579E+04   -0.13398E+01   -0.12701E+01  7032   0.153E+01    0.164E+00
DAV:   3    -0.151655892205E+04   -0.11738E+00   -0.12041E+00  8160   0.445E+00    0.180E+00
DAV:   4    -0.151656509129E+04   -0.61692E-02   -0.84254E-02  8192   0.141E+00    0.146E+00
DAV:   5    -0.151656252524E+04    0.25661E-02   -0.23096E-02  7632   0.813E-01    0.670E-01
DAV:   6    -0.151656451434E+04   -0.19891E-02   -0.18717E-02  7552   0.532E-01    0.302E-01
DAV:   7    -0.151656429649E+04    0.21785E-03   -0.64723E-03  7744   0.347E-01    0.288E-01
DAV:   8    -0.151656459716E+04   -0.30067E-03   -0.11534E-03  7704   0.169E-01    0.243E-01
DAV:   9    -0.151656403934E+04    0.55782E-03   -0.23669E-03  7424   0.268E-01    0.124E-01
DAV:  10    -0.151656402311E+04    0.16233E-04   -0.11495E-03  7272   0.119E-01    0.120E-01
DAV:  11    -0.151656400141E+04    0.21698E-04   -0.64913E-04  6960   0.987E-02    0.582E-02
DAV:  12    -0.151656400650E+04   -0.50861E-05   -0.69117E-05  4136   0.596E-02
   1 F= -.15165640E+04 E0= -.15165640E+04  d E =-.106458E-42

  FREE ENERGIE OF THE ION-ELECTRON SYSTEM (eV)
  ---------------------------------------------------
  free  energy   TOTEN  =     -1516.56400650 eV

  energy  without entropy=    -1516.56400650  energy(sigma->0) =    -1516.56400650
```

The slab's point 4, which is its lowest:

```
       N       E                     dE             d eps       ncg     rms          rms(c)
DAV:   1    -0.151582875732E+04   -0.15158E+04   -0.30851E+01  6448   0.267E+01    0.568E+00
DAV:   2    -0.151648585159E+04   -0.65709E+00   -0.60985E+00  6736   0.889E+00    0.937E-01
DAV:   3    -0.151656133804E+04   -0.75486E-01   -0.75681E-01  8128   0.343E+00    0.113E+00
DAV:   4    -0.151656556019E+04   -0.42222E-02   -0.48032E-02  8096   0.984E-01    0.995E-01
DAV:   5    -0.151656514128E+04    0.41892E-03   -0.66564E-03  7640   0.481E-01    0.668E-01
DAV:   6    -0.151656717692E+04   -0.20356E-02   -0.10664E-02  7336   0.465E-01    0.221E-01
DAV:   7    -0.151656655209E+04    0.62483E-03   -0.53776E-03  7376   0.406E-01    0.120E-01
DAV:   8    -0.151656671800E+04   -0.16590E-03   -0.14667E-03  7368   0.151E-01    0.854E-02
DAV:   9    -0.151656669551E+04    0.22482E-04   -0.17334E-04  5376   0.664E-02    0.689E-02
DAV:  10    -0.151656668017E+04    0.15348E-04   -0.39281E-04  5832   0.978E-02    0.273E-02
DAV:  11    -0.151656668434E+04   -0.41746E-05   -0.13062E-04  4952   0.573E-02
   1 F= -.15165667E+04 E0= -.15165667E+04  d E =-.151526E-26

  FREE ENERGIE OF THE ION-ELECTRON SYSTEM (eV)
  ---------------------------------------------------
  free  energy   TOTEN  =     -1516.56668434 eV

  energy  without entropy=    -1516.56668434  energy(sigma->0) =    -1516.56668434

 POSITION                                       TOTAL-FORCE (eV/Angst)
 -----------------------------------------------------------------------------------
      2.15690     11.00450      7.83930        -0.002720      0.002474      0.005584
      0.11914      7.41518      8.03072        -0.004444      0.011303     -0.004981
      2.06559      4.39683      8.34534        -0.006648      0.017700      0.008443
      3.38463      0.60374      8.66190        -0.001810     -0.007168      0.012458
      0.17726      9.86165      9.21882        -0.004521     -0.005473      0.007478
      2.02398      6.61559      9.89413        -0.002743      0.012206      0.010484
     -0.08954      3.01281     10.02872         0.002867      0.012657      0.034912
     -0.02774     12.28161     10.37810        -0.002683     -0.007642      0.022297
      2.07732      9.01961     10.89518        -0.002440      0.000238      0.007534
     -0.18849      5.46839     11.68713        -0.007047      0.001869      0.001130
      1.96982      1.79322     11.74608        -0.001437     -0.003757      0.013191
      1.99972     11.45366     12.20307        -0.000747      0.000705      0.009712
      0.10214      7.93072     12.34629         0.003075      0.004089      0.008584
      2.02482      4.30023     13.35310         0.070554     -0.063384     -0.079801
      0.06448      0.76495     13.53930        -0.123591      0.112674      0.078156
      0.06456     10.45443     13.94516        -0.017217     -0.076747      0.148256
      1.75951      6.75924     14.02291         0.023170      0.014154     -0.002475
      0.08995      3.24023     14.76540         0.001176      0.028113     -0.018295
      0.03175     12.81956     15.39322         0.001120      0.037467      0.046674
      1.92647      9.26000     15.62714        -0.056683      0.000000      0.000000
      0.03175      5.70044     15.86106         0.001120     -0.037467     -0.046674
      2.03961      2.33275     16.48888         0.001176     -0.028113      0.018295
      1.75951     11.76076     17.23137         0.023170     -0.014154      0.002475
      0.06456      8.06556     17.30912        -0.017217      0.076747     -0.148256
      2.01414      4.80803     17.71498        -0.123591     -0.112674     -0.078156
      0.07516      1.27275     17.90118         0.070554      0.063384      0.079801
      0.10214     10.58928     18.90799         0.003075     -0.004089     -0.008584
      1.99972      7.06634     19.05121        -0.000747     -0.000705     -0.009712
      0.02016      3.77976     19.50821        -0.001437      0.003757     -0.013191
      1.76117      0.10459     19.56715        -0.007047     -0.001869     -0.001130
      2.07732      9.50039     20.35910        -0.002440     -0.000238     -0.007534
     -0.02774      6.23839     20.87618        -0.002683      0.007642     -0.022297
      1.86012      2.56017     21.22556         0.002867     -0.012657     -0.034912
      2.02398     11.90441     21.36015        -0.002743     -0.012206     -0.010484
      0.17726      8.65835     22.03546        -0.004521      0.005473     -0.007478
      1.43497      4.96924     22.59238        -0.001810      0.007168     -0.012458
      0.11593      1.17615     22.90894        -0.006648     -0.017700     -0.008443
      0.11914     11.10482     23.22356        -0.004444     -0.011303      0.004981
      2.15690      7.51550     23.41498        -0.002720     -0.002474     -0.005584
      0.27937     11.74930      8.39381         0.004475      0.021451     -0.033869
      2.15246      7.14141     11.88443         0.003176     -0.022438     -0.048437
      0.18227      5.12301     13.82389         0.009401      0.050335      0.017493
      2.13193      0.44997     17.43040         0.009401     -0.050335     -0.017493
      2.15246     11.37859     19.36985         0.003176      0.022438      0.048437
      0.27937      6.77070     22.86047         0.004475     -0.021451      0.033869
      2.64344      2.46754      8.54316         0.011176     -0.025006     -0.105981
      2.78719      3.67118     11.61146         0.052746     -0.022916      0.022141
      0.87489      8.57460     14.07350         0.078776      0.011295      0.060738
      0.87489      9.94540     17.18078         0.078776     -0.011295     -0.060738
      0.83752      1.90180     19.64283         0.052746      0.022916     -0.022141
      0.69378      3.10544     22.71112         0.011176      0.025006      0.105981
      2.09759      8.70349      8.59504        -0.003898      0.001232     -0.023120
      0.12668      5.39306      9.18832        -0.000934     -0.060195     -0.018517
      0.02121      0.62597     10.99348        -0.004333      0.052499     -0.075577
      0.07210     10.22166     11.56045         0.001985      0.000479     -0.024976
      2.00911      2.00513     14.16913        -0.036462     -0.118719     -0.143449
      2.03029     11.59744     14.69762        -0.011682      0.070301     -0.100756
      2.03029      6.92256     16.55666        -0.011682     -0.070301      0.100756
      0.05944      3.56785     17.08515        -0.036462      0.118719      0.143449
      0.07210      8.29834     19.69383         0.001985     -0.000479      0.024976
      1.97088      4.94701     20.26080        -0.004333     -0.052499      0.075577
      2.07635      0.17992     22.06596        -0.000934      0.060195      0.018517
      2.09759      9.81651     22.65924        -0.003898     -0.001232      0.023120
 -----------------------------------------------------------------------------------
    total drift:                                0.042737     -0.000077      0.000354
```

For each point the relaxation's driver returned the following. Its force is the largest on a free atom, after the crystal's are taken off.

| Point | Energy (eV) | Work added back (eV) | Largest force (eV/Å) | Surface energy (J/m²) | Expected further fall (J/m²) | Electronic cycles |
| --- | --- | --- | --- | --- | --- | --- |
| 1 | −1516.4360 | 0.0009 | 0.774 | 1.3749 | 0.0280 | 9 |
| 2 | −1516.5485 | 0.0006 | 0.399 | 1.3570 | 0.0045 | 25 |
| 3 | −1516.5640 | 0.0007 | 0.182 | 1.3546 | 0.0012 | 12 |
| 4 | −1516.5667 | 0.0005 | 0.106 | 1.3541 | 0.0009 | 11 |

At the lowest point, γ = (E_slab + W − N e_crystal)/2A = (−1516.5667 + (0.0005) − 63 × (−24.20794))/(2 × 50.48) = 0.08452 eV/Å², or 1.354 J/m². PET-MAD gave 1.221. The largest force on a held atom is 0.19 eV/Å. The relaxation ends here, since a further step is expected to gain under 0.004 J/m².

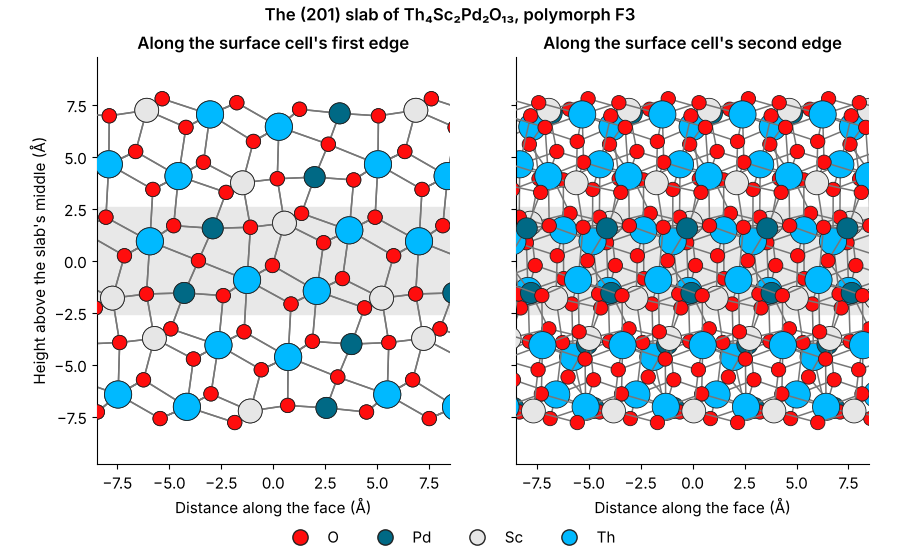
The (201) slab at its lowest point in DFT, seen edge on from two directions, with vacuum above and below. The grey band spans the atoms that were held where the crystal has them.

To test the thickness, the same cut is relaxed in PET-MAD with more repeats and a deeper skin of free atoms, in the cut's own symmetry. It returned:

| Atoms | Thickness (Å) | Energy (eV) | Crystal's energy per atom (eV) | γ (J/m²) |
| --- | --- | --- | --- | --- |
| 63 | 15.63 | −574.3188 | −9.238322 | 1.2211 |
| 84 | 21.18 | −768.3522 | −9.238322 | 1.2166 |
| 105 | 26.72 | −962.3750 | −9.238322 | 1.2137 |

Once relaxed it has O and Sc outermost. The atom that moved most is O 4, by 0.40 Å. The atoms are numbered in the order of VASP's output. In the table x and y lie in the face and z is the height above the slab's middle, all in Å. The move is from the atom's place in the crystal, and a positive outward move is away from the middle. Neighbours are counted out to the bonds' cutoffs.

| Atom | x | y | z | Move | Outward | Neighbours in the crystal, as cut and relaxed |
| --- | --- | --- | --- | --- | --- | --- |
| O 1 | 2.157 | 11.005 | −7.788 | 0.144 | −0.029 | 4, 3, 3 |
| O 2 | 0.119 | 7.415 | −7.596 | 0.065 | −0.035 | 4, 3, 3 |
| O 3 | 2.066 | 4.397 | −7.282 | 0.248 | +0.057 | 4, 3, 3 |
| O 4 | 3.385 | 0.604 | −6.965 | 0.397 | −0.182 | 4, 3, 3 |
| O 5 | 0.177 | 9.862 | −6.408 | 0.093 | +0.003 | 4, 4, 4 |
| O 6 | 2.024 | 6.616 | −5.733 | 0.108 | −0.044 | 4, 4, 4 |
| O 7 | −0.090 | 3.013 | −5.598 | 0.098 | +0.055 | 4, 4, 4 |
| O 8 | −0.028 | 12.282 | −5.249 | 0.111 | −0.060 | 4, 4, 4 |
| O 9 | 2.077 | 9.020 | −4.732 | 0.071 | +0.051 | 4, 4, 4 |
| O 10 | −0.188 | 5.468 | −3.940 | 0.002 | +0.001 | 4, 4, 4 |
| O 11 | 1.970 | 1.793 | −3.881 | 0.053 | +0.020 | 4, 4, 4 |
| O 12 | 2.000 | 11.454 | −3.424 | 0.035 | −0.031 | 4, 4, 4 |
| O 13 | 0.102 | 7.931 | −3.281 | 0.030 | +0.012 | 4, 4, 4 |
| O 14 | 2.025 | 4.300 | −2.274 | held |  | 4, 4, 4 |
| O 15 | 0.064 | 0.765 | −2.088 | held |  | 4, 4, 4 |
| O 16 | 0.065 | 10.454 | −1.682 | held |  | 4, 4, 4 |
| O 17 | 1.760 | 6.759 | −1.604 | held |  | 4, 4, 4 |
| O 18 | 0.090 | 3.240 | −0.862 | held |  | 4, 4, 4 |
| O 19 | 0.032 | 12.820 | −0.234 | held |  | 4, 4, 4 |
| O 20 | 1.926 | 9.260 | 0.000 | held |  | 4, 4, 4 |
| O 21 | 0.032 | 5.700 | 0.234 | held |  | 4, 4, 4 |
| O 22 | 2.040 | 2.333 | 0.862 | held |  | 4, 4, 4 |
| O 23 | 1.760 | 11.761 | 1.604 | held |  | 4, 4, 4 |
| O 24 | 0.065 | 8.066 | 1.682 | held |  | 4, 4, 4 |
| O 25 | 2.014 | 4.808 | 2.088 | held |  | 4, 4, 4 |
| O 26 | 0.075 | 1.273 | 2.274 | held |  | 4, 4, 4 |
| O 27 | 0.102 | 10.589 | 3.281 | 0.030 | +0.012 | 4, 4, 4 |
| O 28 | 2.000 | 7.066 | 3.424 | 0.035 | −0.031 | 4, 4, 4 |
| O 29 | 0.020 | 3.780 | 3.881 | 0.053 | +0.020 | 4, 4, 4 |
| O 30 | 1.761 | 0.105 | 3.940 | 0.002 | +0.001 | 4, 4, 4 |
| O 31 | 2.077 | 9.500 | 4.732 | 0.071 | +0.051 | 4, 4, 4 |
| O 32 | −0.028 | 6.238 | 5.249 | 0.111 | −0.060 | 4, 4, 4 |
| O 33 | 1.860 | 2.560 | 5.598 | 0.098 | +0.055 | 4, 4, 4 |
| O 34 | 2.024 | 11.904 | 5.733 | 0.108 | −0.044 | 4, 4, 4 |
| O 35 | 0.177 | 8.658 | 6.408 | 0.093 | +0.003 | 4, 4, 4 |
| O 36 | 1.435 | 4.969 | 6.965 | 0.397 | −0.182 | 4, 3, 3 |
| O 37 | 0.116 | 1.176 | 7.282 | 0.248 | +0.057 | 4, 3, 3 |
| O 38 | 0.119 | 11.105 | 7.596 | 0.065 | −0.035 | 4, 3, 3 |
| O 39 | 2.157 | 7.516 | 7.788 | 0.144 | −0.029 | 4, 3, 3 |
| Sc 40 | 0.279 | 11.749 | −7.233 | 0.151 | −0.113 | 6, 5, 5 |
| Sc 41 | 2.152 | 7.141 | −3.743 | 0.043 | +0.003 | 6, 6, 6 |
| Sc 42 | 0.182 | 5.123 | −1.803 | held |  | 6, 6, 6 |
| Sc 43 | 2.132 | 0.450 | 1.803 | held |  | 6, 6, 6 |
| Sc 44 | 2.152 | 11.379 | 3.743 | 0.043 | +0.003 | 6, 6, 6 |
| Sc 45 | 0.279 | 6.771 | 7.233 | 0.151 | −0.113 | 6, 5, 5 |
| Pd 46 | 2.643 | 2.468 | −7.084 | 0.260 | −0.013 | 4, 3, 3 |
| Pd 47 | 2.787 | 3.671 | −4.016 | 0.050 | +0.026 | 4, 4, 4 |
| Pd 48 | 0.875 | 8.575 | −1.554 | held |  | 4, 4, 4 |
| Pd 49 | 0.875 | 9.945 | 1.554 | held |  | 4, 4, 4 |
| Pd 50 | 0.838 | 1.902 | 4.016 | 0.050 | +0.026 | 4, 4, 4 |
| Pd 51 | 0.694 | 3.105 | 7.084 | 0.260 | −0.013 | 4, 3, 3 |
| Th 52 | 2.098 | 8.703 | −7.032 | 0.104 | +0.031 | 8, 7, 7 |
| Th 53 | 0.127 | 5.393 | −6.439 | 0.106 | −0.034 | 8, 7, 7 |
| Th 54 | 0.021 | 0.626 | −4.634 | 0.063 | +0.020 | 8, 8, 8 |
| Th 55 | 0.072 | 10.222 | −4.067 | 0.022 | −0.018 | 8, 8, 8 |
| Th 56 | 2.009 | 2.005 | −1.458 | held |  | 8, 8, 8 |
| Th 57 | 2.030 | 11.597 | −0.930 | held |  | 8, 8, 8 |
| Th 58 | 2.030 | 6.923 | 0.930 | held |  | 8, 8, 8 |
| Th 59 | 0.059 | 3.568 | 1.458 | held |  | 8, 8, 8 |
| Th 60 | 0.072 | 8.298 | 4.067 | 0.022 | −0.018 | 8, 8, 8 |
| Th 61 | 1.971 | 4.947 | 4.634 | 0.063 | +0.020 | 8, 8, 8 |
| Th 62 | 2.076 | 0.180 | 6.439 | 0.106 | −0.034 | 8, 7, 7 |
| Th 63 | 2.098 | 9.817 | 7.032 | 0.104 | +0.031 | 8, 7, 7 |

These are the cut slab's bonds that have an atom within 2 Å of the outermost ones, with the same pairs of atoms after relaxing.

| Bond | Count | Mean and range as cut (Å) | Relaxed (Å) |
| --- | --- | --- | --- |
| Pd–O | 6 | 2.023 (2.00 to 2.05) | 2.000 (1.97 to 2.02) |
| Sc–O | 10 | 2.170 (2.07 to 2.28) | 2.123 (2.06 to 2.22) |
| Th–O | 32 | 2.422 (2.34 to 2.55) | 2.398 (2.32 to 2.53) |

The surface stress f is the face's pull on the crystal along it. VASP printed these stresses for the slab's lowest point and then for the crystal, where a negative one is tension. x and y are those of the coordinates above, in which the surface cell's edges are (3.899, 0.000) and (−1.950, 12.947) Å.

```
  Direction    XX          YY          ZZ          XY          YZ          ZX
  in kB     -20.81386    -9.43852    -1.69040     0.00000     0.01742    -0.00000

  Direction    XX          YY          ZZ          XY          YZ          ZX
  in kB      -4.61489    -4.54784    -4.65618     0.00000    -0.00831     0.00000
```

With the slab's cell of 1577.9 Å³, and the 839.5 Å³ that its atoms fill in the crystal, f = −0.01 (σ_slab V_slab − σ_crystal V_crystal)/2A in N/m. So f_xx = −0.01 × (−20.814 × 1577.9 − (−4.615) × 839.5)/(2 × 50.48) = 2.87 N/m, and likewise f_yy = 1.10 and f_xy = 0.00. Its principal values are 1.10 and 2.87 N/m. A positive value means that the face would shrink, and each is the mean of the slab's two sides.

At point 3, one step from the lowest, the slab's stress was:

```
  Direction    XX          YY          ZZ          XY          YZ          ZX
  in kB     -21.76793   -10.47471    -2.84271     0.00000    -0.05935     0.00000
```

That step changes a principal value by at most 0.16 N/m.

The error bar of this face's principal stresses, in N/m, is 0.162 for the last step. It leaves out the mesh, the thickness and the held atoms.

By Tersoff and Hamann's rule, an STM's current follows the density of the states between the Fermi level and the bias, at the tip. The tip is set to follow the density that those states have on average 2.5 Å above the outermost atom, or 8 times their largest near 5 Å if that is more. From VASP's partial densities the program returned:

| States | Window on the slab's zero (eV) | Levels in it | Density followed (e/Å³) | Lowest and highest tip (Å) | Corrugation (Å) |
| --- | --- | --- | --- | --- | --- |
| filled | 0.46 to 0.97 | 26 | 7.13e−05 | −0.01 and 2.17 | at least 2.18 |
| empty | 2.19 to 2.70 | 12 | 8.60e−05 | 0.06 and 3.26 | at least 3.20 |

The tip is kept between −2.0 and 5 Å. An image that rests on few levels depends on the k-mesh. A crystal with a gap would have to be doped, or be a thin film on a conductor, to be imaged.

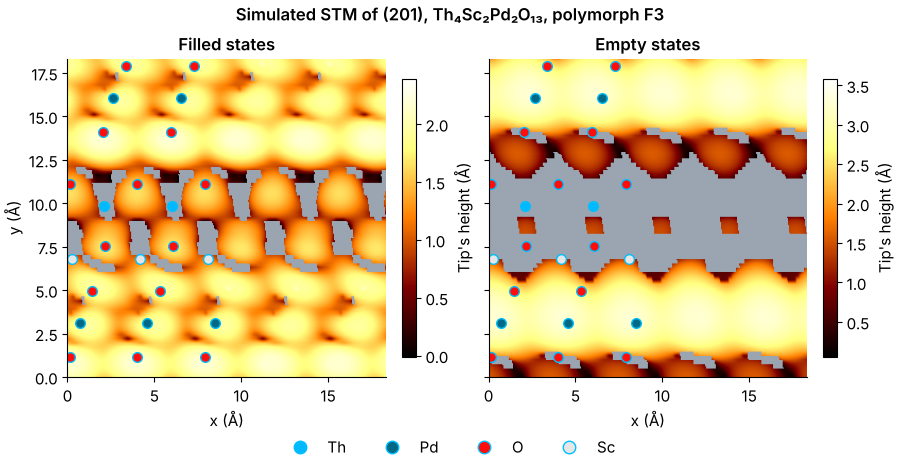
The (201) slab's upper side in a simulated constant-current STM, from its filled and empty states within 0.5 eV of the gap. Heights are from the outermost atom, and the atoms within 1.2 Å of that are marked in the left half. In the grey areas the tip came within 1.5 Å of an atom, or within 0.15 Å of its lowest allowed height, before it reached that current, and gaps of under about 1 Å between such areas are grey too.

#### The (110) face

The slab has 63 atoms in 3 repeats of the crystal, and as cut is 10.9 Å thick between its outermost atoms, with 15.6 Å of vacuum. Its surface cell is 8.610 by 8.660 Å at 98.6°, with an area of 73.73 Å², and its k-mesh is 2×2×1. The cut breaks 8 Th–O bonds and 3 Sc–O bonds in each surface cell. For speed the projectors are applied in real space, here and in the crystal's run. Its two sides differ, so a dipole correction is applied, and the energy is the mean of the two. The 21 atoms nearest the middle are held.

The crystal itself is calculated first, in a cell with the same surface vectors and a 2×2×5 mesh, so that errors of the mesh cancel. VASP printed:

```
  FREE ENERGIE OF THE ION-ELECTRON SYSTEM (eV)
  ---------------------------------------------------
  free  energy   TOTEN  =      -508.36617526 eV

  energy  without entropy=     -508.36617526  energy(sigma->0) =     -508.36617526

 POSITION                                       TOTAL-FORCE (eV/Angst)
 -----------------------------------------------------------------------------------
      3.82070      4.55975      2.25420         0.001401      0.000302     -0.000321
      0.93192      3.61547      3.55189        -0.001111     -0.000258     -0.000925
      6.64356      4.08189      3.06556        -0.000796     -0.000120      0.003420
     -1.37120      8.11946      3.43614        -0.000442     -0.002595      0.000661
      6.00850      0.03832      2.86567         0.000065      0.002538      0.000959
      1.53204      5.69085      2.03414         0.000430     -0.001090      0.000869
      4.62140      6.69349      0.74057         0.001757     -0.001868     -0.001789
      7.27496      6.19433      1.37400         0.000720     -0.003089      0.000715
      3.98338      2.59971      0.49276        -0.000786      0.001036      0.000661
      3.40412      0.77420      2.31189        -0.000208      0.002213     -0.000798
      6.85538      2.09695      1.13227        -0.001010      0.003046      0.000529
      2.10460      7.51535      0.24381         0.000573     -0.002158     -0.000771
      0.91368      1.60004      1.70182        -0.000817      0.002010     -0.002252
      2.61317      2.72710      2.29142         0.000836     -0.001962      0.000940
      2.85375      5.55613      0.44400        -0.001196      0.001908      0.000604
      5.38049      3.41774      1.66809         0.000305     -0.006159     -0.001522
     -0.22724      4.81806      2.41576         0.000302      0.006251     -0.001086
     -0.87998      1.82817      3.34571        -0.000996     -0.001967      0.000629
      0.38339      7.82882      1.82600        -0.000501      0.000392     -0.000977
      5.13915      0.46282      0.67030         0.000886     -0.000334     -0.000680
      5.50996      6.32851      2.98754         0.000586      0.001905      0.001133
 -----------------------------------------------------------------------------------
    total drift:                                0.000863      0.000833      0.002784
```

Its 21 atoms have −508.3662 eV, or −24.20791 eV each, and its largest force is 0.006 eV/Å. Those leftover forces are taken off the slab's, and the work that they do is added back to its energy, so that only the face moves the atoms.

The slab's point 1:

```
       N       E                     dE             d eps       ncg     rms          rms(c)
DAV:   1    -0.151260947129E+04   -0.15126E+04   -0.23685E+01  4472   0.183E+01    0.968E+00
DAV:   2    -0.151267614557E+04   -0.66674E-01   -0.46010E+00  5224   0.112E+01    0.992E+00
DAV:   3    -0.151262329626E+04    0.52849E-01   -0.60723E-01  5504   0.310E+00    0.794E+00
DAV:   4    -0.151226098406E+04    0.36231E+00   -0.89460E-01  4960   0.366E+00    0.343E+00
DAV:   5    -0.151223746538E+04    0.23519E-01   -0.26983E-01  5160   0.222E+00    0.167E+00
DAV:   6    -0.151222336883E+04    0.14097E-01   -0.49434E-02  5392   0.854E-01    0.130E+00
DAV:   7    -0.151219763439E+04    0.25734E-01   -0.59738E-02  4656   0.881E-01    0.623E-01
DAV:   8    -0.151220071720E+04   -0.30828E-02   -0.30644E-02  5032   0.642E-01    0.623E-01
DAV:   9    -0.151220240717E+04   -0.16900E-02   -0.77696E-03  5472   0.346E-01    0.408E-01
DAV:  10    -0.151220284749E+04   -0.44032E-03   -0.46833E-03  5104   0.288E-01    0.246E-01
DAV:  11    -0.151220472325E+04   -0.18758E-02   -0.17578E-03  4992   0.154E-01    0.139E-01
DAV:  12    -0.151220586539E+04   -0.11421E-02   -0.63156E-04  4696   0.905E-02    0.102E-01
DAV:  13    -0.151220726490E+04   -0.13995E-02   -0.65536E-04  4360   0.876E-02    0.806E-02
DAV:  14    -0.151220900683E+04   -0.17419E-02   -0.75206E-04  4576   0.835E-02    0.509E-02
DAV:  15    -0.151221040440E+04   -0.13976E-02   -0.80502E-04  4528   0.750E-02    0.420E-02
DAV:  16    -0.151221140794E+04   -0.10035E-02   -0.52404E-04  4240   0.639E-02    0.239E-02
DAV:  17    -0.151221165611E+04   -0.24816E-03   -0.13893E-04  3200   0.496E-02    0.296E-02
DAV:  18    -0.151221197145E+04   -0.31534E-03   -0.20846E-04  3680   0.419E-02    0.222E-02
DAV:  19    -0.151221207036E+04   -0.98915E-04   -0.99775E-05  3032   0.411E-02    0.173E-02
DAV:  20    -0.151221210311E+04   -0.32749E-04   -0.37929E-05  2432   0.339E-02    0.105E-02
DAV:  21    -0.151221210214E+04    0.97482E-06   -0.51254E-05  2600   0.312E-02
   1 F= -.15122121E+04 E0= -.15122121E+04  d E =-.713564E-35

  FREE ENERGIE OF THE ION-ELECTRON SYSTEM (eV)
  ---------------------------------------------------
  free  energy   TOTEN  =     -1512.21210214 eV

  energy  without entropy=    -1512.21210214  energy(sigma->0) =    -1512.21210214

 dipolmoment           0.000000      0.000000     -0.418620 electrons x Angstroem

 POSITION                                       TOTAL-FORCE (eV/Angst)
 -----------------------------------------------------------------------------------
      2.04824      7.53553      7.79059        -0.021047     -0.076798     -0.118720
      3.73861      2.73811      8.18455        -0.114201     -0.113284     -0.099456
      4.53756      6.94381      8.42215        -0.137202     -0.122749     -0.011745
      6.62279      2.08329      8.69436        -0.035189     -0.105893     -0.045793
      7.33282      6.23843      8.99029         0.047798      0.133295     -0.099988
      0.93427      1.46550      9.40263         0.005542     -0.000729     -0.015230
      1.51278      5.67315      9.62333         0.049333      0.174008     -0.058787
      3.82454      4.71185      9.93623        -0.163061      0.160249     -0.004127
      3.41876      0.73234      9.90240        -0.196316     -0.073534     -0.039275
      5.95706      0.11923     10.42031         0.110749     -0.044868      0.065405
      6.62122      4.08860     10.62366         0.041804      0.023045      0.065576
      7.21418      8.10078     11.05035        -0.040862     -0.036405     -0.042368
      0.90285      3.61423     11.14041         0.078534     -0.085977      0.085021
      1.22164      7.38184     11.60569        -0.320796      0.052373     -0.255786
      3.10043      2.46620     11.85464         0.065305     -0.068611      0.439745
      3.73844      6.55998     12.10246         0.062629      0.297018      0.480896
      5.97242      1.96345     12.49416        -0.095091      0.072459      0.265377
      6.39200      6.06082     12.73588         0.115169     -0.124710      0.544916
      0.03072      1.46653     13.06370        -0.006013     -0.002321      0.340970
      0.64908      5.55734     13.39602        -0.079206      0.108054      0.465703
      2.93774      4.42624     13.61608        -0.029150      0.185832      0.224606
      2.52117      0.64069     13.67377        -0.046189      0.143448      0.739173
      3.83080      8.46753     14.22756        -0.186691      0.037001      0.787696
      5.76060      3.94838     14.42744        -0.020670      0.104927      0.183939
      6.35596      7.98595     14.79802         0.267222     -0.549054      0.725684
      0.04896      3.48196     14.91377         0.327841     -0.416787      0.804711
      0.38457      7.29536     15.43058        -0.046274      0.056920      0.314771
      2.27696      2.41256     15.64726         0.000016     -0.063350      0.218347
      2.88663      6.44380     15.94722        -0.025932      0.025221      0.222205
      5.09727      1.85080     16.35049        -0.142649      0.004679      0.184148
      5.48932      5.91144     16.59189         0.179853     -0.086016      0.223972
      7.65830      1.22659     16.75710         0.131884     -0.081572      0.306294
     -0.37471      5.42960     17.01905        -0.046360      0.072339      0.212328
      2.06639      4.32110     17.44787         0.012100      0.012975      0.057072
      1.47394      0.67873     17.51954        -0.019038     -0.029946     -0.014525
      3.02097      8.27445     18.00136         0.154047      0.107471      0.061380
      4.84445      3.79636     18.41112         0.099149      0.034516      0.067462
      5.54646      7.84123     18.58602        -0.014135     -0.068598      0.004035
      7.69578      3.00982     18.55468        -0.036366     -0.014776      0.047223
      2.99218      5.77361      8.28804         0.090982     -0.235061      0.238493
      2.51540      2.65929      9.90529         0.056947      0.138438     -0.123980
      1.97079      5.42262     11.80589         0.378324     -0.140903     -0.263567
      1.73021      2.59359     13.65331        -0.045567     -0.080500     -0.875989
      1.06199      5.30600     15.60053        -0.036648     -0.056936     -0.266065
      0.72195      2.52243     17.23260         0.016780      0.120765     -0.082004
      5.25572      3.45546      9.29178        -0.018263      0.047161     -0.108372
     -0.25450      4.83267     10.00678         0.032320     -0.054770      0.056126
      4.49753      3.28423     13.02998         0.094114     -0.144170     -0.121780
      7.49991      4.68455     13.77765        -0.312089      0.222588     -0.183281
      3.62280      3.19128     16.92937        -0.100882     -0.136956     -0.170456
      6.60442      4.47701     17.66396         0.010957      0.238152     -0.207249
      4.99026      0.57178      8.33745         0.225821      0.068156     -0.224131
      0.33844      7.80984      9.39848        -0.014602      0.070038      0.040744
      5.57121      6.39093     10.49254        -0.091938     -0.166656     -0.031335
      7.71526      1.83207     10.79130        -0.080597      0.173485     -0.047598
      4.25619      0.32931     12.03219         0.365585     -0.102057      0.509893
     -0.49957      7.69531     13.18788        -0.136897      0.344647     -0.618384
      4.62700      6.19500     14.34943         0.093890      0.081482     -1.665573
      6.84718      1.69466     14.70759        -0.493874      0.005509     -2.579832
      3.31358      0.26951     15.90660         0.074768     -0.066162     -0.699074
      7.26834      7.56023     16.98238         0.135134      0.000580     -0.362868
      3.80315      6.18324     17.99066        -0.207083     -0.231010      0.192586
      6.03043      1.41561     18.33979         0.036284      0.264326      0.260845
 -----------------------------------------------------------------------------------
    total drift:                               -0.009295      0.000909     -0.020946
```

The slab's point 2:

```
       N       E                     dE             d eps       ncg     rms          rms(c)
DAV:   1    -0.150605513242E+04   -0.15061E+04   -0.36844E+02  3800   0.828E+01    0.156E+01
DAV:   2    -0.151190698243E+04   -0.58519E+01   -0.58050E+01  4816   0.364E+01    0.485E+00
DAV:   3    -0.151228701329E+04   -0.38003E+00   -0.39331E+00  5440   0.833E+00    0.454E+00
DAV:   4    -0.151230312543E+04   -0.16112E-01   -0.34637E-01  5472   0.275E+00    0.383E+00
DAV:   5    -0.151228121079E+04    0.21915E-01   -0.15473E-01  5088   0.203E+00    0.147E+00
DAV:   6    -0.151229334194E+04   -0.12131E-01   -0.10612E-01  5000   0.110E+00    0.795E-01
DAV:   7    -0.151229198326E+04    0.13587E-02   -0.19016E-02  5344   0.623E-01    0.703E-01
DAV:   8    -0.151229178334E+04    0.19992E-03   -0.65307E-03  5288   0.298E-01    0.510E-01
DAV:   9    -0.151229022245E+04    0.15609E-02   -0.80767E-03  5280   0.408E-01    0.284E-01
DAV:  10    -0.151229035876E+04   -0.13631E-03   -0.20246E-03  5152   0.212E-01    0.147E-01
DAV:  11    -0.151229050822E+04   -0.14946E-03   -0.12622E-03  5160   0.145E-01    0.951E-02
DAV:  12    -0.151229052542E+04   -0.17202E-04   -0.42029E-04  4904   0.950E-02    0.802E-02
DAV:  13    -0.151229055704E+04   -0.31614E-04   -0.24190E-05  2328   0.369E-02    0.602E-02
DAV:  14    -0.151229082933E+04   -0.27229E-03   -0.42521E-04  4544   0.890E-02    0.528E-02
DAV:  15    -0.151229081851E+04    0.10817E-04   -0.92619E-05  3312   0.613E-02
   1 F= -.15122908E+04 E0= -.15122908E+04  d E =-.170330E-13

  FREE ENERGIE OF THE ION-ELECTRON SYSTEM (eV)
  ---------------------------------------------------
  free  energy   TOTEN  =     -1512.29081851 eV

  energy  without entropy=    -1512.29081851  energy(sigma->0) =    -1512.29081851

 dipolmoment           0.000000      0.000000     -0.334032 electrons x Angstroem
```

The slab's point 3, which is its lowest:

```
       N       E                     dE             d eps       ncg     rms          rms(c)
DAV:   1    -0.151212139716E+04   -0.15121E+04   -0.97390E+00  3616   0.144E+01    0.170E+00
DAV:   2    -0.151228686523E+04   -0.16547E+00   -0.16059E+00  4856   0.612E+00    0.681E-01
DAV:   3    -0.151229467875E+04   -0.78135E-02   -0.84879E-02  5456   0.128E+00    0.691E-01
DAV:   4    -0.151229495000E+04   -0.27125E-03   -0.79549E-03  5456   0.449E-01    0.581E-01
DAV:   5    -0.151229395481E+04    0.99519E-03   -0.46181E-03  5064   0.424E-01    0.222E-01
DAV:   6    -0.151229440610E+04   -0.45129E-03   -0.46712E-03  5096   0.241E-01    0.147E-01
DAV:   7    -0.151229440075E+04    0.53463E-05   -0.11264E-03  4776   0.134E-01    0.144E-01
DAV:   8    -0.151229437315E+04    0.27599E-04   -0.16650E-04  3800   0.600E-02    0.122E-01
DAV:   9    -0.151229429255E+04    0.80601E-04   -0.48755E-04  4488   0.101E-01    0.662E-02
DAV:  10    -0.151229429466E+04   -0.21025E-05   -0.11968E-04  3384   0.570E-02
   1 F= -.15122943E+04 E0= -.15122943E+04  d E =-.476772E-56

  FREE ENERGIE OF THE ION-ELECTRON SYSTEM (eV)
  ---------------------------------------------------
  free  energy   TOTEN  =     -1512.29429466 eV

  energy  without entropy=    -1512.29429466  energy(sigma->0) =    -1512.29429466

 dipolmoment           0.000000      0.000000     -0.384366 electrons x Angstroem

 POSITION                                       TOTAL-FORCE (eV/Angst)
 -----------------------------------------------------------------------------------
      2.03816      7.50409      7.76644        -0.001570     -0.013777      0.010426
      3.70366      2.71921      8.15323        -0.017437      0.020888      0.011811
      4.50684      6.89163      8.43275         0.000945     -0.008538      0.009475
      6.58644      2.05710      8.66515        -0.000861      0.006251      0.010024
      7.33146      6.24214      8.97723         0.000742      0.001749      0.010548
      0.91736      1.47420      9.39346        -0.003130     -0.000551     -0.001518
      1.49482      5.69898      9.63564         0.002069      0.000689      0.010790
      3.78126      4.68471      9.93853        -0.008860      0.003141      0.016204
      3.40485      0.71907      9.88603        -0.006507     -0.000099      0.017022
      5.95881      0.10270     10.41237         0.001151     -0.000246      0.021972
      6.60534      4.07403     10.59431         0.000120     -0.001297      0.014231
      7.20339      8.09294     11.04124         0.000443     -0.004505      0.016308
      0.90280      3.60963     11.14086         0.004348     -0.005831      0.011417
      1.22164      7.38184     11.60569        -0.330499      0.115251     -0.172544
      3.10043      2.46620     11.85464         0.082872     -0.132255      0.369900
      3.73844      6.55998     12.10246         0.074934      0.261076      0.480642
      5.97242      1.96345     12.49416        -0.106294      0.051136      0.220830
      6.39200      6.06082     12.73588         0.089488     -0.167184      0.510881
      0.03072      1.46653     13.06370        -0.030237     -0.008318      0.281530
      0.64908      5.55734     13.39602        -0.081950      0.126889      0.467522
      2.93774      4.42624     13.61608        -0.015948      0.195864      0.221039
      2.52117      0.64069     13.67377         0.006664      0.135554      0.632809
      3.83080      8.46753     14.22756        -0.178877      0.032495      0.691192
      5.76060      3.94838     14.42744        -0.021270      0.114896      0.171351
      6.35596      7.98595     14.79802         0.233858     -0.480839      0.628454
      0.04896      3.48196     14.91377         0.316749     -0.351391      0.781592
      0.39094      7.30302     15.43941        -0.000316      0.003264      0.021395
      2.27731      2.40484     15.65379         0.006138      0.001078      0.026764
      2.89204      6.44548     15.96655         0.001205     -0.000292      0.020538
      5.10517      1.85022     16.36603        -0.006861      0.007881      0.019454
      5.50600      5.92194     16.61032         0.006691     -0.008393      0.017891
      7.67699      1.23613     16.77512        -0.000976      0.002118      0.012996
     -0.34267      5.45822     17.05375        -0.011386      0.001648      0.012376
      2.08010      4.32114     17.45856         0.007403     -0.005314     -0.001186
      1.49458      0.68260     17.51957         0.002999     -0.001170      0.003050
      3.06387      8.28887     18.00329        -0.000881      0.005939      0.006091
      4.86659      3.81065     18.40123         0.000861      0.001241      0.004464
      5.57099      7.85081     18.60578        -0.002344     -0.000337      0.000162
      7.70873      3.02826     18.56473        -0.005883      0.013684     -0.002436
      2.96967      5.71748      8.30181         0.010498      0.010021     -0.002281
      2.51238      2.65643      9.89580         0.008305      0.003273     -0.011434
      1.97079      5.42262     11.80589         0.331778     -0.141563     -0.270726
      1.73021      2.59359     13.65331        -0.077880     -0.082139     -0.789983
      1.06197      5.31093     15.59825        -0.006429     -0.011927     -0.043031
      0.74165      2.52877     17.24048         0.002837     -0.013293     -0.011567
      5.22619      3.44379      9.25553        -0.002724      0.000929      0.019367
     -0.25993      4.82816     10.00241        -0.004679     -0.006688     -0.007513
      4.49753      3.28423     13.02998         0.076513     -0.141941     -0.120877
      7.49991      4.68455     13.77765        -0.295754      0.209674     -0.160286
      3.62941      3.18615     16.92673        -0.002175      0.000674     -0.012624
      6.62632      4.50476     17.66040        -0.001115     -0.002407     -0.018669
      4.98319      0.52852      8.31336         0.006902      0.004173     -0.017900
      0.32801      7.81691      9.39181         0.004606      0.000590     -0.020473
      5.56366      6.36963     10.48949        -0.008034     -0.025491     -0.043461
      7.69998      1.83509     10.77875        -0.003908      0.020002     -0.041422
      4.25619      0.32931     12.03219         0.299231     -0.124853      0.238902
     -0.49957      7.69531     13.18788        -0.194672      0.374508     -0.656132
      4.62700      6.19500     14.34943         0.170933      0.020617     -1.349115
      6.84718      1.69466     14.70759        -0.335731      0.000901     -2.180594
      3.33891      0.26604     15.87973         0.013162     -0.002849     -0.071284
      7.28308      7.57879     16.98166        -0.001095      0.001100     -0.034452
      3.80830      6.18290     18.01443        -0.010037     -0.000321      0.005962
      6.05256      1.43845     18.36729         0.011876     -0.005388      0.014129
 -----------------------------------------------------------------------------------
    total drift:                               -0.020811     -0.014018     -0.234302
```

For each point the relaxation's driver returned the following. Its force is the largest on a free atom, after the crystal's are taken off.

| Point | Energy (eV) | Work added back (eV) | Largest force (eV/Å) | Surface energy (J/m²) | Expected further fall (J/m²) | Electronic cycles |
| --- | --- | --- | --- | --- | --- | --- |
| 1 | −1512.2121 | −0.0010 | 0.705 | 1.4001 | 0.0102 | 21 |
| 2 | −1512.2908 | −0.0009 | 0.192 | 1.3916 | 0.0005 | 15 |
| 3 | −1512.2943 | −0.0010 | 0.072 | 1.3912 | 0.0001 | 10 |

At the lowest point, γ = (E_slab + W − N e_crystal)/2A = (−1512.2943 + (−0.0010) − 63 × (−24.20791))/(2 × 73.73) = 0.08683 eV/Å², or 1.391 J/m². PET-MAD gave 1.247. The largest force on a held atom is 2.21 eV/Å. The relaxation ends here, since a further step is expected to gain under 0.004 J/m².

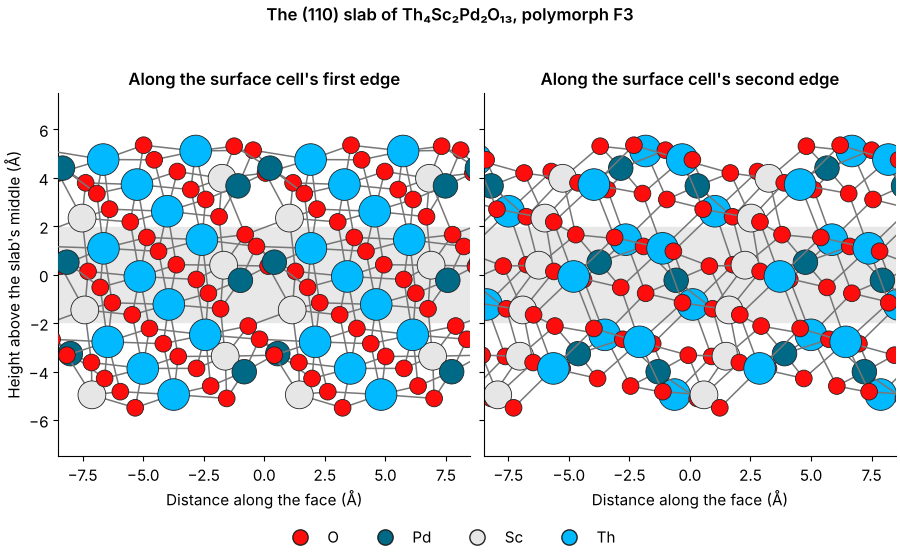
The (110) slab at its lowest point in DFT, seen edge on from two directions, with vacuum above and below. The grey band spans the atoms that were held where the crystal has them.

To test the thickness, the same cut is relaxed in PET-MAD with more repeats and a deeper skin of free atoms, in the cut's own symmetry. It returned:

| Atoms | Thickness (Å) | Energy (eV) | Crystal's energy per atom (eV) | γ (J/m²) |
| --- | --- | --- | --- | --- |
| 63 | 10.90 | −570.5198 | −9.238002 | 1.2468 |
| 84 | 14.70 | −764.6991 | −9.238002 | 1.2271 |
| 105 | 18.49 | −958.7570 | −9.238002 | 1.2206 |

To test the mesh, the first point is run again on 3×3×1, with the crystal on 3×3×6. The crystal's energy and then the slab's:

```
  FREE ENERGIE OF THE ION-ELECTRON SYSTEM (eV)
  ---------------------------------------------------
  free  energy   TOTEN  =      -508.36659994 eV

  energy  without entropy=     -508.36659994  energy(sigma->0) =     -508.36659994

  FREE ENERGIE OF THE ION-ELECTRON SYSTEM (eV)
  ---------------------------------------------------
  free  energy   TOTEN  =     -1512.21349566 eV

  energy  without entropy=    -1512.21349566  energy(sigma->0) =    -1512.21349566
```

With −0.0007 eV of work added back, they give 1.4001 J/m² against 1.4001, a change of 0.0000.

Once relaxed it has O and Th outermost on top and O, Sc and Th below. The atom that moved most is O 39, by 0.36 Å. The atoms are numbered in the order of VASP's output. In the table x and y lie in the face and z is the height above the slab's middle, all in Å. The move is from the atom's place in the crystal, and a positive outward move is away from the middle. Neighbours are counted out to the bonds' cutoffs.

| Atom | x | y | z | Move | Outward | Neighbours in the crystal, as cut and relaxed |
| --- | --- | --- | --- | --- | --- | --- |
| O 1 | 2.038 | 7.504 | −5.493 | 0.080 | +0.044 | 4, 3, 3 |
| O 2 | 3.704 | 2.719 | −5.107 | 0.318 | −0.094 | 4, 3, 3 |
| O 3 | 4.507 | 6.892 | −4.827 | 0.261 | −0.126 | 4, 3, 3 |
| O 4 | 6.586 | 2.057 | −4.595 | 0.274 | +0.033 | 4, 3, 3 |
| O 5 | 7.331 | 6.242 | −4.283 | 0.083 | −0.037 | 4, 3, 3 |
| O 6 | 0.917 | 1.474 | −3.866 | 0.178 | −0.125 | 4, 3, 3 |
| O 7 | 1.495 | 5.699 | −3.624 | 0.052 | −0.035 | 4, 4, 4 |
| O 8 | 3.781 | 4.685 | −3.321 | 0.176 | −0.118 | 4, 4, 4 |
| O 9 | 3.405 | 0.719 | −3.374 | 0.056 | −0.008 | 4, 4, 4 |
| O 10 | 5.959 | 0.103 | −2.847 | 0.084 | +0.019 | 4, 4, 4 |
| O 11 | 6.605 | 4.074 | −2.665 | 0.054 | +0.037 | 4, 4, 4 |
| O 12 | 7.203 | 8.093 | −2.218 | 0.059 | −0.039 | 4, 4, 4 |
| O 13 | 0.903 | 3.610 | −2.119 | 0.037 | −0.023 | 4, 4, 4 |
| O 14 | 1.222 | 7.382 | −1.654 | held |  | 4, 4, 4 |
| O 15 | 3.100 | 2.466 | −1.405 | held |  | 4, 4, 4 |
| O 16 | 3.738 | 6.560 | −1.157 | held |  | 4, 4, 4 |
| O 17 | 5.972 | 1.963 | −0.766 | held |  | 4, 4, 4 |
| O 18 | 6.392 | 6.061 | −0.524 | held |  | 4, 4, 4 |
| O 19 | 0.031 | 1.467 | −0.196 | held |  | 4, 4, 4 |
| O 20 | 0.649 | 5.557 | 0.136 | held |  | 4, 4, 4 |
| O 21 | 2.938 | 4.426 | 0.356 | held |  | 4, 4, 4 |
| O 22 | 2.521 | 0.641 | 0.414 | held |  | 4, 4, 4 |
| O 23 | 3.831 | 8.468 | 0.968 | held |  | 4, 4, 4 |
| O 24 | 5.761 | 3.948 | 1.168 | held |  | 4, 4, 4 |
| O 25 | 6.356 | 7.986 | 1.538 | held |  | 4, 4, 4 |
| O 26 | 0.049 | 3.482 | 1.654 | held |  | 4, 4, 5 |
| O 27 | 0.391 | 7.303 | 2.180 | 0.085 | +0.038 | 4, 4, 4 |
| O 28 | 2.277 | 2.405 | 2.394 | 0.094 | +0.003 | 4, 4, 4 |
| O 29 | 2.892 | 6.445 | 2.707 | 0.080 | +0.068 | 4, 4, 4 |
| O 30 | 5.105 | 1.850 | 3.106 | 0.080 | +0.076 | 4, 4, 4 |
| O 31 | 5.506 | 5.922 | 3.351 | 0.079 | +0.079 | 4, 4, 4 |
| O 32 | 7.677 | 1.236 | 3.515 | 0.152 | −0.084 | 4, 4, 4 |
| O 33 | −0.343 | 5.458 | 3.794 | 0.179 | −0.138 | 4, 3, 3 |
| O 34 | 2.080 | 4.321 | 4.199 | 0.060 | +0.047 | 4, 4, 4 |
| O 35 | 1.495 | 0.683 | 4.260 | 0.232 | +0.050 | 4, 3, 3 |
| O 36 | 3.064 | 8.289 | 4.744 | 0.126 | −0.020 | 4, 3, 3 |
| O 37 | 4.867 | 3.811 | 5.141 | 0.178 | +0.178 | 4, 4, 4 |
| O 38 | 5.571 | 7.851 | 5.346 | 0.099 | +0.012 | 4, 3, 3 |
| O 39 | 7.709 | 3.028 | 5.305 | 0.358 | −0.145 | 4, 3, 3 |
| Sc 40 | 2.970 | 5.717 | −4.958 | 0.353 | −0.292 | 6, 4, 4 |
| Sc 41 | 2.512 | 2.656 | −3.364 | 0.129 | −0.038 | 6, 6, 6 |
| Sc 42 | 1.971 | 5.423 | −1.454 | held |  | 6, 6, 6 |
| Sc 43 | 1.730 | 2.594 | 0.394 | held |  | 6, 6, 6 |
| Sc 44 | 1.062 | 5.311 | 2.339 | 0.034 | −0.003 | 6, 6, 6 |
| Sc 45 | 0.742 | 2.529 | 3.981 | 0.244 | −0.209 | 6, 5, 6 |
| Pd 46 | 5.226 | 3.444 | −4.004 | 0.158 | −0.021 | 4, 4, 4 |
| Pd 47 | −0.260 | 4.828 | −3.257 | 0.040 | −0.020 | 4, 4, 4 |
| Pd 48 | 4.498 | 3.284 | −0.230 | held |  | 4, 4, 4 |
| Pd 49 | 7.500 | 4.685 | 0.518 | held |  | 4, 4, 4 |
| Pd 50 | 3.629 | 3.186 | 3.667 | 0.108 | +0.101 | 4, 4, 4 |
| Pd 51 | 6.626 | 4.505 | 4.401 | 0.099 | +0.087 | 4, 4, 4 |
| Th 52 | 4.983 | 0.529 | −4.946 | 0.186 | −0.077 | 8, 6, 6 |
| Th 53 | 0.328 | 7.817 | −3.868 | 0.057 | 0.000 | 8, 7, 7 |
| Th 54 | 5.564 | 6.370 | −2.770 | 0.093 | +0.064 | 8, 8, 8 |
| Th 55 | 7.700 | 1.835 | −2.481 | 0.137 | +0.133 | 8, 8, 8 |
| Th 56 | 4.256 | 0.329 | −1.228 | held |  | 8, 8, 8 |
| Th 57 | −0.500 | 7.695 | −0.072 | held |  | 8, 8, 8 |
| Th 58 | 4.627 | 6.195 | 1.090 | held |  | 8, 8, 8 |
| Th 59 | 6.847 | 1.695 | 1.448 | held |  | 8, 8, 8 |
| Th 60 | 3.339 | 0.266 | 2.620 | 0.094 | +0.052 | 8, 8, 8 |
| Th 61 | 7.283 | 7.579 | 3.722 | 0.058 | −0.002 | 8, 7, 7 |
| Th 62 | 3.808 | 6.183 | 4.755 | 0.190 | −0.131 | 8, 6, 6 |
| Th 63 | 6.053 | 1.438 | 5.108 | 0.203 | −0.136 | 8, 6, 6 |

These are the cut slab's bonds that have an atom within 2 Å of the outermost ones, with the same pairs of atoms after relaxing.

| Bond | Count | Mean and range as cut (Å) | Relaxed (Å) |
| --- | --- | --- | --- |
| Pd–O | 14 | 2.018 (2.00 to 2.05) | 2.026 (1.99 to 2.09) |
| Sc–O | 14 | 2.183 (2.07 to 2.28) | 2.120 (1.94 to 2.34) |
| Th–O | 40 | 2.425 (2.34 to 2.55) | 2.377 (2.22 to 2.65) |

No surface stress is taken from this slab, since a held atom is under more than 0.5 eV/Å or has lost a neighbour.

By Tersoff and Hamann's rule, an STM's current follows the density of the states between the Fermi level and the bias, at the tip. The tip is set to follow the density that those states have on average 2.5 Å above the outermost atom, or 8 times their largest near 5 Å if that is more. From VASP's partial densities the program returned:

| States | Window on the slab's zero (eV) | Levels in it | Density followed (e/Å³) | Lowest and highest tip (Å) | Corrugation (Å) |
| --- | --- | --- | --- | --- | --- |
| empty | 1.81 to 2.32 | 10 | 9.43e−05 | −0.90 and 3.24 | at least 4.14 |

The tip is kept between −2.0 and 5 Å. An image that rests on few levels depends on the k-mesh. A crystal with a gap would have to be doped, or be a thin film on a conductor, to be imaged.

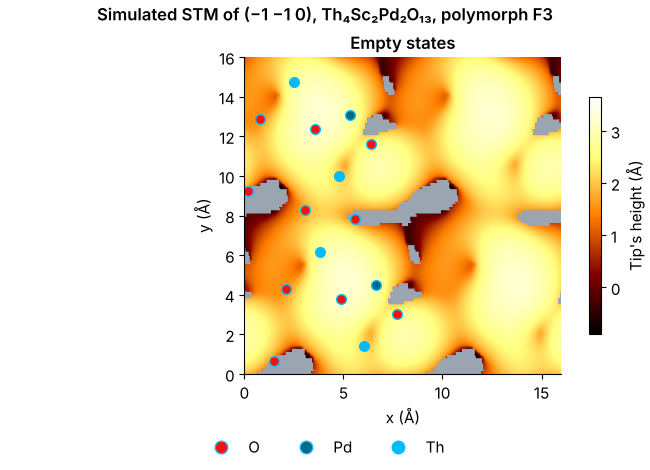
The (110) slab's upper side, which is (−1 −1 0), in a simulated constant-current STM, from its empty states within 0.5 eV of the gap. Heights are from the outermost atom, and the atoms within 1.2 Å of that are marked in the left half. In the grey areas the tip came within 1.5 Å of an atom, or within 0.15 Å of its lowest allowed height, before it reached that current, and gaps of under about 1 Å between such areas are grey too.

### What the slabs give

| Face | DFT (J/m²) | PET-MAD (J/m²) | Ratio | 2γ in DFT (meV/Å²) |
| --- | --- | --- | --- | --- |
| (1 0 −1) | 1.314 | 1.187 | 1.11 | 164.0 |
| (201) | 1.354 | 1.221 | 1.11 | 169.0 |
| (110) | 1.391 | 1.247 | 1.12 | 173.7 |

The errors of (1 0 −1) in J/m² are 0.001 for further relaxation, 0.011 for the thickness and 0.000 for the mesh, which combine as √(0.001² + 0.011² + 0.000²) = 0.011. The errors of (201) in J/m² are 0.001 for further relaxation, 0.007 for the thickness and 0.000 for the mesh, which combine as √(0.001² + 0.007² + 0.000²) = 0.007. The errors of (110) in J/m² are 0.000 for further relaxation, 0.026 for the thickness and 0.000 for the mesh, which combine as √(0.000² + 0.026² + 0.000²) = 0.026. The mesh's was found on (110), and is taken for every face. The error bars cover further relaxation, the thickness and the mesh. They don't cover the functional's own error.

The least work that parts the crystal along (1 0 −1) is that of making two faces, 2γ = 2.628 J/m². A real crack takes more.

### Result

Of the 3 faces calculated in r²SCAN+rVV10, the lowest is (1 0 −1) at 1.31 ± 0.01 J/m², with O and Pd outermost. Its cut breaks 14 Th–O bonds, 6 Pd–O bonds and 4 Sc–O bonds in each surface cell. Making two such faces takes 2γ = 2.63 J/m², or 164 meV/Å². Next come (201) at 1.35 ± 0.01 and (110) at 1.39 ± 0.03 J/m². PET-MAD gives 1.19, 1.22 and 1.25 for these. The error bars cover further relaxation, the thickness and the mesh. They don't cover the functional's own error. In PET-MAD the 13 faces run from 1.19 to 2.18 J/m².

By PET-MAD's energies the equilibrium crystal has the most area on (110) (33% of its area), (1 0 −1) (24%) and (201) (15%), with a mean of 1.25 J/m².

### Limits

The faces are clean, in vacuum and at 0 K, and have the crystal's own composition. A rearrangement that one shake missed, a reconstruction in a larger cell, another termination or adsorbed molecules could lower them. The relaxation of (1 0 −1) ended with forces of up to 0.18 eV/Å. Its next step was expected to gain 0.001 J/m², and later ones could gain more. The two sides of (1 0 −1) differ, so its energy is their mean. The two sides of (110) differ, so its energy is their mean. In PET-MAD an atom moves over 2 Å on (100), which may be a reaction. DFT didn't check that, and the ranking depends on it. Spin–orbit coupling is left out, though it is strong in Th.

Further known sources of error: the slab's atoms that were held still.

## Band edges against the vacuum of Th₄Sc₂Pd₂O₁₃, polymorph F3

### Set-up

The slabs are cut from polymorph F3, in its state F3-1, as DFT relaxed it. The slabs are those of the surface energies, with the same indices.

A crystal's levels have no zero of their own, so a slab ties them to the vacuum. A thin slab's own levels are moved by its faces and by confinement, so the crystal's edges are carried into it instead, by the potential at the cores of the atoms in its middle. The ionisation energy runs from the valence top to the vacuum, and the electron affinity from the conduction bottom. Both depend on the face, through its dipole.

### The crystal

In r²SCAN+rVV10 on a 6×3×3 mesh, VASP printed the potential at each atom's core, and the levels at the k-points of the two edges:

```
 average (electrostatic) potential at core
       1-116.9968       2-116.9967       3-117.5360       4-116.6874       5-116.6874
       6-116.9422       7-116.8808       8-117.2601       9-116.9422      10-116.7971
      11-117.2600      12-116.7971      13-116.8808      14-100.6678      15-100.6678
      16 -96.3161      17 -96.3161      18 -63.7043      19 -63.1070      20 -63.1070
      21 -63.7043

 k-point     8 :       0.5000    0.3333    0.0000
  band No.  band energies     occupation 
     90       5.5083      2.00000
     91       5.5655      2.00000
     92       5.8387      2.00000
     93       8.3832      0.00000
     94       8.6960      0.00000
     95       9.8294      0.00000

 k-point     5 :       0.0000    0.3333    0.0000
  band No.  band energies     occupation 
     90       5.4743      2.00000
     91       5.6065      2.00000
     92       5.7780      2.00000
     93       8.2369      0.00000
     94       8.9064      0.00000
     95      10.0352      0.00000
```

The highest filled level is 5.839 eV and the lowest empty one 8.237, on the crystal's own zero. The band structure of this state, which has more k-points and is given with its DFT results, found its top 0.000 eV above the mesh's, so at 5.839 eV, and a gap of 2.342.

### The (1 0 −1) face

The slab has 126 atoms in 3 repeats of the crystal, and as cut is 12.2 Å thick. No thicker one was run in DFT.

This is VASP's electrostatic energy of an electron, averaged over planes, on the slab's own zero. Each pair is a height above the slab's middle in Å and the energy in eV.

```
−13.41 5.158; −12.91 5.158; −12.41 5.158; −11.91 5.157; −11.41 5.157; −10.91 5.156; −10.41 5.156; −9.91 5.156; −9.41 5.155; −8.91 5.155; −8.41 5.151; −7.91 5.129; −7.41 5.022; −6.91 4.485; −6.41 1.875; −5.91 −1.257; −5.41 −4.539; −4.91 −6.041; −4.41 −8.657; −3.91 −9.245; −3.41 −7.126; −2.91 −5.423; −2.41 −5.057; −1.91 −5.762; −1.41 −5.131; −0.91 −5.778; −0.41 −8.690; 0.09 −9.614; 0.59 −7.489; 1.09 −5.488; 1.59 −5.079; 2.09 −5.855; 2.59 −5.021; 3.09 −5.680; 3.59 −8.374; 4.09 −9.334; 4.59 −7.749; 5.09 −5.518; 5.59 −3.438; 6.09 −0.171; 6.59 3.164; 7.09 4.780; 7.59 5.073; 8.09 5.133; 8.59 5.145; 9.09 5.148; 9.59 5.148; 10.09 5.149; 10.59 5.149; 11.09 5.150; 11.59 5.150; 12.09 5.151; 12.59 5.151; 13.09 5.151; 13.59 5.152
```

The vacuum level, read 1.5 Å from the cell's edge, is 5.158 eV below the slab and 5.151 above it. It changes by 0.001 eV over the next 0.7 Å inward.

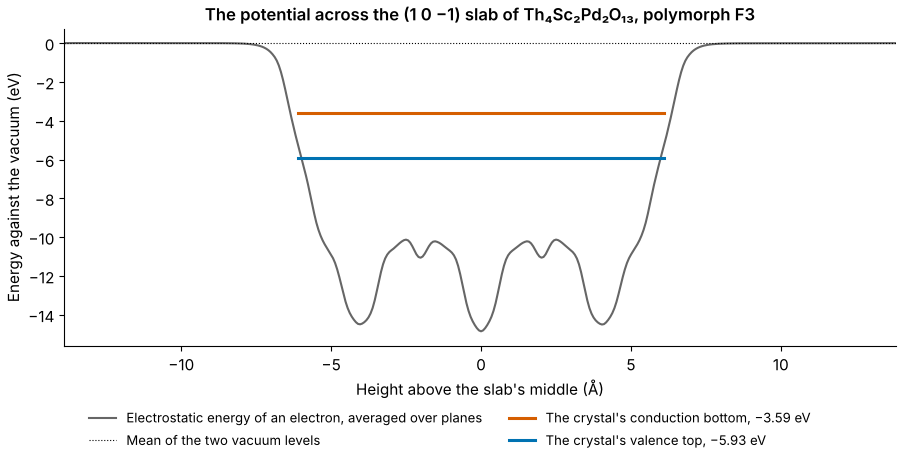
The potential across the (1 0 −1) slab in r²SCAN+rVV10, with the crystal's band edges placed on it.

VASP printed the potential at each atom's core, and the levels at the k-points of the slab's highest filled one and its lowest empty one:

```
 average (electrostatic) potential at core
       1-123.4230       2-122.8275       3-123.1169       4-122.7841       5-123.0790
       6-122.7816       7-122.7884       8-122.9035       9-122.8473      10-123.0089
      11-123.0380      12-123.3639      13-124.1338      14-123.5633      15-123.7417
      16-123.8745      17-123.7510      18-123.3971      19-123.4082      20-123.3728
      21-123.3603      22-123.2678      23-123.2892      24-123.5611      25-123.5617
      26-124.1863      27-124.1717      28-123.5737      29-123.5762      30-123.4911
      31-123.5357      32-123.2661      33-123.5511      34-123.4190      35-123.2849
      36-123.8582      37-123.8505      38-123.5404      39-123.5253      40-123.5438
      41-123.5234      42-123.8652      43-123.8501      44-123.3997      45-123.3048
      46-123.2531      47-123.5535      48-123.4888      49-123.5341      50-123.5716
      51-123.5789      52-124.1957      53-124.1664      54-123.5531      55-123.5801
      56-123.2736      57-123.2961      58-123.3655      59-123.3581      60-123.3950
      61-123.4068      62-123.7522      63-123.8758      64-123.5697      65-123.7472
      66-124.1486      67-123.3796      68-123.0116      69-123.0415      70-122.8476
      71-122.9031      72-122.7904      73-122.7839      74-123.0863      75-122.7929
      76-123.1327      77-122.8411      78-123.4362      79-107.0466      80-107.0840
      81-106.9366      82-107.1538      83-107.2853      84-107.2841      85-107.2832
      86-107.2848      87-106.9385      88-107.1688      89-107.0993      90-107.0641
      91-102.2460      92-103.1340      93-102.9216      94-102.9188      95-102.8990
      96-102.8708      97-102.9017      98-102.8704      99-102.9243     100-102.9238
     101-103.1460     102-102.2604     103 -70.2159     104 -70.2251     105 -70.0065
     106 -70.0150     107 -70.0086     108 -69.9637     109 -70.3984     110 -70.1200
     111 -70.3393     112 -70.2911     113 -69.8142     114 -69.6945     115 -69.8044
     116 -69.6994     117 -70.2909     118 -70.3321     119 -70.1261     120 -70.4044
     121 -70.0089     122 -69.9642     123 -70.0163     124 -70.0093     125 -70.2215
     126 -70.2307

 k-point     2 :       0.3333    0.0000    0.0000
  band No.  band energies     occupation 
    550      -0.4819      2.00000
    551      -0.2307      2.00000
    552      -0.2115      2.00000
    553       0.9134      0.00000
    554       0.9344      0.00000
    555       1.2294      0.00000
```

The potential at each atom's core, in eV, is compared with that at the same site of the crystal. The atoms marked as inner give the shift between the two zeros, and the others show how far the face's influence reaches.

| Atom | Height (Å) | In the slab | In the crystal | Shift | Inner |
| --- | --- | --- | --- | --- | --- |
| O 3 | −6.22 | −123.117 | −116.942 | −6.175 |  |
| O 2 | −6.22 | −122.828 | −116.942 | −5.885 |  |
| Pd 92 | −6.00 | −103.134 | −96.316 | −6.818 |  |
| Pd 91 | −5.80 | −102.246 | −96.316 | −5.930 |  |
| O 1 | −5.71 | −123.423 | −117.536 | −5.887 |  |
| O 5 | −5.47 | −123.079 | −116.881 | −6.198 |  |
| O 4 | −5.44 | −122.784 | −116.881 | −5.903 |  |
| Sc 79 | −5.40 | −107.047 | −100.668 | −6.379 |  |
| Sc 80 | −5.34 | −107.084 | −100.668 | −6.416 |  |
| O 7 | −5.19 | −122.788 | −116.687 | −6.101 |  |
| O 6 | −5.19 | −122.782 | −116.687 | −6.094 |  |
| O 9 | −4.82 | −122.847 | −116.797 | −6.050 |  |
| O 8 | −4.82 | −122.903 | −116.797 | −6.106 |  |
| Th 104 | −4.51 | −70.225 | −63.704 | −6.521 |  |
| O 12 | −4.51 | −123.364 | −116.997 | −6.367 |  |
| Th 103 | −4.51 | −70.216 | −63.704 | −6.512 |  |
| O 10 | −4.37 | −123.009 | −117.260 | −5.749 |  |
| Th 105 | −4.32 | −70.007 | −63.107 | −6.900 |  |
| Th 106 | −4.32 | −70.015 | −63.107 | −6.908 |  |
| O 11 | −4.29 | −123.038 | −117.260 | −5.778 |  |
| O 13 | −4.26 | −124.134 | −116.997 | −7.137 |  |
| O 14 | −3.84 | −123.563 | −116.997 | −6.567 |  |
| Th 107 | −3.84 | −70.009 | −63.107 | −6.902 |  |
| Th 108 | −3.83 | −69.964 | −63.107 | −6.857 |  |
| O 15 | −3.83 | −123.742 | −116.997 | −6.745 |  |
| O 17 | −3.67 | −123.751 | −117.260 | −6.491 |  |
| O 16 | −3.66 | −123.874 | −117.260 | −6.614 |  |
| Th 110 | −3.62 | −70.120 | −63.704 | −6.416 |  |
| Th 109 | −3.53 | −70.398 | −63.704 | −6.694 |  |
| O 18 | −3.36 | −123.397 | −116.797 | −6.600 |  |
| O 19 | −3.36 | −123.408 | −116.797 | −6.611 |  |
| O 20 | −2.88 | −123.373 | −116.687 | −6.685 |  |
| O 21 | −2.83 | −123.360 | −116.687 | −6.673 |  |
| Sc 82 | −2.83 | −107.154 | −100.668 | −6.486 |  |
| Sc 81 | −2.78 | −106.937 | −100.668 | −6.269 |  |
| O 22 | −2.73 | −123.268 | −116.881 | −6.387 |  |
| O 23 | −2.67 | −123.289 | −116.881 | −6.408 |  |
| O 24 | −2.19 | −123.561 | −116.942 | −6.619 | yes |
| O 25 | −2.19 | −123.562 | −116.942 | −6.620 | yes |
| Pd 93 | −2.16 | −102.922 | −96.316 | −6.605 | yes |
| Pd 94 | −2.16 | −102.919 | −96.316 | −6.603 | yes |
| O 26 | −2.03 | −124.186 | −117.536 | −6.650 | yes |
| O 27 | −2.03 | −124.172 | −117.536 | −6.636 | yes |
| Pd 95 | −1.91 | −102.899 | −96.316 | −6.583 | yes |
| Pd 96 | −1.91 | −102.871 | −96.316 | −6.555 | yes |
| O 28 | −1.87 | −123.574 | −116.942 | −6.632 | yes |
| O 29 | −1.87 | −123.576 | −116.942 | −6.634 | yes |
| O 30 | −1.40 | −123.491 | −116.881 | −6.610 | yes |
| O 31 | −1.40 | −123.536 | −116.881 | −6.655 | yes |
| Sc 83 | −1.26 | −107.285 | −100.668 | −6.618 | yes |
| Sc 84 | −1.26 | −107.284 | −100.668 | −6.616 | yes |
| O 32 | −1.20 | −123.266 | −116.687 | −6.579 | yes |
| O 33 | −1.20 | −123.551 | −116.687 | −6.864 | yes |
| O 34 | −0.72 | −123.419 | −116.797 | −6.622 | yes |
| O 35 | −0.72 | −123.285 | −116.797 | −6.488 | yes |
| Th 111 | −0.48 | −70.339 | −63.704 | −6.635 | yes |
| Th 112 | −0.48 | −70.291 | −63.704 | −6.587 | yes |
| O 36 | −0.34 | −123.858 | −117.260 | −6.598 | yes |
| O 37 | −0.34 | −123.850 | −117.260 | −6.590 | yes |
| Th 113 | −0.25 | −69.814 | −63.107 | −6.707 | yes |
| Th 114 | −0.25 | −69.695 | −63.107 | −6.588 | yes |
| O 38 | −0.22 | −123.540 | −116.997 | −6.544 | yes |
| O 39 | −0.22 | −123.525 | −116.997 | −6.529 | yes |
| O 40 | 0.22 | −123.544 | −116.997 | −6.547 | yes |
| O 41 | 0.22 | −123.523 | −116.997 | −6.527 | yes |
| Th 115 | 0.25 | −69.804 | −63.107 | −6.697 | yes |
| Th 116 | 0.25 | −69.699 | −63.107 | −6.592 | yes |
| O 42 | 0.34 | −123.865 | −117.260 | −6.605 | yes |
| O 43 | 0.34 | −123.850 | −117.260 | −6.590 | yes |
| Th 117 | 0.48 | −70.291 | −63.704 | −6.587 | yes |
| Th 118 | 0.48 | −70.332 | −63.704 | −6.628 | yes |
| O 44 | 0.72 | −123.400 | −116.797 | −6.603 | yes |
| O 45 | 0.72 | −123.305 | −116.797 | −6.508 | yes |
| O 46 | 1.20 | −123.253 | −116.687 | −6.566 | yes |
| O 47 | 1.20 | −123.553 | −116.687 | −6.866 | yes |
| Sc 85 | 1.26 | −107.283 | −100.668 | −6.615 | yes |
| Sc 86 | 1.26 | −107.285 | −100.668 | −6.617 | yes |
| O 48 | 1.40 | −123.489 | −116.881 | −6.608 | yes |
| O 49 | 1.40 | −123.534 | −116.881 | −6.653 | yes |
| O 50 | 1.87 | −123.572 | −116.942 | −6.629 | yes |
| O 51 | 1.87 | −123.579 | −116.942 | −6.637 | yes |
| Pd 97 | 1.91 | −102.902 | −96.316 | −6.586 | yes |
| Pd 98 | 1.91 | −102.870 | −96.316 | −6.554 | yes |
| O 52 | 2.03 | −124.196 | −117.536 | −6.660 | yes |
| O 53 | 2.03 | −124.166 | −117.536 | −6.630 | yes |
| Pd 99 | 2.16 | −102.924 | −96.316 | −6.608 | yes |
| Pd 100 | 2.16 | −102.924 | −96.316 | −6.608 | yes |
| O 54 | 2.19 | −123.553 | −116.942 | −6.611 | yes |
| O 55 | 2.19 | −123.580 | −116.942 | −6.638 | yes |
| O 57 | 2.67 | −123.296 | −116.881 | −6.415 |  |
| O 56 | 2.73 | −123.274 | −116.881 | −6.393 |  |
| Sc 87 | 2.78 | −106.939 | −100.668 | −6.271 |  |
| O 59 | 2.83 | −123.358 | −116.687 | −6.671 |  |
| Sc 88 | 2.84 | −107.169 | −100.668 | −6.501 |  |
| O 58 | 2.88 | −123.365 | −116.687 | −6.678 |  |
| O 61 | 3.36 | −123.407 | −116.797 | −6.610 |  |
| O 60 | 3.36 | −123.395 | −116.797 | −6.598 |  |
| Th 120 | 3.53 | −70.404 | −63.704 | −6.700 |  |
| Th 119 | 3.62 | −70.126 | −63.704 | −6.422 |  |
| O 63 | 3.66 | −123.876 | −117.260 | −6.616 |  |
| O 62 | 3.67 | −123.752 | −117.260 | −6.492 |  |
| O 65 | 3.83 | −123.747 | −116.997 | −6.751 |  |
| Th 122 | 3.83 | −69.964 | −63.107 | −6.857 |  |
| Th 121 | 3.84 | −70.009 | −63.107 | −6.902 |  |
| O 64 | 3.84 | −123.570 | −116.997 | −6.573 |  |
| O 66 | 4.26 | −124.149 | −116.997 | −7.152 |  |
| O 69 | 4.29 | −123.041 | −117.260 | −5.781 |  |
| Th 123 | 4.32 | −70.016 | −63.107 | −6.909 |  |
| Th 124 | 4.32 | −70.009 | −63.107 | −6.902 |  |
| O 68 | 4.37 | −123.012 | −117.260 | −5.752 |  |
| Th 125 | 4.51 | −70.222 | −63.704 | −6.517 |  |
| O 67 | 4.51 | −123.380 | −116.997 | −6.383 |  |
| Th 126 | 4.51 | −70.231 | −63.704 | −6.526 |  |
| O 71 | 4.82 | −122.903 | −116.797 | −6.106 |  |
| O 70 | 4.82 | −122.848 | −116.797 | −6.050 |  |
| O 73 | 5.19 | −122.784 | −116.687 | −6.097 |  |
| O 72 | 5.19 | −122.790 | −116.687 | −6.103 |  |
| Sc 89 | 5.34 | −107.099 | −100.668 | −6.431 |  |
| Sc 90 | 5.41 | −107.064 | −100.668 | −6.396 |  |
| O 75 | 5.44 | −122.793 | −116.881 | −5.912 |  |
| O 74 | 5.48 | −123.086 | −116.881 | −6.206 |  |
| O 78 | 5.71 | −123.436 | −117.536 | −5.900 |  |
| Pd 102 | 5.80 | −102.260 | −96.316 | −5.944 |  |
| Pd 101 | 6.00 | −103.146 | −96.316 | −6.830 |  |
| O 77 | 6.21 | −122.841 | −116.942 | −5.899 |  |
| O 76 | 6.22 | −123.133 | −116.942 | −6.191 |  |

The 52 inner atoms' mean shift is −6.614 eV, with a scatter of 0.065 about a slope that, if it went on, would drop 0.00 eV from the middle to a side.

So the crystal's valence top lies at 5.839 + (−6.614) = −0.775 eV on the slab's zero. The ionisation energy is 5.155 − (−0.775) = 5.929 eV, as the mean of 5.93 below and 5.93 above. The electron affinity is that less the gap, 5.929 − 2.342 = 3.587 eV.

At each point of the relaxation the driver returned the mean vacuum level and the held cores' mean potential, in eV.

| Point | Vacuum | Cores | Difference |
| --- | --- | --- | --- |
| 1 | 5.084 | −110.771 | 115.855 |
| 2 | 5.176 | −110.979 | 116.155 |
| 3 | 5.135 | −110.887 | 116.022 |
| 4 | 5.154 | −110.934 | 116.088 |

For both energies the error in eV is 0.065 for the inner cores' scatter, 0.002 for the field inside, 0.066 for the last step of the relaxation and 0.017 for the mesh, which combine as √(0.065² + 0.002² + 0.066² + 0.017²) = 0.094, with the mesh's taken from (110). The slab's highest filled level lies 0.56 eV above the crystal's valence top. Within the atoms' spheres it is 54% Pd d and 39% O p, with 93% on the 40% of the atoms that lie within 2.5 Å of the outermost. The slab's lowest empty level lies 0.65 eV below the crystal's conduction bottom. Within the atoms' spheres it is 55% Pd d, 37% O p and 2% Sc d, with 94% on the 40% of the atoms that lie within 2.5 Å of the outermost.

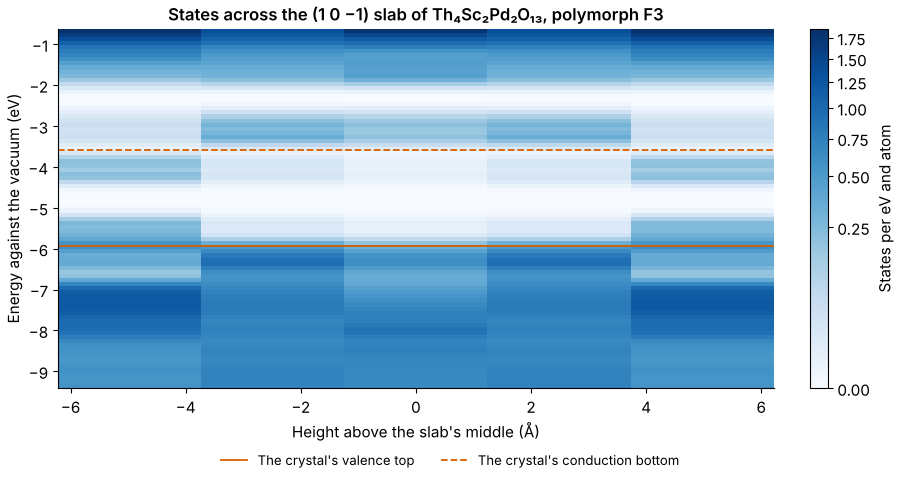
The density of states in slices across the (1 0 −1) slab in r²SCAN+rVV10, counting only what lies within the atoms' spheres, with each atom shared between its two nearest slices. It comes from a 3×1×1 mesh with each level broadened by a Gaussian of 0.1 eV, so edges are blurred and a wide band can show false dips. The colour scale is stretched at its low end, so that faint states show.

These are the states per eV and atom near the edges, by slices of height in Å. Energies are in eV from the crystal's valence top.

| Energy | −6.2 to −3.7 | −3.7 to −1.2 | −1.2 to 1.2 | 1.2 to 3.7 | 3.7 to 6.2 |
| --- | --- | --- | --- | --- | --- |
| −2.44 | 0.589 | 0.673 | 0.723 | 0.672 | 0.586 |
| −2.24 | 0.778 | 0.687 | 0.784 | 0.686 | 0.790 |
| −2.04 | 0.950 | 0.752 | 0.886 | 0.752 | 0.945 |
| −1.84 | 0.984 | 0.688 | 0.761 | 0.691 | 0.987 |
| −1.64 | 1.141 | 0.781 | 0.744 | 0.780 | 1.140 |
| −1.44 | 1.220 | 0.802 | 0.646 | 0.805 | 1.228 |
| −1.24 | 1.197 | 0.763 | 0.548 | 0.760 | 1.190 |
| −1.04 | 0.994 | 0.684 | 0.443 | 0.687 | 0.984 |
| −0.84 | 0.368 | 0.576 | 0.356 | 0.578 | 0.353 |
| −0.64 | 0.179 | 0.607 | 0.384 | 0.608 | 0.188 |
| −0.44 | 0.362 | 0.933 | 0.596 | 0.934 | 0.367 |
| −0.24 | 0.340 | 0.814 | 0.558 | 0.812 | 0.353 |
| −0.04 | 0.596 | 0.506 | 0.311 | 0.504 | 0.609 |
| 0.16 | 0.375 | 0.120 | 0.064 | 0.116 | 0.363 |
| 0.36 | 0.255 | 0.014 | 0.003 | 0.013 | 0.242 |
| 0.56 | 0.261 | 0.016 | 0.005 | 0.015 | 0.248 |
| 0.76 | 0.028 | 0.002 | 0.000 | 0.001 | 0.019 |
| 0.96 | 0.000 | 0.000 | 0.000 | 0.000 | 0.000 |
| 1.16 | 0.000 | 0.000 | 0.000 | 0.000 | 0.000 |
| 1.36 | 0.000 | 0.000 | 0.000 | 0.000 | 0.001 |
| 1.56 | 0.068 | 0.007 | 0.001 | 0.010 | 0.091 |
| 1.76 | 0.217 | 0.023 | 0.004 | 0.021 | 0.200 |
| 1.96 | 0.196 | 0.018 | 0.003 | 0.020 | 0.211 |
| 2.16 | 0.093 | 0.008 | 0.001 | 0.007 | 0.071 |
| 2.36 | 0.002 | 0.014 | 0.009 | 0.014 | 0.002 |
| 2.56 | 0.026 | 0.213 | 0.136 | 0.219 | 0.026 |
| 2.76 | 0.037 | 0.283 | 0.177 | 0.280 | 0.037 |
| 2.96 | 0.044 | 0.291 | 0.214 | 0.290 | 0.043 |
| 3.16 | 0.017 | 0.112 | 0.088 | 0.110 | 0.016 |
| 3.36 | 0.001 | 0.007 | 0.006 | 0.007 | 0.001 |
| 3.56 | 0.000 | 0.000 | 0.000 | 0.000 | 0.000 |
| 3.76 | 0.001 | 0.002 | 0.003 | 0.002 | 0.002 |
| 3.96 | 0.068 | 0.095 | 0.139 | 0.098 | 0.073 |
| 4.16 | 0.257 | 0.308 | 0.443 | 0.309 | 0.264 |
| 4.36 | 0.354 | 0.338 | 0.430 | 0.339 | 0.359 |
| 4.56 | 0.593 | 0.456 | 0.451 | 0.458 | 0.609 |
| 4.76 | 0.776 | 0.578 | 0.564 | 0.585 | 0.774 |

### The (201) face

The slab has 63 atoms in 3 repeats of the crystal, and as cut is 15.6 Å thick. No thicker one was run in DFT.

This is VASP's electrostatic energy of an electron, averaged over planes, on the slab's own zero. Each pair is a height above the slab's middle in Å and the energy in eV.

```
−15.13 5.986; −14.63 5.986; −14.13 5.986; −13.63 5.986; −13.13 5.986; −12.63 5.986; −12.13 5.986; −11.63 5.986; −11.13 5.986; −10.63 5.984; −10.13 5.977; −9.63 5.947; −9.13 5.814; −8.63 5.212; −8.13 2.134; −7.63 −6.084; −7.13 −10.524; −6.63 −7.394; −6.13 −3.030; −5.63 −2.976; −5.13 −2.793; −4.63 −5.578; −4.13 −9.884; −3.63 −9.070; −3.13 −1.708; −2.63 0.906; −2.13 −6.257; −1.63 −10.983; −1.13 −7.155; −0.63 −3.362; −0.13 −2.883; 0.37 −2.493; 0.87 −5.213; 1.37 −9.532; 1.87 −9.788; 2.37 −2.327; 2.87 1.193; 3.37 −5.483; 3.87 −10.784; 4.37 −7.413; 4.87 −4.027; 5.37 −2.814; 5.87 −2.563; 6.37 −4.915; 6.87 −9.531; 7.37 −9.299; 7.87 −1.812; 8.37 4.288; 8.87 5.619; 9.37 5.903; 9.87 5.967; 10.37 5.982; 10.87 5.985; 11.37 5.986; 11.87 5.986; 12.37 5.986; 12.87 5.986; 13.37 5.986; 13.87 5.986; 14.37 5.986; 14.87 5.986; 15.37 5.986
```

The vacuum level, read 1.5 Å from the cell's edge, is 5.986 eV. It changes by 0.000 eV over the next 0.7 Å inward.

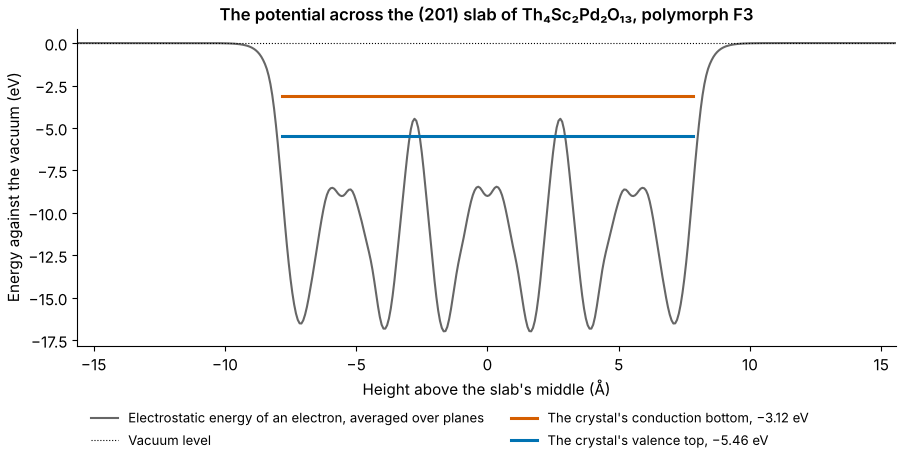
The potential across the (201) slab in r²SCAN+rVV10, with the crystal's band edges placed on it.

VASP printed the potential at each atom's core, and the levels at the k-points of the slab's highest filled one and its lowest empty one:

```
 average (electrostatic) potential at core
       1-121.2477       2-121.5863       3-121.8712       4-121.6890       5-122.1839
       6-122.0555       7-123.3141       8-122.2536       9-122.1134      10-122.3509
      11-122.5435      12-121.8806      13-122.3393      14-122.3099      15-121.9408
      16-122.5576      17-122.2971      18-122.1371      19-122.1794      20-122.8640
      21-122.1793      22-122.1371      23-122.2971      24-122.5576      25-121.9407
      26-122.3100      27-122.3393      28-121.8806      29-122.5435      30-122.3510
      31-122.1134      32-122.2536      33-123.3141      34-122.0555      35-122.1838
      36-121.6890      37-121.8712      38-121.5863      39-121.2477      40-105.9152
      41-105.8893      42-106.0244      43-106.0244      44-105.8894      45-105.9152
      46-101.0965      47-101.7420      48-101.6719      49-101.6719      50-101.7420
      51-101.0965      52 -68.7456      53 -68.7858      54 -68.9474      55 -68.2881
      56 -68.4433      57 -68.9568      58 -68.9567      59 -68.4433      60 -68.2881
      61 -68.9474      62 -68.7858      63 -68.7456

 k-point     6 :       0.4000    0.5000    0.0000
  band No.  band energies     occupation 
    274       0.6881      2.00000
    275       0.9535      2.00000
    276       0.9633      2.00000
    277       2.4051      0.00000
    278       2.4070      0.00000
    279       3.0838      0.00000

 k-point     1 :       0.0000    0.0000    0.0000
  band No.  band energies     occupation 
    274       0.6537      2.00000
    275       0.9297      2.00000
    276       0.9307      2.00000
    277       2.2035      0.00000
    278       2.2048      0.00000
    279       2.9520      0.00000
```

The potential at each atom's core, in eV, is compared with that at the same site of the crystal. The atoms marked as inner give the shift between the two zeros, and the others show how far the face's influence reaches.

| Atom | Height (Å) | In the slab | In the crystal | Shift | Inner |
| --- | --- | --- | --- | --- | --- |
| O 1 | −7.79 | −121.248 | −116.942 | −4.305 |  |
| O 2 | −7.60 | −121.586 | −116.687 | −4.899 |  |
| O 3 | −7.28 | −121.871 | −117.260 | −4.611 |  |
| Sc 40 | −7.23 | −105.915 | −100.668 | −5.247 |  |
| Pd 46 | −7.08 | −101.097 | −96.316 | −4.780 |  |
| Th 52 | −7.03 | −68.746 | −63.107 | −5.639 |  |
| O 4 | −6.97 | −121.689 | −116.997 | −4.692 |  |
| Th 53 | −6.44 | −68.786 | −63.704 | −5.081 |  |
| O 5 | −6.41 | −122.184 | −116.797 | −5.387 |  |
| O 6 | −5.73 | −122.055 | −116.881 | −5.175 |  |
| O 7 | −5.60 | −123.314 | −117.536 | −5.778 |  |
| O 8 | −5.25 | −122.254 | −116.881 | −5.373 |  |
| O 9 | −4.73 | −122.113 | −116.797 | −5.316 |  |
| Th 54 | −4.63 | −68.947 | −63.704 | −5.243 |  |
| Th 55 | −4.07 | −68.288 | −63.107 | −5.181 |  |
| Pd 47 | −4.02 | −101.742 | −96.316 | −5.426 |  |
| O 10 | −3.94 | −122.351 | −116.997 | −5.354 |  |
| O 11 | −3.88 | −122.543 | −117.260 | −5.283 |  |
| Sc 41 | −3.74 | −105.889 | −100.668 | −5.222 |  |
| O 12 | −3.42 | −121.881 | −116.687 | −5.193 |  |
| O 13 | −3.28 | −122.339 | −116.942 | −5.397 |  |
| O 14 | −2.27 | −122.310 | −116.942 | −5.368 | yes |
| O 15 | −2.09 | −121.941 | −116.687 | −5.253 | yes |
| Sc 42 | −1.80 | −106.024 | −100.668 | −5.357 | yes |
| O 16 | −1.68 | −122.558 | −117.260 | −5.298 | yes |
| O 17 | −1.60 | −122.297 | −116.997 | −5.300 | yes |
| Pd 48 | −1.55 | −101.672 | −96.316 | −5.356 | yes |
| Th 56 | −1.46 | −68.443 | −63.107 | −5.336 | yes |
| Th 57 | −0.93 | −68.957 | −63.704 | −5.252 | yes |
| O 18 | −0.86 | −122.137 | −116.797 | −5.340 | yes |
| O 19 | −0.23 | −122.179 | −116.881 | −5.299 | yes |
| O 20 | 0.00 | −122.864 | −117.536 | −5.328 | yes |
| O 21 | 0.23 | −122.179 | −116.881 | −5.299 | yes |
| O 22 | 0.86 | −122.137 | −116.797 | −5.340 | yes |
| Th 58 | 0.93 | −68.957 | −63.704 | −5.252 | yes |
| Th 59 | 1.46 | −68.443 | −63.107 | −5.336 | yes |
| Pd 49 | 1.55 | −101.672 | −96.316 | −5.356 | yes |
| O 23 | 1.60 | −122.297 | −116.997 | −5.300 | yes |
| O 24 | 1.68 | −122.558 | −117.260 | −5.297 | yes |
| Sc 43 | 1.80 | −106.024 | −100.668 | −5.357 | yes |
| O 25 | 2.09 | −121.941 | −116.687 | −5.253 | yes |
| O 26 | 2.27 | −122.310 | −116.942 | −5.368 | yes |
| O 27 | 3.28 | −122.339 | −116.942 | −5.397 |  |
| O 28 | 3.42 | −121.881 | −116.687 | −5.193 |  |
| Sc 44 | 3.74 | −105.889 | −100.668 | −5.222 |  |
| O 29 | 3.88 | −122.543 | −117.260 | −5.283 |  |
| O 30 | 3.94 | −122.351 | −116.997 | −5.354 |  |
| Pd 50 | 4.02 | −101.742 | −96.316 | −5.426 |  |
| Th 60 | 4.07 | −68.288 | −63.107 | −5.181 |  |
| Th 61 | 4.63 | −68.947 | −63.704 | −5.243 |  |
| O 31 | 4.73 | −122.113 | −116.797 | −5.316 |  |
| O 32 | 5.25 | −122.254 | −116.881 | −5.373 |  |
| O 33 | 5.60 | −123.314 | −117.536 | −5.778 |  |
| O 34 | 5.73 | −122.055 | −116.881 | −5.175 |  |
| O 35 | 6.41 | −122.184 | −116.797 | −5.387 |  |
| Th 62 | 6.44 | −68.786 | −63.704 | −5.081 |  |
| O 36 | 6.97 | −121.689 | −116.997 | −4.692 |  |
| Th 63 | 7.03 | −68.746 | −63.107 | −5.639 |  |
| Pd 51 | 7.08 | −101.097 | −96.316 | −4.780 |  |
| Sc 45 | 7.23 | −105.915 | −100.668 | −5.247 |  |
| O 37 | 7.28 | −121.871 | −117.260 | −4.611 |  |
| O 38 | 7.60 | −121.586 | −116.687 | −4.899 |  |
| O 39 | 7.79 | −121.248 | −116.942 | −4.305 |  |

The 21 inner atoms' mean shift is −5.316 eV, with a scatter of 0.039.

So the crystal's valence top lies at 5.839 + (−5.316) = 0.523 eV on the slab's zero. The ionisation energy is 5.986 − (0.523) = 5.463 eV. The electron affinity is that less the gap, 5.463 − 2.342 = 3.121 eV.

At each point of the relaxation the driver returned the mean vacuum level and the held cores' mean potential, in eV.

| Point | Vacuum | Cores | Difference |
| --- | --- | --- | --- |
| 1 | 5.887 | −108.353 | 114.240 |
| 2 | 6.021 | −108.638 | 114.659 |
| 3 | 5.965 | −108.524 | 114.489 |
| 4 | 5.986 | −108.567 | 114.553 |

For both energies the error in eV is 0.039 for the inner cores' scatter, 0.064 for the last step of the relaxation and 0.017 for the mesh, which combine as √(0.039² + 0.064² + 0.017²) = 0.077, with the mesh's taken from (110). The slab's highest filled level lies 0.44 eV above the crystal's valence top. Within the atoms' spheres it is 55% Pd d and 39% O p, with 92% on the 35% of the atoms that lie within 2.5 Å of the outermost. The slab's lowest empty level lies 0.66 eV below the crystal's conduction bottom. Within the atoms' spheres it is 58% Pd d, 32% O p and 2% Pd p, with 86% on the 35% of the atoms that lie within 2.5 Å of the outermost.

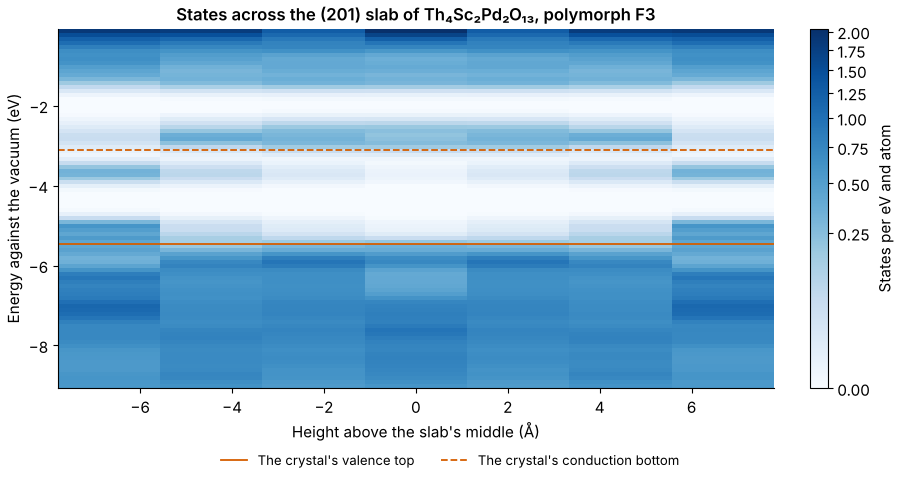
The density of states in slices across the (201) slab in r²SCAN+rVV10, counting only what lies within the atoms' spheres, with each atom shared between its two nearest slices. It comes from a 5×2×1 mesh with each level broadened by a Gaussian of 0.1 eV, so edges are blurred and a wide band can show false dips. The colour scale is stretched at its low end, so that faint states show.

These are the states per eV and atom near the edges, by slices of height in Å, for the upper half of the slab. Energies are in eV from the crystal's valence top.

| Energy | −1.1 to 1.1 | 1.1 to 3.3 | 3.3 to 5.6 | 5.6 to 7.8 |
| --- | --- | --- | --- | --- |
| −2.36 | 0.848 | 0.739 | 0.800 | 0.726 |
| −2.16 | 0.951 | 0.772 | 0.752 | 0.734 |
| −1.96 | 0.809 | 0.705 | 0.668 | 0.799 |
| −1.76 | 0.831 | 0.774 | 0.713 | 1.050 |
| −1.56 | 0.798 | 0.762 | 0.684 | 1.104 |
| −1.36 | 0.616 | 0.692 | 0.648 | 0.884 |
| −1.16 | 0.451 | 0.656 | 0.640 | 0.815 |
| −0.96 | 0.409 | 0.650 | 0.597 | 0.827 |
| −0.76 | 0.402 | 0.659 | 0.657 | 0.840 |
| −0.56 | 0.607 | 0.860 | 0.780 | 0.446 |
| −0.36 | 0.688 | 0.826 | 0.588 | 0.332 |
| −0.16 | 0.378 | 0.378 | 0.302 | 0.467 |
| 0.04 | 0.203 | 0.178 | 0.147 | 0.432 |
| 0.24 | 0.010 | 0.031 | 0.092 | 0.431 |
| 0.44 | 0.002 | 0.010 | 0.052 | 0.598 |
| 0.64 | 0.000 | 0.001 | 0.005 | 0.057 |
| 0.84 | 0.000 | 0.000 | 0.000 | 0.000 |
| 1.04 | 0.000 | 0.000 | 0.000 | 0.000 |
| 1.24 | 0.000 | 0.000 | 0.000 | 0.000 |
| 1.44 | 0.000 | 0.000 | 0.002 | 0.006 |
| 1.64 | 0.002 | 0.012 | 0.054 | 0.181 |
| 1.84 | 0.002 | 0.016 | 0.081 | 0.328 |
| 2.04 | 0.000 | 0.002 | 0.013 | 0.060 |
| 2.24 | 0.010 | 0.009 | 0.004 | 0.001 |
| 2.44 | 0.170 | 0.165 | 0.077 | 0.012 |
| 2.64 | 0.233 | 0.326 | 0.397 | 0.056 |
| 2.84 | 0.240 | 0.265 | 0.203 | 0.027 |
| 3.04 | 0.086 | 0.082 | 0.037 | 0.004 |
| 3.24 | 0.003 | 0.003 | 0.001 | 0.000 |
| 3.44 | 0.000 | 0.000 | 0.000 | 0.000 |
| 3.64 | 0.000 | 0.000 | 0.000 | 0.000 |
| 3.84 | 0.037 | 0.039 | 0.031 | 0.016 |
| 4.04 | 0.304 | 0.329 | 0.269 | 0.175 |
| 4.24 | 0.304 | 0.329 | 0.317 | 0.395 |
| 4.44 | 0.392 | 0.415 | 0.343 | 0.508 |
| 4.64 | 0.352 | 0.402 | 0.466 | 0.651 |
| 4.84 | 0.572 | 0.635 | 0.606 | 0.671 |

### The (110) face

The slab has 63 atoms in 3 repeats of the crystal, and as cut is 10.9 Å thick. No thicker one was run in DFT.

This is VASP's electrostatic energy of an electron, averaged over planes, on the slab's own zero. Each pair is a height above the slab's middle in Å and the energy in eV.

```
−12.76 4.999; −12.26 4.999; −11.76 4.999; −11.26 4.999; −10.76 4.999; −10.26 5.000; −9.76 5.000; −9.26 5.001; −8.76 5.002; −8.26 5.002; −7.76 5.000; −7.26 4.982; −6.76 4.897; −6.26 4.470; −5.76 2.310; −5.26 −1.822; −4.76 −4.535; −4.26 −5.161; −3.76 −7.904; −3.26 −9.109; −2.76 −6.633; −2.26 −4.827; −1.76 −4.257; −1.26 −4.405; −0.76 −4.250; −0.26 −5.990; 0.24 −8.923; 0.74 −7.500; 1.24 −6.259; 1.74 −5.159; 2.24 −5.288; 2.74 −4.719; 3.24 −6.258; 3.74 −8.621; 4.24 −9.246; 4.74 −6.554; 5.24 −4.916; 5.74 0.573; 6.24 3.295; 6.74 3.897; 7.24 4.018; 7.74 4.044; 8.24 4.050; 8.74 4.052; 9.24 4.052; 9.74 4.053; 10.24 4.053; 10.74 4.053; 11.24 4.053; 11.74 4.053; 12.24 4.053; 12.74 4.053
```

The vacuum level, read 1.5 Å from the cell's edge, is 4.999 eV below the slab and 4.053 above it. It changes by 0.000 eV over the next 0.7 Å inward.

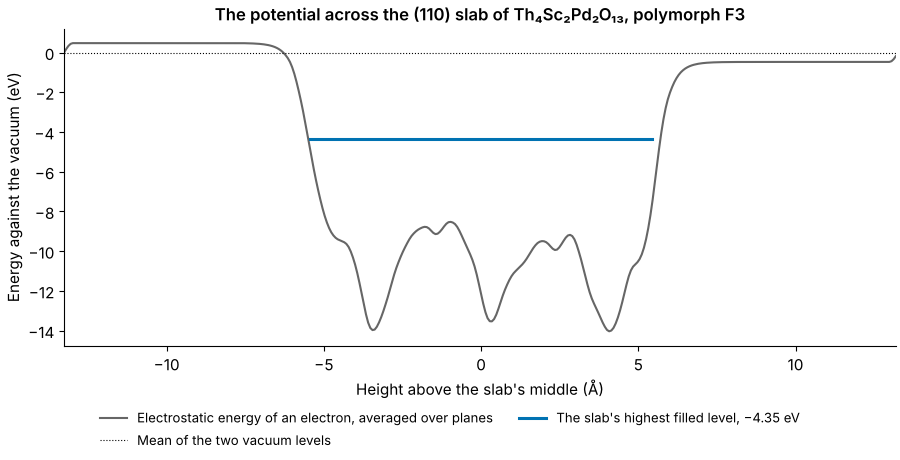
The potential across the (110) slab in r²SCAN+rVV10, with the slab's own highest filled level. The step at the cell's edge is the dipole correction.

VASP printed the potential at each atom's core, and the levels at the k-points of the slab's highest filled one and its lowest empty one:

```
 average (electrostatic) potential at core
       1-122.2593       2-122.3685       3-122.5451       4-122.4560       5-122.4316
       6-122.1772       7-123.0660       8-122.8078       9-123.0702      10-122.5652
      11-123.1600      12-122.5241      13-122.6791      14-122.7722      15-122.8717
      16-122.6125      17-123.0401      18-123.2119      19-122.5915      20-123.0925
      21-123.0308      22-122.8966      23-122.8118      24-123.6837      25-122.9940
      26-123.4085      27-123.3333      28-123.4058      29-123.6356      30-123.9769
      31-124.0712      32-123.7788      33-123.0759      34-123.3256      35-122.6843
      36-123.0907      37-123.9513      38-123.0003      39-123.0633      40-106.6232
      41-106.1199      42-106.5805      43-106.7720      44-107.0663      45-107.3916
      46-101.9005      47-102.0449      48-102.3060      49-102.4630      50-102.7068
      51-102.5083      52 -69.4392      53 -69.1050      54 -69.2624      55 -69.4063
      56 -69.0071      57 -69.1772      58 -70.0751      59 -69.8578      60 -69.6984
      61 -69.7484      62 -70.8055      63 -70.5349

 k-point     1 :       0.0000    0.0000    0.0000
  band No.  band energies     occupation 
    274      -0.0494      2.00000
    275       0.0336      2.00000
    276       0.1789      2.00000
    277       1.9015      0.00000
    278       2.1335      0.00000
    279       2.3220      0.00000

 k-point     2 :       0.5000    0.0000    0.0000
  band No.  band energies     occupation 
    274      -0.1001      2.00000
    275       0.0292      2.00000
    276       0.1663      2.00000
    277       1.8209      0.00000
    278       2.1889      0.00000
    279       2.2657      0.00000
```

The potential at each atom's core, in eV, is compared with that at the same site of the crystal. The atoms marked as inner give the shift between the two zeros, and the others show how far the face's influence reaches.

| Atom | Height (Å) | In the slab | In the crystal | Shift | Inner |
| --- | --- | --- | --- | --- | --- |
| O 1 | −5.49 | −122.259 | −116.797 | −5.462 |  |
| O 2 | −5.11 | −122.368 | −116.942 | −5.426 |  |
| Sc 40 | −4.96 | −106.623 | −100.668 | −5.955 |  |
| Th 52 | −4.95 | −69.439 | −63.107 | −6.332 |  |
| O 3 | −4.83 | −122.545 | −116.881 | −5.664 |  |
| O 4 | −4.59 | −122.456 | −117.260 | −5.196 |  |
| O 5 | −4.28 | −122.432 | −117.260 | −5.172 |  |
| Pd 46 | −4.00 | −101.900 | −96.316 | −5.584 |  |
| Th 53 | −3.87 | −69.105 | −63.107 | −5.998 |  |
| O 6 | −3.87 | −122.177 | −116.881 | −5.296 |  |
| O 7 | −3.62 | −123.066 | −116.942 | −6.124 |  |
| O 9 | −3.37 | −123.070 | −116.797 | −6.273 |  |
| Sc 41 | −3.36 | −106.120 | −100.668 | −5.452 |  |
| O 8 | −3.32 | −122.808 | −116.997 | −5.811 |  |
| Pd 47 | −3.26 | −102.045 | −96.316 | −5.729 |  |
| O 10 | −2.85 | −122.565 | −116.687 | −5.878 |  |
| Th 54 | −2.77 | −69.262 | −63.704 | −5.558 |  |
| O 11 | −2.67 | −123.160 | −117.536 | −5.624 |  |
| Th 55 | −2.48 | −69.406 | −63.704 | −5.702 |  |
| O 12 | −2.22 | −122.524 | −116.687 | −5.837 |  |
| O 13 | −2.12 | −122.679 | −116.997 | −5.682 |  |
| O 14 | −1.65 | −122.772 | −116.797 | −5.975 | yes |
| Sc 42 | −1.45 | −106.581 | −100.668 | −5.913 | yes |
| O 15 | −1.41 | −122.872 | −116.942 | −5.930 | yes |
| Th 56 | −1.23 | −69.007 | −63.107 | −5.900 | yes |
| O 16 | −1.16 | −122.612 | −116.881 | −5.732 | yes |
| O 17 | −0.77 | −123.040 | −117.260 | −5.780 | yes |
| O 18 | −0.52 | −123.212 | −117.260 | −5.952 | yes |
| Pd 48 | −0.23 | −102.306 | −96.316 | −5.990 | yes |
| O 19 | −0.20 | −122.591 | −116.881 | −5.711 | yes |
| Th 57 | −0.07 | −69.177 | −63.107 | −6.070 | yes |
| O 20 | 0.14 | −123.093 | −116.942 | −6.150 | yes |
| O 21 | 0.36 | −123.031 | −116.997 | −6.034 | yes |
| Sc 43 | 0.39 | −106.772 | −100.668 | −6.104 | yes |
| O 22 | 0.41 | −122.897 | −116.797 | −6.100 | yes |
| Pd 49 | 0.52 | −102.463 | −96.316 | −6.147 | yes |
| O 23 | 0.97 | −122.812 | −116.687 | −6.124 | yes |
| Th 58 | 1.09 | −70.075 | −63.704 | −6.371 | yes |
| O 24 | 1.17 | −123.684 | −117.536 | −6.148 | yes |
| Th 59 | 1.45 | −69.858 | −63.704 | −6.153 | yes |
| O 25 | 1.54 | −122.994 | −116.687 | −6.307 | yes |
| O 26 | 1.65 | −123.409 | −116.997 | −6.412 | yes |
| O 27 | 2.18 | −123.333 | −116.797 | −6.536 |  |
| Sc 44 | 2.34 | −107.066 | −100.668 | −6.398 |  |
| O 28 | 2.39 | −123.406 | −116.942 | −6.464 |  |
| Th 60 | 2.62 | −69.698 | −63.107 | −6.591 |  |
| O 29 | 2.71 | −123.636 | −116.881 | −6.755 |  |
| O 30 | 3.11 | −123.977 | −117.260 | −6.717 |  |
| O 31 | 3.35 | −124.071 | −117.260 | −6.811 |  |
| O 32 | 3.52 | −123.779 | −116.881 | −6.898 |  |
| Pd 50 | 3.67 | −102.707 | −96.316 | −6.391 |  |
| Th 61 | 3.72 | −69.748 | −63.107 | −6.641 |  |
| O 33 | 3.79 | −123.076 | −116.942 | −6.134 |  |
| Sc 45 | 3.98 | −107.392 | −100.668 | −6.724 |  |
| O 34 | 4.20 | −123.326 | −116.997 | −6.329 |  |
| O 35 | 4.26 | −122.684 | −116.797 | −5.887 |  |
| Pd 51 | 4.40 | −102.508 | −96.316 | −6.192 |  |
| O 36 | 4.74 | −123.091 | −116.687 | −6.403 |  |
| Th 62 | 4.75 | −70.805 | −63.704 | −7.101 |  |
| Th 63 | 5.11 | −70.535 | −63.704 | −6.831 |  |
| O 37 | 5.14 | −123.951 | −117.536 | −6.415 |  |
| O 39 | 5.30 | −123.063 | −116.997 | −6.067 |  |
| O 38 | 5.35 | −123.000 | −116.687 | −6.313 |  |

The 21 inner atoms' mean shift is −6.048 eV, with a scatter of 0.111 about a slope that, if it went on, would drop 0.78 eV from the middle to a side.

No band edges are taken from this face, since its two sides differ, and its middle holds a field of about 0.1 V/Å, in a slab 11 Å thick. Its own highest filled level lies 4.82 and 3.87 eV under the vacuum below and above.

### The hybrid's correction

A semilocal functional usually puts a crystal's filled levels too high and its gap too narrow. The effect of the hybrid HSE06 is found on a thin slab of 21 atoms cut on (001) and relaxed in PET-MAD, and on the crystal. Each is run in both functionals at one geometry, cutoff (500 eV) and mesh, so that those errors cancel. The slab gives the move of the valence top against the vacuum, and the crystal the change of the gap.

The thin slab in r²SCAN+rVV10, with its cycles, its levels at the two edges and its planar average:

```
       N       E                     dE             d eps       ncg     rms          rms(c)
DAV:   1    -0.502644654017E+03   -0.50264E+03   -0.89502E+00  2445   0.166E+01    0.607E+00
DAV:   2    -0.502580579416E+03    0.64075E-01   -0.11845E+00  2445   0.700E+00    0.539E+00
DAV:   3    -0.502449381634E+03    0.13120E+00   -0.41083E-01  2670   0.333E+00    0.226E+00
DAV:   4    -0.502416084412E+03    0.33297E-01   -0.90645E-02  2550   0.122E+00    0.132E+00
DAV:   5    -0.502386555287E+03    0.29529E-01   -0.43690E-02  2595   0.940E-01    0.746E-01
DAV:   6    -0.502383360186E+03    0.31951E-02   -0.19109E-02  2535   0.591E-01    0.431E-01
DAV:   7    -0.502380685679E+03    0.26745E-02   -0.12273E-02  2640   0.632E-01    0.117E-01
DAV:   8    -0.502380661548E+03    0.24131E-04   -0.32202E-03  2430   0.228E-01    0.116E-01
DAV:   9    -0.502381096455E+03   -0.43491E-03   -0.77573E-04  2595   0.140E-01    0.820E-02
DAV:  10    -0.502382466436E+03   -0.13700E-02   -0.16661E-03  1800   0.128E-01    0.989E-02
DAV:  11    -0.502382934391E+03   -0.46795E-03   -0.94912E-04  2475   0.143E-01    0.768E-02
DAV:  12    -0.502383605671E+03   -0.67128E-03   -0.62583E-04  2010   0.829E-02    0.616E-02
DAV:  13    -0.502383915204E+03   -0.30953E-03   -0.32082E-04  2205   0.566E-02    0.443E-02
DAV:  14    -0.502384048504E+03   -0.13330E-03   -0.19823E-04  1950   0.461E-02    0.244E-02
DAV:  15    -0.502384106247E+03   -0.57743E-04   -0.11776E-04  2055   0.379E-02    0.262E-02
DAV:  16    -0.502384192456E+03   -0.86210E-04   -0.48840E-05  1635   0.288E-02    0.164E-02
DAV:  17    -0.502384198319E+03   -0.58630E-05   -0.75608E-05  1845   0.261E-02    0.118E-02
DAV:  18    -0.502384253521E+03   -0.55201E-04   -0.12999E-05  1575   0.210E-02    0.112E-02
DAV:  19    -0.502384262424E+03   -0.89026E-05   -0.30824E-05  1785   0.210E-02    0.864E-03
DAV:  20    -0.502384297479E+03   -0.35056E-04   -0.56197E-06  1305   0.201E-02    0.634E-03
DAV:  21    -0.502384347514E+03   -0.50035E-04   -0.19244E-05  1530   0.181E-02    0.877E-03
DAV:  22    -0.502384400430E+03   -0.52917E-04   -0.12407E-05  1545   0.186E-02    0.549E-03
DAV:  23    -0.502384461425E+03   -0.60994E-04   -0.14537E-05  1620   0.154E-02    0.440E-03
DAV:  24    -0.502384487407E+03   -0.25982E-04   -0.33552E-06  1245   0.136E-02    0.258E-03
DAV:  25    -0.502384504745E+03   -0.17338E-04   -0.22835E-06  1245   0.117E-02    0.193E-03
DAV:  26    -0.502384502031E+03    0.27140E-05   -0.18466E-06  1245   0.119E-02
   1 F= -.50238450E+03 E0= -.50238450E+03  d E =-.308065E-88

 k-point     4 :       0.0000    0.5000    0.0000
  band No.  band energies     occupation 
     90      -1.1603      2.00000
     91      -1.0699      2.00000
     92      -0.8351      2.00000
     93       1.5150      0.00000
     94       2.2497      0.00000
     95       2.6236      0.00000

−11.36 3.649; −10.86 3.649; −10.36 3.649; −9.86 3.649; −9.36 3.649; −8.86 3.649; −8.36 3.649; −7.86 3.649; −7.36 3.649; −6.86 3.647; −6.36 3.640; −5.86 3.613; −5.36 3.495; −4.86 2.933; −4.36 0.433; −3.86 −5.267; −3.36 −5.942; −2.86 −5.025; −2.36 −8.112; −1.86 −11.283; −1.36 −7.445; −0.86 −3.931; −0.36 −4.539; 0.14 −4.120; 0.64 −4.270; 1.14 −5.151; 1.64 −10.702; 2.14 −9.467; 2.64 −6.471; 3.14 −4.898; 3.64 −6.613; 4.14 −2.016; 4.64 2.223; 5.14 3.354; 5.64 3.582; 6.14 3.633; 6.64 3.645; 7.14 3.648; 7.64 3.649; 8.14 3.649; 8.64 3.649; 9.14 3.649; 9.64 3.649; 10.14 3.649; 10.64 3.649; 11.14 3.649
```

The crystal in r²SCAN+rVV10:

```
       N       E                     dE             d eps       ncg     rms          rms(c)
DAV:   1    -0.508456796403E+03   -0.50846E+03   -0.77931E+00  4550   0.160E+01    0.588E+00
DAV:   2    -0.508357341849E+03    0.99455E-01   -0.10534E+00  5220   0.788E+00    0.355E+00
DAV:   3    -0.508350963398E+03    0.63785E-02   -0.50526E-01  4590   0.347E+00    0.279E+00
DAV:   4    -0.508337801711E+03    0.13162E-01   -0.11857E-01  4980   0.218E+00    0.126E+00
DAV:   5    -0.508338001937E+03   -0.20023E-03   -0.12480E-02  4520   0.635E-01    0.536E-01
DAV:   6    -0.508337896207E+03    0.10573E-03   -0.57909E-03  4750   0.452E-01    0.145E-01
DAV:   7    -0.508337830890E+03    0.65317E-04   -0.17349E-03  4960   0.300E-01    0.867E-02
DAV:   8    -0.508337829489E+03    0.14009E-05   -0.26372E-04  4590   0.116E-01    0.314E-02
DAV:   9    -0.508337838137E+03   -0.86486E-05   -0.13790E-04  5080   0.594E-02    0.193E-02
DAV:  10    -0.508337837110E+03    0.10274E-05   -0.15215E-05  2750   0.338E-02
   1 F= -.50833784E+03 E0= -.50833784E+03  d E =-.681015E-28

 k-point     3 :       0.4000    0.0000    0.0000
  band No.  band energies     occupation 
     90       5.5111      2.00000
     91       5.5914      2.00000
     92       5.8342      2.00000
     93       8.3901      0.00000
     94       8.6848      0.00000
     95       9.8771      0.00000

 k-point     4 :       0.0000    0.5000    0.0000
  band No.  band energies     occupation 
     90       5.3966      2.00000
     91       5.5918      2.00000
     92       5.7916      2.00000
     93       8.1833      0.00000
     94       8.9531      0.00000
     95      10.0184      0.00000
```

The thin slab in HSE06, with its cycles, its levels at the two edges and its planar average:

```
       N       E                     dE             d eps       ncg     rms          rms(c)
DAV:   1    -0.216473816874E+03   -0.21647E+03   -0.97482E+00  2625   0.205E+01    0.693E+00
DAV:   2    -0.216559292944E+03   -0.85476E-01   -0.97906E-01  2250   0.519E+00    0.427E+00
DAV:   3    -0.216363937779E+03    0.19536E+00   -0.83643E-01  2520   0.469E+00    0.540E+00
DAV:   4    -0.216422244901E+03   -0.58307E-01   -0.40308E-01  2520   0.238E+00    0.653E+00
DAV:   5    -0.216375844382E+03    0.46401E-01   -0.69325E-02  2460   0.163E+00    0.560E+00
DAV:   6    -0.216516780428E+03   -0.14094E+00   -0.15236E+00  2475   0.610E+00    0.328E+00
DAV:   7    -0.216340227379E+03    0.17655E+00   -0.44074E-01  2355   0.423E+00    0.728E-01
DAV:   8    -0.216365291404E+03   -0.25064E-01   -0.21296E-01  2640   0.189E+00    0.184E+00
DAV:   9    -0.216367502325E+03   -0.22109E-02   -0.79799E-03  2475   0.550E-01    0.745E-01
DAV:  10    -0.216367284969E+03    0.21736E-03   -0.19998E-02  2475   0.844E-01    0.225E-01
DAV:  11    -0.216369118218E+03   -0.18332E-02   -0.61686E-03  2565   0.353E-01    0.485E-01
DAV:  12    -0.216369168291E+03   -0.50073E-04   -0.53770E-04  2820   0.119E-01    0.533E-01
DAV:  13    -0.216366928639E+03    0.22397E-02   -0.30053E-03  2340   0.326E-01    0.343E-01
DAV:  14    -0.216366630016E+03    0.29862E-03   -0.57207E-03  2580   0.359E-01    0.951E-02
DAV:  15    -0.216366952843E+03   -0.32283E-03   -0.10887E-03  2490   0.126E-01    0.739E-02
DAV:  16    -0.216366979976E+03   -0.27134E-04   -0.11403E-04  2820   0.455E-02    0.793E-02
DAV:  17    -0.216367004894E+03   -0.24918E-04   -0.28108E-05  2265   0.245E-02    0.899E-02
DAV:  18    -0.216366882012E+03    0.12288E-03   -0.26505E-04  2370   0.110E-01    0.444E-02
DAV:  19    -0.216366929531E+03   -0.47519E-04   -0.49994E-04  2610   0.110E-01    0.841E-02
DAV:  20    -0.216366942558E+03   -0.13027E-04   -0.34388E-05  2415   0.277E-02    0.833E-02
DAV:  21    -0.216366947806E+03   -0.52472E-05   -0.20837E-06  1125   0.112E-02    0.755E-02
DAV:  22    -0.216366942245E+03    0.55608E-05   -0.36911E-05  2250   0.399E-02    0.341E-02
DAV:  23    -0.216366949347E+03   -0.71021E-05   -0.42968E-06  1380   0.129E-02    0.239E-02
DAV:  24    -0.216366952055E+03   -0.27077E-05   -0.32856E-06  1260   0.149E-02    0.125E-02
DAV:  25    -0.216366954336E+03   -0.22808E-05   -0.65311E-06  1515   0.142E-02    0.609E-03
DAV:  26    -0.216366956760E+03   -0.24241E-05   -0.96880E-06  1530   0.157E-02    0.925E-03
DAV:  27    -0.216366962166E+03   -0.54062E-05   -0.16911E-06  1110   0.187E-02    0.142E-02
DAV:  28    -0.216366965281E+03   -0.31150E-05   -0.18889E-06  1170   0.125E-02    0.180E-02
DAV:  29    -0.216366965741E+03   -0.45988E-06   -0.20981E-06  1260   0.177E-02
   1 F= -.21636697E+03 E0= -.21636697E+03  d E =-.217637E-24

 k-point     4 :       0.0000    0.5000    0.0000
  band No.  band energies     occupation 
     90      -1.9384      2.00000
     91      -1.8632      2.00000
     92      -1.6291      2.00000
     93       2.1870      0.00000
     94       2.6253      0.00000
     95       2.6933      0.00000

−11.36 3.619; −10.86 3.619; −10.36 3.619; −9.86 3.619; −9.36 3.619; −8.86 3.619; −8.36 3.619; −7.86 3.618; −7.36 3.618; −6.86 3.616; −6.36 3.610; −5.86 3.584; −5.36 3.470; −4.86 2.920; −4.36 0.441; −3.86 −5.232; −3.36 −5.894; −2.86 −4.977; −2.36 −8.056; −1.86 −11.253; −1.36 −7.419; −0.86 −3.871; −0.36 −4.453; 0.14 −4.029; 0.64 −4.195; 1.14 −5.113; 1.64 −10.681; 2.14 −9.420; 2.64 −6.419; 3.14 −4.851; 3.64 −6.570; 4.14 −1.996; 4.64 2.219; 5.14 3.333; 5.64 3.554; 6.14 3.603; 6.64 3.614; 7.14 3.617; 7.64 3.618; 8.14 3.619; 8.64 3.619; 9.14 3.619; 9.64 3.619; 10.14 3.619; 10.64 3.619; 11.14 3.619
```

The crystal in HSE06:

```
       N       E                     dE             d eps       ncg     rms          rms(c)
DAV:   1    -0.221149408027E+03   -0.22115E+03   -0.94812E+00  4944   0.216E+01    0.600E+00
DAV:   2    -0.221287341053E+03   -0.13793E+00   -0.12207E+00  4824   0.717E+00    0.351E+00
DAV:   3    -0.221119020658E+03    0.16832E+00   -0.53980E-01  4824   0.442E+00    0.497E+00
DAV:   4    -0.221141376024E+03   -0.22355E-01   -0.31177E-01  4928   0.243E+00    0.613E+00
DAV:   5    -0.221202975474E+03   -0.61599E-01   -0.90623E-01  4608   0.556E+00    0.274E+00
DAV:   6    -0.221439517259E+03   -0.23654E+00   -0.88830E-01  4736   0.502E+00    0.658E+00
DAV:   7    -0.221054691346E+03    0.38483E+00   -0.88683E-01  4592   0.598E+00    0.122E+00
DAV:   8    -0.221102942133E+03   -0.48251E-01   -0.24327E-01  4944   0.224E+00    0.149E+00
DAV:   9    -0.221111305078E+03   -0.83629E-02   -0.23842E-02  5368   0.811E-01    0.572E-01
DAV:  10    -0.221115100479E+03   -0.37954E-02   -0.85489E-03  4488   0.732E-01    0.378E-01
DAV:  11    -0.221114732735E+03    0.36774E-03   -0.16640E-03  4816   0.223E-01    0.585E-01
DAV:  12    -0.221113962381E+03    0.77035E-03   -0.25246E-04  4864   0.113E-01    0.580E-01
DAV:  13    -0.221113467946E+03    0.49443E-03   -0.40438E-04  4648   0.139E-01    0.580E-01
DAV:  14    -0.221113185406E+03    0.28254E-03   -0.27481E-04  4704   0.814E-02    0.681E-01
DAV:  15    -0.221113212325E+03   -0.26919E-04   -0.95026E-05  4544   0.679E-02    0.635E-01
DAV:  16    -0.221113029175E+03    0.18315E-03   -0.96005E-05  4704   0.526E-02    0.578E-01
DAV:  17    -0.221112986111E+03    0.43064E-04   -0.29078E-05  4304   0.272E-02    0.573E-01
DAV:  18    -0.221112776834E+03    0.20928E-03   -0.96429E-05  4416   0.602E-02    0.518E-01
DAV:  19    -0.221112565296E+03    0.21154E-03   -0.21808E-04  4720   0.796E-02    0.424E-01
DAV:  20    -0.221112457054E+03    0.10824E-03   -0.17011E-04  4712   0.653E-02    0.352E-01
DAV:  21    -0.221112386593E+03    0.70462E-04   -0.12259E-04  4600   0.572E-02    0.289E-01
DAV:  22    -0.221112340988E+03    0.45605E-04   -0.10969E-04  4784   0.545E-02    0.190E-01
DAV:  23    -0.221112313859E+03    0.27129E-04   -0.97950E-05  4720   0.555E-02    0.108E-01
DAV:  24    -0.221112313068E+03    0.79054E-06   -0.42548E-05  4440   0.328E-02    0.695E-02
DAV:  25    -0.221112312833E+03    0.23490E-06   -0.72581E-06  2712   0.232E-02
   1 F= -.22111231E+03 E0= -.22111231E+03  d E =-.114180E-17

 k-point     3 :       0.4000    0.0000    0.0000
  band No.  band energies     occupation 
     90       4.6448      2.00000
     91       4.7355      2.00000
     92       4.9810      2.00000
     93       9.0376      0.00000
     94       9.3477      0.00000
     95      10.3971      0.00000

 k-point     4 :       0.0000    0.5000    0.0000
  band No.  band energies     occupation 
     90       4.5168      2.00000
     91       4.7582      2.00000
     92       4.9530      2.00000
     93       8.8216      0.00000
     94       9.6357      0.00000
     95      10.4647      0.00000
```

| eV | r²SCAN+rVV10 | HSE06 |
| --- | --- | --- |
| Slab (5×2×1): vacuum level | 3.649 | 3.619 |
| Slab: highest filled level | −0.835 | −1.629 |
| Slab: their difference | 4.484 | 5.248 |
| Crystal (5×2×2): highest filled level | 5.834 | 4.981 |
| Crystal: lowest empty level | 8.183 | 8.822 |
| Crystal: gap on that mesh | 2.349 | 3.841 |

HSE06 changes the ionisation energy by 5.248 − 4.484 = +0.764 eV, and the gap by +1.492 eV, to 3.83. The electron affinity therefore changes by −0.728 eV. These changes are applied to every face, which assumes that the thin slab's levels respond as the crystal's do. As a test, the thin slab's own gap goes from 2.350 to 3.816 eV, a change that differs from the crystal's by 0.026 eV. That is taken as the error of the shift, though it tests the gap and not the valence top alone.

### The alignment

| Face | Ionisation energy, r²SCAN+rVV10 (eV) | Electron affinity (eV) | Ionisation energy, shifted by HSE06 (eV) | Electron affinity (eV) |
| --- | --- | --- | --- | --- |
| (1 0 −1) | 5.93 | 3.59 | 6.69 | 2.86 |
| (201) | 5.46 | 3.12 | 6.23 | 2.39 |

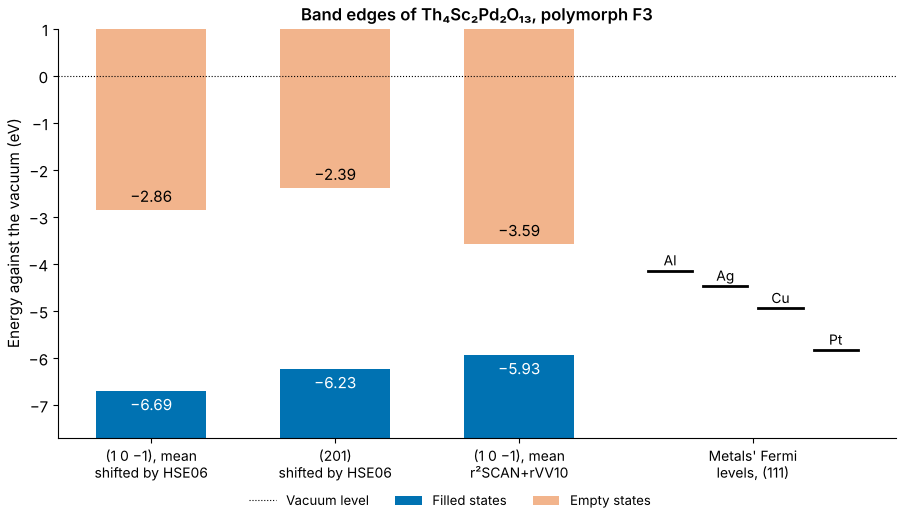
The band edges against the vacuum, face by face, beside the Fermi levels of metals as calculated in r²SCAN+rVV10. A mean is that of a slab's two unlike sides.

In r²SCAN+rVV10 the (1 0 −1) slab has a filled level 0.56 eV above the valence top, with 93% of it on the outer 40% of the atoms and an empty level 0.65 eV below the conduction bottom, with 94% of it on the outer 40% of the atoms.

By the Schottky–Mott rule a metal of work function Φ has a barrier of Φ less the affinity for electrons, and of the ionisation energy less Φ for holes. A negative barrier means that carriers spill in. Real interfaces have states of their own, which draw the barriers toward a common value. The metals' work functions come from (111) slabs, calculated in r²SCAN+rVV10 by the same method. For each, the Fermi level and the planar average were:

```
Al, 9 layers, 20×20×1 mesh

 E-fermi :   4.0038     XC(G=0):  -7.6679     alpha+bet : -9.9940

−14.64 8.146; −13.14 8.146; −11.64 8.032; −10.14 3.371; −8.64 −3.695; −7.14 −11.490; −5.64 3.044; −4.14 −6.661; −2.64 −9.401; −1.14 3.188; 0.36 −9.142; 1.86 −6.858; 3.36 3.047; 4.86 −11.383; 6.36 −4.547; 7.86 2.814; 9.36 −13.411; 10.86 7.278; 12.36 8.130; 13.86 8.147; 15.36 8.145
```

So Al has 8.146 − (4.004) = 4.14 eV.

```
Ag, 9 layers, 20×20×1 mesh

 E-fermi :   3.0705     XC(G=0):  -8.9833     alpha+bet : -6.3007

−15.12 7.538; −13.62 7.537; −12.12 7.489; −10.62 5.384; −9.12 −10.134; −7.62 −4.396; −6.12 2.654; −4.62 −13.264; −3.12 0.235; −1.62 −0.237; −0.12 −13.071; 1.38 2.918; 2.88 −5.026; 4.38 −9.917; 5.88 3.656; 7.38 −9.875; 8.88 −4.741; 10.38 3.585; 11.88 7.450; 13.38 7.536; 14.88 7.538
```

So Ag has 7.538 − (3.070) = 4.47 eV.

```
Cu, 10 layers, 22×22×1 mesh

 E-fermi :   1.7365     XC(G=0):  -9.4817     alpha+bet : -7.3724

−14.81 6.679; −13.31 6.674; −11.81 6.627; −10.31 4.255; −8.81 −5.879; −7.31 −8.695; −5.81 −1.137; −4.31 0.255; −2.81 −7.567; −1.31 −7.301; 0.19 0.661; 1.69 −1.623; 3.19 −9.003; 4.69 −5.147; 6.19 1.355; 7.69 −3.765; 9.19 −9.046; 10.69 5.743; 12.19 6.656; 13.69 6.675; 15.19 6.680
```

So Cu has 6.679 − (1.736) = 4.94 eV.

```
Pt, 9 layers, 20×20×1 mesh

 E-fermi :   4.3449     XC(G=0): -10.1580     alpha+bet : -9.2344

−14.69 10.172; −13.19 10.170; −11.69 10.127; −10.19 6.765; −8.69 −10.223; −7.19 −10.721; −5.69 3.965; −4.19 −12.144; −2.69 −10.215; −1.19 3.995; 0.31 −12.902; 1.81 −9.117; 3.31 3.831; 4.81 −13.684; 6.31 −8.427; 7.81 4.113; 9.31 −14.334; 10.81 9.616; 12.31 10.164; 13.81 10.171; 15.31 10.172
```

So Pt has 10.172 − (4.345) = 5.83 eV.

The barriers are those on (1 0 −1), as the mean of its two sides, in the HSE06-shifted levels, whose ionisation energy is 6.69 eV and affinity 2.86 eV. Another face's differ as its edges do.

| Metal | Φ on (111) (eV) | Barrier for electrons (eV) | Barrier for holes (eV) |
| --- | --- | --- | --- |
| Al | 4.14 | 1.28 | 2.55 |
| Ag | 4.47 | 1.61 | 2.23 |
| Cu | 4.94 | 2.08 | 1.75 |
| Pt | 5.83 | 2.97 | 0.87 |

### Result

On (1 0 −1), the lowest of the faces that give band edges in DFT, the ionisation energy is 6.69 ± 0.10 eV and the electron affinity 2.86 ± 0.10 eV in the HSE06-shifted levels, with a gap of 3.83 eV. These are the means of its two unlike sides. The error in eV is 0.065 for the inner cores' scatter, 0.002 for the field inside, 0.066 for the last step of the relaxation, 0.017 for the mesh and 0.026 for the hybrid's shift, which combine as √(0.065² + 0.002² + 0.066² + 0.017² + 0.026²) = 0.098, and leaves out the functional's own. In r²SCAN+rVV10 they are 5.93 and 3.59 eV, which shows how much the functional matters. In the HSE06-shifted levels they are 6.23 and 2.39 eV on (201).

By the Schottky–Mott rule, which ignores the interface's own states, the barrier for electrons from Al is 1.28 eV, and that for holes from Pt is 0.87 eV. Water's redox levels weren't simulated, so nothing is claimed about splitting it.

### Limits

The faces are clean and in vacuum. Water, adsorbates or another termination add dipoles, which would move these levels. Spin–orbit coupling is left out, and would move an edge that lies on a heavy element. (110) gives no band edges, since its two sides differ, and its middle holds a field of about 0.1 V/Å, in a slab 11 Å thick.

## Adsorption of small molecules on Th₄Sc₂Pd₂O₁₃, polymorph F3

### Set-up

The slabs are cut from polymorph F3, in its state F3-1, as DFT relaxed it. Its indices are those of the surface energies.

The adsorption energy is E = E_both − E_slab − E_molecule, which is negative where the molecule binds. It bears on how the crystal takes to air, and on its use as a sensor or a catalyst.

The face is (−1 −1 0), on its best cut. It is the upper side of the (110) slab, whose other side differs and isn't searched. It is in a slab of 63 atoms whose surface cell is 8.61 by 8.66 Å at 98.6°, with one molecule in it. The sites are searched in PET-MAD, an open machine-learned potential trained on r²SCAN, with the D3 dispersion correction added. D3 alone treats Pd as Ag. In each try the molecule is turned at random, lowered at a random place until it touches, and relaxed together with 24 of the slab's atoms. Those over 4 Å under the top are held. Water is also started split, as OH and H. A molecule counts as split if its own bonds have changed. After each try the molecule is taken away and the face relaxed again. If that lies over 0.05 eV under the clean face, the molecule has also set off a change of the face, and E_slab is the changed face's energy. A try doesn't count if it gains over 6 eV, if it only swaps an H with the slab, or if the molecule or a piece of it ends over 4.5 Å from the slab.

### The search

PET-MAD returned −570.6524 eV for the clean slab, and the following for the molecules alone.

| Molecule | Energy (eV) | Bonds (Å) |
| --- | --- | --- |
| H₂O | −15.3019 | O–H 0.96, O–H 0.96 |
| CO₂ | −24.7570 | C–O 1.16, C–O 1.16 |
| CO | −16.0395 | O–C 1.13 |
| NH₃ | −20.7768 | N–H 1.01, N–H 1.01, N–H 1.01 |

#### H₂O

The contacts are the shortest distance from each of the molecule's elements to the slab, and name the molecule's atom first. The height is its mean above the face's outermost atom.

| Started | Ended | Energy (eV) | E_slab (eV) | Adsorption energy (eV) | Its bonds (Å) | Closest contacts (Å) | Height (Å) | Face's largest move (Å) | Counts |
| --- | --- | --- | --- | --- | --- | --- | --- | --- | --- |
| split | split | −587.5024 | −570.6524 | −1.548 | O–H 0.95 | H–O 0.97, O–Th 2.14 | 1.59 | 0.42 | yes |
| whole | split | −587.4870 | −570.6524 | −1.533 | O–H 0.96 | H–O 0.98, O–Th 2.21 | 1.25 | 0.82 | yes |
| split | split | −587.3358 | −570.6524 | −1.381 | O–H 0.95 | H–O 0.97, O–Th 2.14 | 1.48 | 0.36 | yes |
| whole | whole | −587.2592 | −570.6524 | −1.305 | O–H 0.97, O–H 0.99 | H–O 1.84, O–Th 2.59 | 0.44 | 0.18 | yes |
| whole | whole | −587.2591 | −570.6524 | −1.305 | O–H 0.97, O–H 0.99 | H–O 1.86, O–Th 2.59 | 0.43 | 0.17 | yes |
| whole | whole | −587.2590 | −570.6524 | −1.305 | O–H 0.97, O–H 0.99 | H–O 1.85, O–Th 2.59 | 0.42 | 0.17 | yes |
| whole | whole | −587.2589 | −570.6524 | −1.305 | O–H 0.97, O–H 0.99 | H–O 1.84, O–Th 2.59 | 0.43 | 0.17 | yes |
| whole | whole | −587.1827 | −570.6524 | −1.228 | O–H 0.96, O–H 1.05 | H–O 1.47, O–O 2.47 | 0.71 | 0.22 | yes |
| whole | whole | −586.9639 | −570.6524 | −1.010 | O–H 0.96, O–H 1.00 | H–O 1.69, O–O 2.54 | 2.26 | 0.10 | yes |
| whole | whole | −586.9616 | −570.6524 | −1.007 | O–H 0.96, O–H 1.01 | H–O 1.65, O–O 2.52 | 2.10 | 0.10 | yes |
| split | split | −586.9568 | −570.6524 | −1.002 | O–H 0.96 | H–O 0.96, O–Th 2.45 | −0.19 | 0.60 | yes |
| whole | whole | −586.9390 | −570.6524 | −0.985 | O–H 0.96, O–H 0.99 | H–O 1.74, O–Th 2.57 | 2.02 | 0.12 | yes |
| whole | whole | −586.9370 | −570.6524 | −0.983 | O–H 0.96, O–H 0.99 | H–O 1.74, O–Th 2.59 | 2.07 | 0.10 | yes |
| whole | whole | −586.8828 | −570.6524 | −0.928 | O–H 0.96, O–H 0.99 | H–O 1.81, O–Th 2.61 | 2.21 | 0.10 | yes |
| split | whole | −586.8320 | −570.6524 | −0.878 | O–H 0.96, O–H 0.96 | O–Th 2.68, H–Th 3.22 | 2.53 | 0.05 | yes |
| whole | whole | −586.7388 | −570.6524 | −0.785 | O–H 0.97, O–H 0.98 | H–O 1.84, O–Sc 2.29 | 0.94 | 0.18 | yes |
| whole | whole | −586.7304 | −570.6524 | −0.776 | O–H 0.98, O–H 0.99 | H–O 1.75, O–Sc 2.27 | 0.72 | 0.20 | yes |
| split | whole | −586.6879 | −570.6524 | −0.734 | O–H 0.97, O–H 1.08 | H–O 1.36, O–Sc 2.15 | 0.18 | 0.77 | yes |
| split | split | −586.6817 | −570.6524 | −0.727 | O–H 0.96 | H–O 0.96, O–Sc 1.95 | 0.78 | 0.47 | yes |
| split | split | −586.6798 | −570.6524 | −0.725 | O–H 0.96 | H–O 0.96, O–Sc 1.95 | 0.79 | 0.48 | yes |
| whole | whole | −586.4136 | −570.6524 | −0.459 | O–H 0.96, O–H 0.98 | H–O 1.90, O–O 2.84 | 2.07 | 0.05 | yes |
| split | split | −585.1872 | −570.6524 | 0.767 | O–H 0.96 | H–Pd 1.54, O–Th 2.15 | 1.21 | 0.23 | yes, though still falling |
| split | split | −584.9855 | −570.6524 | 0.969 | O–H 0.95 | O–Th 2.14, H–Th 2.41 | 0.89 | 0.72 | yes |
| split | split | −584.7654 | −570.6524 | 1.189 | O–H 0.95 | H–Th 2.12, O–Th 2.13 | 2.11 | 0.21 | yes |
| split | split | −584.7511 | −570.6524 | 1.203 | O–H 0.96 | H–Th 2.11, O–Th 2.12 | 2.07 | 0.18 | yes |
| split | split | −584.7430 | −570.6524 | 1.211 | O–H 0.95 | O–Th 2.12, H–Th 2.12 | 2.22 | 0.20 | yes |
| split | split | −584.3476 | −570.6524 | 1.607 | O–H 0.97 | H–Th 2.13, O–Th 2.41 | 0.41 | 0.60 | yes |
| split | split | −583.2482 | −570.6524 | 2.706 | H–H 0.75 | O–O 1.46, H–O 2.73 | 1.07 | 0.20 | yes |

#### CO₂

| Started | Ended | Energy (eV) | E_slab (eV) | Adsorption energy (eV) | Its bonds (Å) | Closest contacts (Å) | Height (Å) | Face's largest move (Å) | Counts |
| --- | --- | --- | --- | --- | --- | --- | --- | --- | --- |
| whole | whole | −596.3498 | −570.6524 | −0.940 | C–O 1.16, C–O 1.16 | C–O 2.61, O–O 2.87 | 2.22 | 0.04 | yes |
| whole | whole | −596.3318 | −570.6524 | −0.922 | C–O 1.16, C–O 1.17 | C–O 2.54, O–O 2.81 | 1.73 | 0.05 | yes |
| whole | whole | −596.3292 | −570.6524 | −0.920 | C–O 1.16, C–O 1.16 | C–O 2.55, O–O 2.81 | 1.68 | 0.05 | yes |
| whole | whole | −596.3213 | −570.6524 | −0.912 | C–O 1.16, C–O 1.16 | C–O 2.59, O–O 2.86 | 1.98 | 0.05 | yes |
| whole | whole | −596.2685 | −570.6524 | −0.859 | C–O 1.16, C–O 1.16 | C–O 2.63, O–O 2.90 | 2.44 | 0.04 | yes |
| whole | whole | −596.2640 | −570.6524 | −0.855 | C–O 1.16, C–O 1.16 | C–O 2.55, O–O 2.84 | 2.47 | 0.04 | yes |
| whole | whole | −596.2282 | −570.6524 | −0.819 | C–O 1.15, C–O 1.17 | O–Th 2.82, C–O 2.90 | 1.74 | 0.05 | yes |
| whole | whole | −596.2186 | −570.6524 | −0.809 | C–O 1.15, C–O 1.17 | O–Th 2.79, C–O 3.16 | 1.97 | 0.05 | yes |
| whole | whole | −596.1886 | −570.6524 | −0.779 | C–O 1.15, C–O 1.17 | C–O 2.68, O–Th 2.85 | 2.48 | 0.04 | yes |
| whole | whole | −596.1843 | −570.6524 | −0.775 | C–O 1.15, C–O 1.17 | C–O 2.75, O–Th 2.81 | 2.67 | 0.04 | yes |
| whole | whole | −596.1803 | −570.6524 | −0.771 | C–O 1.15, C–O 1.17 | O–Th 2.81, C–O 3.03 | 2.72 | 0.04 | yes |
| whole | whole | −596.1789 | −570.6524 | −0.770 | C–O 1.15, C–O 1.17 | C–O 2.73, O–Th 2.80 | 2.66 | 0.05 | yes |
| whole | whole | −596.1400 | −570.6524 | −0.731 | C–O 1.15, C–O 1.17 | C–O 2.76, O–Th 2.88 | 2.35 | 0.05 | yes |
| whole | whole | −596.1248 | −570.6524 | −0.715 | C–O 1.15, C–O 1.17 | O–Th 2.87, C–O 3.03 | 2.53 | 0.04 | yes |

#### CO

| Started | Ended | Energy (eV) | E_slab (eV) | Adsorption energy (eV) | Its bonds (Å) | Closest contacts (Å) | Height (Å) | Face's largest move (Å) | Counts |
| --- | --- | --- | --- | --- | --- | --- | --- | --- | --- |
| whole | whole | −587.3396 | −570.6524 | −0.648 | O–C 1.13 | C–O 2.85, O–Th 3.05 | 1.07 | 0.06 | yes |
| whole | whole | −587.3395 | −570.6524 | −0.648 | O–C 1.13 | C–O 2.84, O–Th 3.05 | 1.06 | 0.06 | yes |
| whole | whole | −587.2899 | −570.6524 | −0.598 | O–C 1.13 | C–O 2.76, O–O 3.14 | 2.43 | 0.05 | yes |
| whole | whole | −587.2722 | −570.6524 | −0.580 | O–C 1.13 | C–O 2.75, O–O 3.11 | 2.28 | 0.04 | yes |
| whole | whole | −587.2553 | −570.6524 | −0.563 | O–C 1.13 | C–O 2.77, O–O 3.21 | 2.60 | 0.05 | yes |
| whole | whole | −587.2533 | −570.6524 | −0.561 | O–C 1.12 | C–Th 3.00, O–O 3.61 | 2.37 | 0.03 | yes |
| whole | whole | −587.2373 | −570.6524 | −0.546 | O–C 1.13 | C–Th 2.95, O–O 3.76 | 2.85 | 0.04 | yes |
| whole | whole | −587.2360 | −570.6524 | −0.544 | O–C 1.13 | C–Th 2.95, O–O 3.66 | 2.79 | 0.04 | yes |
| whole | whole | −587.2288 | −570.6524 | −0.537 | O–C 1.13 | C–O 2.80, O–O 3.31 | 2.64 | 0.06 | yes |
| whole | whole | −587.2281 | −570.6524 | −0.536 | O–C 1.13 | C–O 2.76, O–O 3.24 | 2.62 | 0.06 | yes |
| whole | whole | −587.1282 | −570.6524 | −0.436 | O–C 1.13 | O–Th 2.95, C–O 3.27 | 1.87 | 0.04 | yes |
| whole | whole | −587.0824 | −570.6524 | −0.391 | O–C 1.14 | C–Pd 2.77, O–O 3.20 | 1.82 | 0.07 | yes |
| whole | whole | −587.0536 | −570.6524 | −0.362 | O–C 1.13 | O–Th 2.92, C–O 3.87 | 3.00 | 0.02 | yes |
| whole | whole | −587.0523 | −570.6524 | −0.360 | O–C 1.14 | O–Th 3.00, C–O 3.07 | 2.80 | 0.03 | yes |

#### NH₃

| Started | Ended | Energy (eV) | E_slab (eV) | Adsorption energy (eV) | Its bonds (Å) | Closest contacts (Å) | Height (Å) | Face's largest move (Å) | Counts |
| --- | --- | --- | --- | --- | --- | --- | --- | --- | --- |
| whole | whole | −592.6847 | −570.6524 | −1.256 | N–H 1.01, N–H 1.02, N–H 1.03 | H–O 2.15, N–Th 2.74 | 1.09 | 0.09 | yes |
| whole | whole | −592.6804 | −570.6524 | −1.251 | N–H 1.01, N–H 1.01, N–H 1.03 | H–O 2.06, N–Th 2.74 | 1.03 | 0.09 | yes |
| whole | whole | −592.5178 | −570.6524 | −1.089 | N–H 1.01, N–H 1.02, N–H 1.02 | H–O 2.34, N–Th 2.77 | 1.67 | 0.07 | yes |
| whole | whole | −592.5089 | −570.6524 | −1.080 | N–H 1.01, N–H 1.01, N–H 1.02 | H–O 2.55, N–Th 2.76 | 1.77 | 0.07 | yes |
| whole | whole | −592.4406 | −570.6524 | −1.011 | N–H 1.01, N–H 1.01, N–H 1.02 | H–O 2.62, N–Th 2.77 | 2.59 | 0.05 | yes |
| whole | whole | −592.4212 | −570.6524 | −0.992 | N–H 1.01, N–H 1.01, N–H 1.02 | N–Th 2.77, H–O 2.78 | 2.68 | 0.05 | yes |
| whole | whole | −592.4114 | −570.6524 | −0.982 | N–H 1.01, N–H 1.01, N–H 1.02 | H–O 2.74, N–Th 2.79 | 2.71 | 0.06 | yes |
| whole | whole | −592.4052 | −570.6524 | −0.976 | N–H 1.01, N–H 1.01, N–H 1.02 | H–O 2.37, N–Th 2.76 | 2.36 | 0.10 | yes |
| whole | whole | −592.3768 | −570.6524 | −0.948 | N–H 1.01, N–H 1.02, N–H 1.02 | H–O 2.59, N–Th 2.75 | 2.23 | 0.06 | yes |
| whole | whole | −592.3015 | −570.6524 | −0.872 | N–H 1.01, N–H 1.01, N–H 1.02 | N–Sc 2.34, H–O 2.55 | 1.15 | 0.25 | yes |
| whole | whole | −592.2884 | −570.6524 | −0.859 | N–H 1.01, N–H 1.01, N–H 1.01 | N–Sc 2.34, H–O 2.50 | 1.14 | 0.25 | yes |
| whole | whole | −591.7255 | −570.6524 | −0.296 | N–H 1.01, N–H 1.02, N–H 1.02 | H–O 2.15, N–O 3.08 | 2.39 | 0.04 | yes |
| whole | whole | −591.7135 | −570.6524 | −0.284 | N–H 1.01, N–H 1.01, N–H 1.02 | H–O 2.20, N–O 3.14 | 1.59 | 0.03 | yes |
| whole | whole | −591.5992 | −570.6524 | −0.170 | N–H 1.01, N–H 1.01, N–H 1.02 | H–O 2.08, N–O 3.07 | 2.83 | 0.04 | yes |

For the most strongly bound try, H₂O, split, E = −587.5024 − (−570.6524) − (−15.3019) = −1.548 eV.

### The check in DFT

These lowest tries are run as they are in r²SCAN+rVV10, with a dipole correction, a 600 eV cutoff and a 2×2×1 mesh. Forces remain, since DFT relaxes nothing here and the held atoms never moved. For the clean slab VASP printed:

```
       N       E                     dE             d eps       ncg     rms          rms(c)
DAV:   1    -0.151376817437E+04   -0.15138E+04   -0.24155E+01  4416   0.305E+01    0.167E+01
DAV:   2    -0.152743041774E+04   -0.13662E+02   -0.20666E+02  4472   0.547E+01    0.413E+01
DAV:   3    -0.151465149008E+04    0.12779E+02   -0.23329E+02  4240   0.310E+01    0.108E+01
DAV:   4    -0.151256659774E+04    0.20849E+01   -0.91058E+00  4848   0.164E+01    0.695E+00
DAV:   5    -0.151253394065E+04    0.32657E-01   -0.23331E+00  5288   0.569E+00    0.432E+00
DAV:   6    -0.151248696354E+04    0.46977E-01   -0.30024E-01  5304   0.228E+00    0.341E+00
DAV:   7    -0.151242698395E+04    0.59980E-01   -0.14740E-01  5200   0.214E+00    0.196E+00
DAV:   8    -0.151241212558E+04    0.14858E-01   -0.14426E-01  4904   0.230E+00    0.870E-01
DAV:   9    -0.151242002197E+04   -0.78964E-02   -0.10211E-01  4920   0.109E+00    0.792E-01
DAV:  10    -0.151241971635E+04    0.30563E-03   -0.14394E-02  5024   0.585E-01    0.718E-01
DAV:  11    -0.151241787348E+04    0.18429E-02   -0.49670E-03  4992   0.390E-01    0.677E-01
DAV:  12    -0.151241423812E+04    0.36354E-02   -0.28089E-03  4488   0.543E-01    0.539E-01
DAV:  13    -0.151241101493E+04    0.32232E-02   -0.18862E-02  4744   0.134E+00    0.319E-01
DAV:  14    -0.151241242548E+04   -0.14106E-02   -0.16845E-02  4640   0.570E-01    0.317E-01
DAV:  15    -0.151241234559E+04    0.79897E-04   -0.10491E-03  3696   0.249E-01    0.247E-01
DAV:  16    -0.151241254899E+04   -0.20340E-03   -0.32341E-03  4592   0.237E-01    0.172E-01
DAV:  17    -0.151241248330E+04    0.65687E-04   -0.67781E-04  3904   0.158E-01    0.117E-01
DAV:  18    -0.151241263032E+04   -0.14702E-03   -0.80241E-04  4048   0.120E-01    0.187E-01
DAV:  19    -0.151241244685E+04    0.18347E-03   -0.65887E-05  2120   0.120E-01    0.153E-01
DAV:  20    -0.151241198677E+04    0.46009E-03   -0.38185E-04  2464   0.278E-01    0.551E-02
DAV:  21    -0.151241207237E+04   -0.85602E-04   -0.18764E-03  4160   0.125E-01    0.542E-02
DAV:  22    -0.151241210074E+04   -0.28367E-04   -0.11805E-04  2192   0.727E-02
   1 F= -.15124121E+04 E0= -.15124121E+04  d E =-.637954E-42

  FREE ENERGIE OF THE ION-ELECTRON SYSTEM (eV)
  ---------------------------------------------------
  free  energy   TOTEN  =     -1512.41210074 eV

  energy  without entropy=    -1512.41210074  energy(sigma->0) =    -1512.41210074

 dipolmoment           0.000000      0.000000     -0.289201 electrons x Angstroem
```

With H₂O, split:

```
       N       E                     dE             d eps       ncg     rms          rms(c)
DAV:   1    -0.152936349407E+04   -0.15294E+04   -0.21844E+01  4352   0.227E+01    0.911E+00
DAV:   2    -0.152920913106E+04    0.15436E+00   -0.61022E+00  4928   0.160E+01    0.687E+00
DAV:   3    -0.152913023658E+04    0.78894E-01   -0.10796E+00  5280   0.509E+00    0.309E+00
DAV:   4    -0.152909499584E+04    0.35241E-01   -0.31532E-01  5184   0.268E+00    0.209E+00
DAV:   5    -0.152909311128E+04    0.18846E-02   -0.83874E-02  5112   0.127E+00    0.125E+00
DAV:   6    -0.152908359811E+04    0.95132E-02   -0.30902E-02  4768   0.112E+00    0.469E-01
DAV:   7    -0.152908551812E+04   -0.19200E-02   -0.35104E-02  4984   0.727E-01    0.688E-01
DAV:   8    -0.152908640556E+04   -0.88744E-03   -0.10887E-02  4952   0.452E-01    0.529E-01
DAV:   9    -0.152908657894E+04   -0.17338E-03   -0.22992E-03  4928   0.251E-01    0.367E-01
DAV:  10    -0.152908674519E+04   -0.16625E-03   -0.13048E-03  4592   0.192E-01    0.171E-01
DAV:  11    -0.152908678049E+04   -0.35296E-04   -0.43901E-04  3304   0.997E-02
   1 F= -.15290868E+04 E0= -.15290868E+04  d E =-.512745E-19

  FREE ENERGIE OF THE ION-ELECTRON SYSTEM (eV)
  ---------------------------------------------------
  free  energy   TOTEN  =     -1529.08678049 eV

  energy  without entropy=    -1529.08678049  energy(sigma->0) =    -1529.08678049

 dipolmoment           0.000000      0.000000      0.012568 electrons x Angstroem

 POSITION                                       TOTAL-FORCE (eV/Angst)
 -----------------------------------------------------------------------------------
      4.72037      1.93703     21.56870        -0.029338      0.004352      0.096046
      2.08999      0.74561     18.88037         0.024173     -0.061240     -0.050081
      2.04824      7.53553      8.11884        -0.023514     -0.068044     -0.133944
      3.73861      2.73811      8.51280        -0.113555     -0.118874     -0.092650
      4.53756      6.94381      8.75040        -0.141367     -0.111947     -0.029124
      6.62279      2.08329      9.02261        -0.022212     -0.116503     -0.022058
      7.33282      6.23843      9.31854         0.052631      0.142343     -0.098959
      0.93427      1.46550      9.73088        -0.016490     -0.005181     -0.017121
      1.51278      5.67315      9.95158         0.046357      0.177668     -0.068349
      3.82454      4.71185     10.26448        -0.158329      0.155628     -0.013444
      3.41876      0.73234     10.23065        -0.185312     -0.084561     -0.029006
      5.95706      0.11923     10.74856         0.119188     -0.013138      0.091801
      6.62122      4.08860     10.95191         0.038314     -0.004886      0.073735
      7.21418      8.10078     11.37860        -0.051604      0.002840     -0.024870
      0.90285      3.61423     11.46866         0.058556     -0.105768      0.083110
      1.22164      7.38184     11.93394        -0.325623      0.078557     -0.263673
      3.10043      2.46620     12.18289         0.064941     -0.108419      0.394320
      3.73844      6.55998     12.43071         0.004881      0.378770      0.343133
      5.97242      1.96345     12.82241        -0.131813      0.004246     -0.077566
      6.39200      6.06082     13.06413         0.249317     -0.190941      0.296114
      0.03072      1.46653     13.39195        -0.104830     -0.024111      0.290786
      0.64908      5.55734     13.72427        -0.069449      0.218934      0.498182
      2.93774      4.42624     13.94433        -0.059874     -0.062859      0.128040
      2.52117      0.64069     14.00202         0.100253     -0.018523      0.138812
      3.83080      8.46753     14.55581        -0.092735      0.115322      0.444515
      5.76060      3.94838     14.75569         0.070925      0.046913      0.013680
      6.33613      7.87834     15.15182         0.073329      0.047590      0.115658
      0.05467      3.47970     15.33963        -0.047689      0.019992      0.002406
      0.34985      7.35451     15.79626        -0.065824      0.197996      0.175717
      2.19401      2.28117     15.99240         0.094295     -0.051071      0.081059
      2.85879      6.43620     16.22370         0.066188      0.163009     -0.001427
      5.06272      1.84748     16.64999         0.006202     -0.060626      0.156241
      5.44977      5.92866     16.88486         0.101727      0.009186      0.034186
      7.76945      1.23115     16.98718        -0.037542     -0.094244      0.226024
     -0.40055      5.47049     17.34431        -0.116891      0.021937      0.141727
      2.00683      4.34990     17.69410         0.035002     -0.132689     -0.061001
      1.40494      0.81619     18.20348         0.046705     -0.118081      0.040817
      2.85698      8.21657     18.29258        -0.016990      0.211816      0.075461
      4.76891      3.88590     18.61988         0.016394     -0.074269      0.009015
      5.42665      7.77937     18.83004         0.126896      0.134463      0.027724
      7.62708      3.07173     18.81462         0.023767     -0.038864      0.024461
      5.12588      1.54810     20.79706        -0.050302     -0.025598      0.257355
      2.99218      5.77361      8.61629         0.090137     -0.240672      0.241932
      2.51540      2.65929     10.23354         0.061604      0.149982     -0.103158
      1.97079      5.42262     12.13414         0.414201     -0.142670     -0.223228
      1.73021      2.59359     13.98156        -0.063504     -0.153285     -0.293325
      1.03757      5.35985     15.92652        -0.081769     -0.002264     -0.108492
      0.55200      2.70850     17.49099         0.004705      0.197482     -0.024566
      5.25572      3.45546      9.62003        -0.023490      0.048273     -0.108688
     -0.25450      4.83267     10.33503         0.035725     -0.062051      0.051448
      4.49753      3.28423     13.35823        -0.004816     -0.023118     -0.077035
      7.49991      4.68455     14.10590        -0.217810     -0.143397      0.299200
      3.55673      3.17201     17.18721        -0.042458     -0.042257      0.015803
      6.54669      4.51771     17.91684         0.016382      0.198028     -0.040955
      4.99026      0.57178      8.66570         0.216358      0.066176     -0.227176
      0.33844      7.80984      9.72673        -0.005776      0.056726      0.046004
      5.57121      6.39093     10.82079        -0.101396     -0.201214      0.034136
      7.71526      1.83207     11.11955         0.001642      0.204366     -0.248758
      4.25619      0.32931     12.36044         0.095163     -0.169856      0.213387
     -0.49957      7.69531     13.51613        -0.113699      0.199714     -0.258784
      4.62700      6.19500     14.67768         0.180077     -0.390744     -1.392200
      6.81734      1.65717     14.96611        -0.087577      0.251096     -0.354096
      3.39087      0.23578     16.17248        -0.235150      0.262296     -0.429017
      7.16378      7.57795     17.31929         0.260992     -0.364714     -0.320169
      3.74012      6.17816     18.31351        -0.076109     -0.302677      0.372721
      5.92489      1.45340     18.81265         0.117812      0.163655     -0.341837
 -----------------------------------------------------------------------------------
    total drift:                                0.009664      0.007686     -0.002937
```

For H₂O alone:

```
  FREE ENERGIE OF THE ION-ELECTRON SYSTEM (eV)
  ---------------------------------------------------
  free  energy   TOTEN  =       -15.06444121 eV

  energy  without entropy=      -15.06444121  energy(sigma->0) =      -15.06444121
```

So E = −1529.0868 − (−1512.4121) − (−15.0644) = −1.610 eV, against PET-MAD's −1.548. The largest force on the molecule's atoms is 0.26 eV/Å.

With H₂O:

```
       N       E                     dE             d eps       ncg     rms          rms(c)
DAV:   1    -0.152900586419E+04   -0.15290E+04   -0.22567E+01  4368   0.196E+01    0.837E+00
DAV:   2    -0.152887221195E+04    0.13365E+00   -0.37684E+00  4944   0.123E+01    0.593E+00
DAV:   3    -0.152878978908E+04    0.82423E-01   -0.11343E+00  5248   0.430E+00    0.267E+00
DAV:   4    -0.152879424531E+04   -0.44562E-02   -0.25803E-01  5000   0.225E+00    0.154E+00
DAV:   5    -0.152878394710E+04    0.10298E-01   -0.48110E-02  4744   0.114E+00    0.785E-01
DAV:   6    -0.152878464016E+04   -0.69307E-03   -0.27436E-02  5256   0.668E-01    0.658E-01
DAV:   7    -0.152878540354E+04   -0.76338E-03   -0.12694E-02  4992   0.432E-01    0.273E-01
DAV:   8    -0.152878551962E+04   -0.11608E-03   -0.19995E-03  4984   0.213E-01    0.931E-02
DAV:   9    -0.152878555764E+04   -0.38018E-04   -0.96811E-04  4096   0.145E-01    0.755E-02
DAV:  10    -0.152878557087E+04   -0.13226E-04   -0.10012E-04  2120   0.849E-02
   1 F= -.15287856E+04 E0= -.15287856E+04  d E =-.262035E-61

  FREE ENERGIE OF THE ION-ELECTRON SYSTEM (eV)
  ---------------------------------------------------
  free  energy   TOTEN  =     -1528.78557087 eV

  energy  without entropy=    -1528.78557087  energy(sigma->0) =    -1528.78557087

 dipolmoment           0.000000      0.000000     -0.203453 electrons x Angstroem

 POSITION                                       TOTAL-FORCE (eV/Angst)
 -----------------------------------------------------------------------------------
      0.82753      5.88027     18.96552        -0.122702     -0.149792     -0.131802
      1.23899      7.29726     19.49691         0.012127      0.075543     -0.046027
      2.04824      7.53553      8.11884        -0.018837     -0.069682     -0.136706
      3.73861      2.73811      8.51280        -0.109550     -0.114793     -0.092282
      4.53756      6.94381      8.75040        -0.136831     -0.111719     -0.024951
      6.62279      2.08329      9.02261        -0.012719     -0.109826     -0.012439
      7.33282      6.23843      9.31854         0.048413      0.133849     -0.097794
      0.93427      1.46550      9.73088        -0.029941      0.003380     -0.011648
      1.51278      5.67315      9.95158         0.041197      0.169673     -0.079540
      3.82454      4.71185     10.26448        -0.151747      0.152682     -0.017117
      3.41876      0.73234     10.23065        -0.186263     -0.075430     -0.044029
      5.95706      0.11923     10.74856         0.135181     -0.001387      0.101747
      6.62122      4.08860     10.95191         0.040709     -0.014154      0.080799
      7.21418      8.10078     11.37860        -0.085380      0.023925     -0.059081
      0.90285      3.61423     11.46866         0.043064     -0.122623      0.064325
      1.22164      7.38184     11.93394        -0.299155      0.080241     -0.314101
      3.10043      2.46620     12.18289         0.073087     -0.085790      0.384352
      3.73844      6.55998     12.43071         0.064399      0.346868      0.411076
      5.97242      1.96345     12.82241        -0.169636      0.050166     -0.358469
      6.39200      6.06082     13.06413         0.159114     -0.207379      0.371345
      0.03072      1.46653     13.39195        -0.121126     -0.005145      0.205550
      0.64908      5.55734     13.72427        -0.052953      0.024604      0.385947
      2.93774      4.42624     13.94433         0.022328      0.073765      0.124857
      2.52117      0.64069     14.00202        -0.070341     -0.016168      0.406757
      3.83080      8.46753     14.55581        -0.077022     -0.047402      0.424486
      5.76060      3.94838     14.75569         0.041824      0.112803     -0.012266
      6.35296      7.89374     15.14524         0.069698      0.083213      0.102279
      0.05940      3.47709     15.34971        -0.054242      0.040838      0.006983
      0.36623      7.27362     15.75602        -0.071878      0.215344      0.207157
      2.27350      2.35930     15.93726         0.107017     -0.013254      0.137704
      2.87053      6.44332     16.29529         0.104049      0.138352      0.155815
      5.08708      1.86402     16.59600        -0.020991     -0.065139      0.108378
      5.50877      5.92465     16.92363        -0.020322      0.051211      0.188581
      7.64732      1.25512     17.00986         0.031685     -0.182354      0.165038
     -0.28433      5.52788     17.53977        -0.003623      0.037311      0.080872
      2.04439      4.28645     17.69150         0.071041      0.016667      0.042687
      1.45795      0.68578     17.85328         0.021463     -0.185650     -0.008677
      3.04840      8.36115     18.29045         0.060272      0.002690      0.103822
      4.84763      3.82146     18.64056         0.104024      0.048520      0.061929
      5.52775      7.89850     18.89765         0.055130     -0.166389      0.096824
      7.71701      3.02812     18.84807        -0.039483      0.030689     -0.015290
      1.47555      6.36023     19.54522        -0.005113      0.062515      0.052270
      2.99218      5.77361      8.61629         0.084152     -0.240921      0.246982
      2.51540      2.65929     10.23354         0.061841      0.150119     -0.094453
      1.97079      5.42262     12.13414         0.340260     -0.132587     -0.154090
      1.73021      2.59359     13.98156         0.041281     -0.040932     -0.649243
      1.06427      5.31490     15.96458        -0.095980     -0.037658     -0.124162
      0.68922      2.53570     17.48049         0.048151      0.108671     -0.012634
      5.25572      3.45546      9.62003        -0.026163      0.047128     -0.104950
     -0.25450      4.83267     10.33503         0.043521     -0.062375      0.052374
      4.49753      3.28423     13.35823        -0.068591      0.059574     -0.077826
      7.49991      4.68455     14.10590        -0.076873     -0.154323      0.392454
      3.62176      3.19442     17.16328        -0.125868     -0.042095      0.023611
      6.63734      4.52396     17.97884        -0.095654      0.151751      0.051480
      4.99026      0.57178      8.66570         0.205236      0.061553     -0.226148
      0.33844      7.80984      9.72673         0.003153      0.051036      0.067264
      5.57121      6.39093     10.82079        -0.096571     -0.198006      0.013828
      7.71526      1.83207     11.11955         0.070449      0.204106     -0.402522
      4.25619      0.32931     12.36044        -0.049171     -0.282919      0.432620
     -0.49957      7.69531     13.51613         0.130619      0.017580     -0.351608
      4.62700      6.19500     14.67768         0.146760     -0.159507     -1.014798
      6.81072      1.64404     14.91631        -0.158153      0.277631     -0.307010
      3.30971      0.24438     16.24382        -0.039220      0.256370     -0.652385
      7.22466      7.60772     17.30790         0.239444     -0.242391     -0.264410
      3.77777      6.21543     18.36596         0.057870     -0.390709     -0.089823
      6.03033      1.47619     18.60390        -0.086460      0.368133      0.236089
 -----------------------------------------------------------------------------------
    total drift:                               -0.009664      0.005253      0.030110
```

So E = −1528.7856 − (−1512.4121) − (−15.0644) = −1.309 eV, against PET-MAD's −1.305. The largest force on the molecule's atoms is 0.23 eV/Å.

With NH₃:

```
       N       E                     dE             d eps       ncg     rms          rms(c)
DAV:   1    -0.153786094678E+04   -0.15379E+04   -0.19744E+01  4544   0.344E+01    0.256E+01
DAV:   2    -0.161301812650E+04   -0.75157E+02   -0.12817E+02  4560   0.918E+01    0.646E+01
DAV:   3    -0.154798473770E+04    0.65033E+02   -0.37621E+01  5056   0.546E+01    0.290E+01
DAV:   4    -0.153799036921E+04    0.99944E+01   -0.20671E+01  5072   0.267E+01    0.163E+01
DAV:   5    -0.153581981862E+04    0.21706E+01   -0.56844E+00  5032   0.154E+01    0.106E+01
DAV:   6    -0.153451964184E+04    0.13002E+01   -0.44744E+00  5344   0.884E+00    0.610E+00
DAV:   7    -0.153422414947E+04    0.29549E+00   -0.11974E+00  5272   0.472E+00    0.458E+00
DAV:   8    -0.153407393697E+04    0.15021E+00   -0.28702E-01  5312   0.241E+00    0.359E+00
DAV:   9    -0.153386891308E+04    0.20502E+00   -0.36184E-01  5136   0.337E+00    0.212E+00
DAV:  10    -0.153381799316E+04    0.50920E-01   -0.37758E-01  5120   0.246E+00    0.131E+00
DAV:  11    -0.153382253862E+04   -0.45455E-02   -0.66460E-02  5120   0.991E-01    0.102E+00
DAV:  12    -0.153381630266E+04    0.62360E-02   -0.23377E-02  5328   0.682E-01    0.702E-01
DAV:  13    -0.153381452001E+04    0.17827E-02   -0.16057E-02  5136   0.540E-01    0.377E-01
DAV:  14    -0.153381514056E+04   -0.62055E-03   -0.56719E-03  5240   0.275E-01    0.227E-01
DAV:  15    -0.153381534208E+04   -0.20152E-03   -0.15508E-03  4328   0.149E-01    0.164E-01
DAV:  16    -0.153381548860E+04   -0.14652E-03   -0.51862E-04  2736   0.127E-01    0.127E-01
DAV:  17    -0.153381577605E+04   -0.28746E-03   -0.86126E-04  3672   0.122E-01    0.666E-02
DAV:  18    -0.153381595640E+04   -0.18035E-03   -0.35311E-04  3032   0.928E-02    0.376E-02
DAV:  19    -0.153381606774E+04   -0.11134E-03   -0.67827E-05  2152   0.680E-02    0.274E-02
DAV:  20    -0.153381627396E+04   -0.20622E-03   -0.55758E-05  2144   0.880E-02    0.236E-02
DAV:  21    -0.153381632627E+04   -0.52308E-04   -0.20147E-04  2512   0.641E-02
   1 F= -.15338163E+04 E0= -.15338163E+04  d E =-.365869E-13

  FREE ENERGIE OF THE ION-ELECTRON SYSTEM (eV)
  ---------------------------------------------------
  free  energy   TOTEN  =     -1533.81632627 eV

  energy  without entropy=    -1533.81632627  energy(sigma->0) =    -1533.81632627

 dipolmoment           0.000000      0.000000     -0.483869 electrons x Angstroem

 POSITION                                       TOTAL-FORCE (eV/Angst)
 -----------------------------------------------------------------------------------
      0.88347      5.80650     19.21392        -0.055874     -0.098486     -0.106701
      1.34253      5.72242     20.77650        -0.016574     -0.023284      0.033888
      1.22569      7.18909     20.04413        -0.005933      0.044591      0.008889
      1.51194      6.22349     19.91218         0.068457      0.036877     -0.000673
      2.04824      7.53553      8.11884        -0.013505     -0.073498     -0.125313
      3.73861      2.73811      8.51280        -0.109587     -0.116514     -0.083135
      4.53756      6.94381      8.75040        -0.145050     -0.113852     -0.019267
      6.62279      2.08329      9.02261        -0.016928     -0.115194     -0.007015
      7.33282      6.23843      9.31854         0.046465      0.140734     -0.093716
      0.93427      1.46550      9.73088        -0.027370      0.001738     -0.006487
      1.51278      5.67315      9.95158         0.051889      0.174851     -0.081962
      3.82454      4.71185     10.26448        -0.154053      0.157602     -0.020656
      3.41876      0.73234     10.23065        -0.184877     -0.076835     -0.046963
      5.95706      0.11923     10.74856         0.134819     -0.001953      0.100320
      6.62122      4.08860     10.95191         0.035027     -0.014788      0.083132
      7.21418      8.10078     11.37860        -0.087317      0.022708     -0.062632
      0.90285      3.61423     11.46866         0.048257     -0.125201      0.068881
      1.22164      7.38184     11.93394        -0.299643      0.077966     -0.314655
      3.10043      2.46620     12.18289         0.076686     -0.085368      0.378656
      3.73844      6.55998     12.43071         0.065472      0.349172      0.405053
      5.97242      1.96345     12.82241        -0.166183      0.042694     -0.347597
      6.39200      6.06082     13.06413         0.170066     -0.199156      0.386088
      0.03072      1.46653     13.39195        -0.155206     -0.036125      0.204632
      0.64908      5.55734     13.72427        -0.052370      0.025013      0.397386
      2.93774      4.42624     13.94433         0.026749      0.087346      0.103799
      2.52117      0.64069     14.00202        -0.074076      0.008211      0.440527
      3.83080      8.46753     14.55581        -0.048909     -0.017904      0.441744
      5.76060      3.94838     14.75569         0.047453      0.096506     -0.007018
      6.35776      7.89433     15.15280         0.046156      0.068105      0.100364
      0.05748      3.46544     15.34474        -0.057590      0.037264      0.032589
      0.36638      7.28219     15.75274        -0.059310      0.206392      0.243970
      2.28180      2.37699     15.93595         0.100126     -0.023150      0.146020
      2.86774      6.44485     16.28724         0.109812      0.129309      0.182974
      5.07366      1.86737     16.60661         0.006327     -0.099081      0.174073
      5.50352      5.92134     16.92240         0.007218      0.030559      0.179801
      7.62640      1.24982     17.01579         0.012294     -0.155252      0.214618
     -0.32562      5.50654     17.46527        -0.036691      0.035322      0.139226
      2.03491      4.30330     17.70550         0.061910     -0.040960      0.020560
      1.44002      0.70835     17.82696         0.022694     -0.201415      0.024905
      3.02109      8.33268     18.30305         0.095831      0.082289      0.097816
      4.83623      3.81551     18.66674         0.127175      0.057518      0.117992
      5.51443      7.88772     18.90078         0.103559     -0.107367      0.168547
      7.71083      3.02970     18.85486        -0.077509      0.011522      0.027386
      2.99218      5.77361      8.61629         0.083496     -0.237158      0.247417
      2.51540      2.65929     10.23354         0.050624      0.152024     -0.091531
      1.97079      5.42262     12.13414         0.350155     -0.135213     -0.170658
      1.73021      2.59359     13.98156         0.051288     -0.044041     -0.661188
      1.06208      5.32016     15.95529        -0.095856     -0.052707     -0.149226
      0.66823      2.55016     17.45826         0.100894      0.109118     -0.050864
      5.25572      3.45546      9.62003        -0.029384      0.048308     -0.102616
     -0.25450      4.83267     10.33503         0.042035     -0.066266      0.050533
      4.49753      3.28423     13.35823        -0.072052      0.062020     -0.078257
      7.49991      4.68455     14.10590        -0.115862     -0.203836      0.379277
      3.61208      3.20124     17.18271        -0.135870     -0.065075     -0.010574
      6.61791      4.51713     17.97685        -0.039089      0.144901      0.012592
      4.99026      0.57178      8.66570         0.203148      0.058505     -0.222289
      0.33844      7.80984      9.72673         0.000546      0.046820      0.061758
      5.57121      6.39093     10.82079        -0.094358     -0.200629     -0.002015
      7.71526      1.83207     11.11955         0.081200      0.211712     -0.402935
      4.25619      0.32931     12.36044        -0.064208     -0.283717      0.430374
     -0.49957      7.69531     13.51613         0.134214      0.051586     -0.363775
      4.62700      6.19500     14.67768         0.109973     -0.160610     -1.017018
      6.80681      1.63873     14.91707        -0.172977      0.294566     -0.369822
      3.30155      0.24603     16.25189        -0.063186      0.280495     -0.730231
      7.23004      7.59882     17.31379         0.250477     -0.203785     -0.369999
      3.77647      6.21159     18.36588        -0.094094     -0.363089     -0.090032
      6.02231      1.46871     18.60711        -0.101001      0.357167      0.101034
 -----------------------------------------------------------------------------------
    total drift:                               -0.013122     -0.006509     -0.332794
```

For NH₃ alone:

```
  FREE ENERGIE OF THE ION-ELECTRON SYSTEM (eV)
  ---------------------------------------------------
  free  energy   TOTEN  =       -20.19720939 eV

  energy  without entropy=      -20.19720939  energy(sigma->0) =      -20.19720939
```

So E = −1533.8163 − (−1512.4121) − (−20.1972) = −1.207 eV, against PET-MAD's −1.256. The largest force on the molecule's atoms is 0.16 eV/Å.

With CO₂:

```
       N       E                     dE             d eps       ncg     rms          rms(c)
DAV:   1    -0.154019063985E+04   -0.15402E+04   -0.32347E+01  4544   0.318E+01    0.205E+01
DAV:   2    -0.158312592114E+04   -0.42935E+02   -0.28152E+02  4384   0.774E+01    0.600E+01
DAV:   3    -0.154418703861E+04    0.38939E+02   -0.19414E+02  4800   0.451E+01    0.163E+01
DAV:   4    -0.153907620392E+04    0.51108E+01   -0.19276E+01  4848   0.195E+01    0.105E+01
DAV:   5    -0.153880488084E+04    0.27132E+00   -0.50060E+00  5392   0.883E+00    0.596E+00
DAV:   6    -0.153847345068E+04    0.33143E+00   -0.84651E-01  5384   0.396E+00    0.437E+00
DAV:   7    -0.153829533707E+04    0.17811E+00   -0.58567E-01  5208   0.297E+00    0.279E+00
DAV:   8    -0.153823669313E+04    0.58644E-01   -0.15698E-01  5352   0.174E+00    0.176E+00
DAV:   9    -0.153819213670E+04    0.44556E-01   -0.18371E-01  5176   0.198E+00    0.618E-01
DAV:  10    -0.153819816533E+04   -0.60286E-02   -0.87578E-02  5184   0.108E+00    0.540E-01
DAV:  11    -0.153819930995E+04   -0.11446E-02   -0.15637E-02  5384   0.521E-01    0.397E-01
DAV:  12    -0.153819957193E+04   -0.26198E-03   -0.62720E-03  5200   0.309E-01    0.320E-01
DAV:  13    -0.153820004533E+04   -0.47341E-03   -0.20278E-03  4832   0.213E-01    0.249E-01
DAV:  14    -0.153820032848E+04   -0.28315E-03   -0.12147E-03  4560   0.174E-01    0.840E-02
DAV:  15    -0.153820032348E+04    0.49975E-05   -0.18639E-04  2320   0.103E-01
   1 F= -.15382003E+04 E0= -.15382003E+04  d E =-.863302E-48

  FREE ENERGIE OF THE ION-ELECTRON SYSTEM (eV)
  ---------------------------------------------------
  free  energy   TOTEN  =     -1538.20032348 eV

  energy  without entropy=    -1538.20032348  energy(sigma->0) =    -1538.20032348

 dipolmoment           0.000000      0.000000     -0.384936 electrons x Angstroem

 POSITION                                       TOTAL-FORCE (eV/Angst)
 -----------------------------------------------------------------------------------
      3.98787      3.44313     21.10923         0.069992      0.181024     -0.500314
      2.04824      7.53553      8.11884        -0.019213     -0.072878     -0.127226
      3.73861      2.73811      8.51280        -0.107944     -0.115262     -0.083049
      4.53756      6.94381      8.75040        -0.138581     -0.114749     -0.019964
      6.62279      2.08329      9.02261        -0.019303     -0.107169     -0.010952
      7.33282      6.23843      9.31854         0.051794      0.131881     -0.092730
      0.93427      1.46550      9.73088        -0.025233      0.001628     -0.010934
      1.51278      5.67315      9.95158         0.041939      0.168892     -0.081363
      3.82454      4.71185     10.26448        -0.152227      0.153338     -0.021526
      3.41876      0.73234     10.23065        -0.187386     -0.075834     -0.050836
      5.95706      0.11923     10.74856         0.135697     -0.006267      0.092797
      6.62122      4.08860     10.95191         0.040090     -0.008723      0.069551
      7.21418      8.10078     11.37860        -0.084566      0.013313     -0.071952
      0.90285      3.61423     11.46866         0.044117     -0.114778      0.054703
      1.22164      7.38184     11.93394        -0.305036      0.074354     -0.320763
      3.10043      2.46620     12.18289         0.076155     -0.083566      0.365527
      3.73844      6.55998     12.43071         0.064456      0.350263      0.394331
      5.97242      1.96345     12.82241        -0.148905      0.028542     -0.263105
      6.39200      6.06082     13.06413         0.186815     -0.199438      0.371245
      0.03072      1.46653     13.39195        -0.185044     -0.075654      0.220563
      0.64908      5.55734     13.72427        -0.054539      0.002172      0.385940
      2.93774      4.42624     13.94433         0.024819      0.100034      0.093726
      2.52117      0.64069     14.00202        -0.056005      0.033187      0.514875
      3.83080      8.46753     14.55581        -0.032866      0.011975      0.470629
      5.76060      3.94838     14.75569         0.031186      0.056382      0.030813
      6.36224      7.88621     15.15859         0.067486      0.054060      0.166239
      0.05677      3.45242     15.33899        -0.029144      0.037789      0.054625
      0.38094      7.28195     15.74713        -0.054821      0.257079      0.333201
      2.28968      2.39528     15.93464         0.115317     -0.013596      0.220874
      2.88223      6.44173     16.27560         0.065668      0.110561      0.186684
      5.07256      1.84279     16.63848        -0.056635     -0.065842      0.204176
      5.48348      5.91065     16.92569         0.079642      0.009797      0.200280
      7.62446      1.23554     17.02105         0.017463     -0.186146      0.304316
     -0.36037      5.47408     17.37943        -0.064636      0.035049      0.145402
      2.06193      4.33081     17.73723         0.050003     -0.059894      0.010494
      1.44764      0.72421     17.79953         0.013235     -0.207154      0.053578
      3.01345      8.26212     18.32881        -0.005848      0.142017      0.071813
      4.85195      3.80178     18.66893         0.058450      0.010313      0.099600
      5.51880      7.85884     18.90238         0.128830     -0.049270      0.081817
      7.68929      3.00816     18.84604        -0.044984      0.011413      0.045043
      3.51080      4.50055     21.11027        -0.083008      0.103677      0.156632
      4.45374      2.37968     21.14684         0.070523     -0.238387      0.136243
      2.99218      5.77361      8.61629         0.081489     -0.232066      0.256529
      2.51540      2.65929     10.23354         0.053901      0.146144     -0.080955
      1.97079      5.42262     12.13414         0.348735     -0.134421     -0.150702
      1.73021      2.59359     13.98156         0.033605     -0.048089     -0.690122
      1.06825      5.31551     15.95388        -0.113816     -0.027126     -0.268460
      0.65556      2.55435     17.45229         0.036749      0.104576     -0.076084
      5.25572      3.45546      9.62003        -0.021026      0.051538     -0.107311
     -0.25450      4.83267     10.33503         0.043534     -0.066814      0.048893
      4.49753      3.28423     13.35823        -0.052180      0.044882     -0.079712
      7.49991      4.68455     14.10590        -0.112462     -0.256248      0.362701
      3.61933      3.19789     17.19124        -0.145949     -0.090586      0.061987
      6.61580      4.49091     17.94839        -0.013329      0.187520      0.056003
      4.99026      0.57178      8.66570         0.204012      0.062708     -0.208907
      0.33844      7.80984      9.72673        -0.007123      0.049465      0.075716
      5.57121      6.39093     10.82079        -0.086108     -0.197258      0.021933
      7.71526      1.83207     11.11955         0.066616      0.210722     -0.333350
      4.25619      0.32931     12.36044        -0.043974     -0.261573      0.454044
     -0.49957      7.69531     13.51613         0.133184      0.054311     -0.348116
      4.62700      6.19500     14.67768         0.143791     -0.141882     -1.202629
      6.80610      1.63302     14.92994        -0.169535      0.299256     -0.452755
      3.30271      0.24637     16.25740        -0.026525      0.204312     -0.736100
      7.25482      7.59608     17.32342         0.112034     -0.295913     -0.386571
      3.79203      6.17062     18.33875        -0.094652     -0.155205     -0.005862
      6.01384      1.43659     18.65309         0.051278      0.207616     -0.091172
 -----------------------------------------------------------------------------------
    total drift:                               -0.009322      0.008575     -0.166966
```

For CO₂ alone:

```
  FREE ENERGIE OF THE ION-ELECTRON SYSTEM (eV)
  ---------------------------------------------------
  free  energy   TOTEN  =       -25.19075556 eV

  energy  without entropy=      -25.19075556  energy(sigma->0) =      -25.19075556
```

So E = −1538.2003 − (−1512.4121) − (−25.1908) = −0.597 eV, against PET-MAD's −0.940. The largest force on the molecule's atoms is 0.54 eV/Å.

### Result

| Molecule | PET-MAD (eV) | DFT at that geometry, where checked (eV) | Closest contacts (Å) |
| --- | --- | --- | --- |
| H₂O, split | −1.55 | −1.61 | H–O 0.97, O–Th 2.14 |
| H₂O | −1.30 | −1.31 | H–O 1.84, O–Th 2.59 |
| NH₃ | −1.26 | −1.21 | H–O 2.15, N–Th 2.74 |
| CO₂ | −0.94 | −0.60 | C–O 2.61, O–O 2.87 |
| CO | −0.65 |  | C–O 2.85, O–Th 3.05 |

DFT differs from PET-MAD by −0.06, 0.00, +0.05 and +0.34 eV. The largest in size, 0.34 eV, is taken as PET-MAD's error bar for the molecules that were checked.

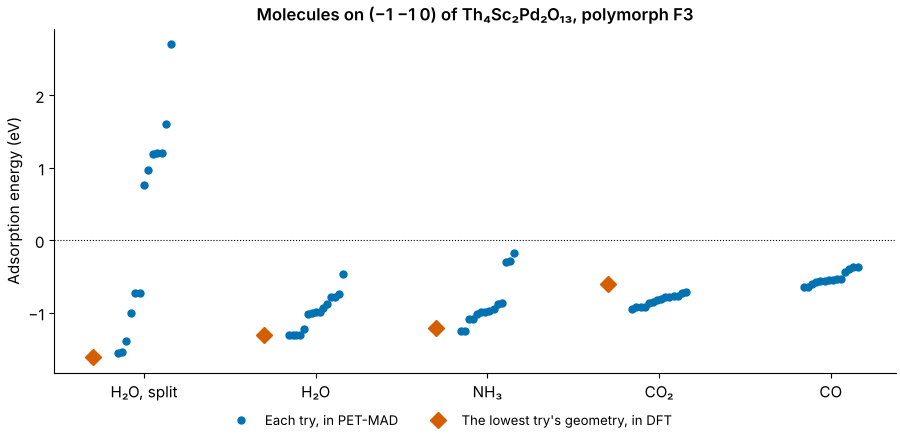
The adsorption energy at the end of each try that counts. Below zero the molecule is bound.

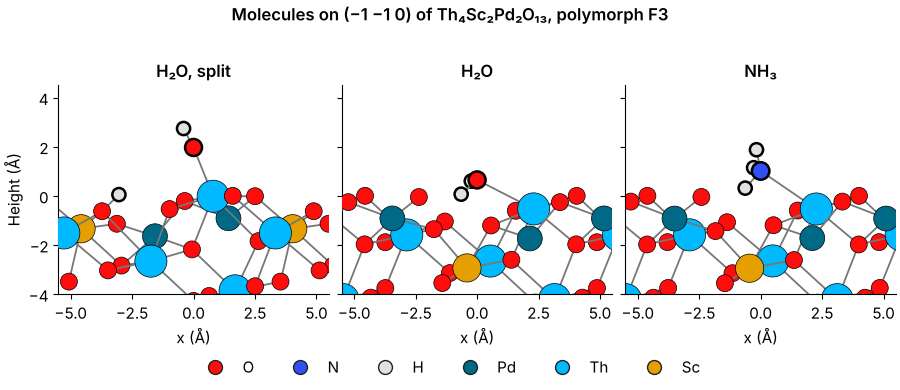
The geometries of the most strongly bound molecules in PET-MAD, seen along y, with a slice of the slab 7.2 Å deep. The molecule's atoms have heavy outlines and are drawn in front, and heights are from the face's outermost atom, which can lie outside the slice.

### Limits

These are static energies at 0 K for one molecule in each cell, with no zero-point energy or entropy. No barrier to splitting was calculated, and a search from random starts can miss the lowest site. Molecules with a spin, such as O₂, were left out, as PET-MAD has none. CO₂ was only started straight, and its lowest try stayed nearly so. Bent and bonded to the face, it might bind far more strongly. Spin–orbit coupling is left out, though it is strong in Th.
